# Simulated properties of PtPb3Cl10, polymorph S6 (part 1 of 2)

The nominal charges in PtPb3Cl10 are Pt +4, Pb +2 and Cl -1. A structure search gave the polymorphs and their orderings their names. “The learned potential” is the interatomic potential of that search. PET-MAD and PET-OMat are open learned potentials, and are named wherever they're used. Our DFT code, like VASP, is a plane-wave DFT code. These logs supplement a report on the compound, whose other calculations supply the inputs that aren't derived here.

S6, an ordered state, as relaxed in r²SCAN+rVV10 with no U, in fractional coordinates:
Cc; a 15.390, b 11.279, c 10.687, α 90.0, β 126.6, γ 90.0
Pt 4a 0.874 0.850 0.864
Pb 4a 0.702 0.542 0.668
Pb 4a 0.624 0.076 0.494
Pb 4a 0.917 0.723 0.553
Cl 4a 0.737 0.170 0.095
Cl 4a 0.000 0.910 0.825
Cl 4a 0.899 0.369 0.798
Cl 4a 0.505 0.637 0.630
Cl 4a 0.751 0.781 0.909
Cl 4a 0.924 0.655 0.867
Cl 4a 0.823 0.952 0.348
Cl 4a 0.112 0.810 0.579
Cl 4a 0.757 0.456 0.954
Cl 4a 0.557 0.964 0.197
Pt has 6 Cl at 2.31–2.35 Å; Pb has 6 or 7 Cl at 2.73–3.18 Å.
By those neighbours, no two Pt share an anion; the Pb polyhedra share corners, edges and faces with one another and form a three-dimensional network. All the bonds between cations and anions together form a three-dimensional network.

A calculation below may use another cell or other axes, or relax the structure again.

## Magnetism of PtPb3Cl10, polymorph S6

The report has this polymorph's magnetic study, which fixed its Hubbard U as follows.

Our DFT code, linear response in r²SCAN+U, polymorph S6, in a first state, with U in = Pt 4.0 eV, cell repeated 1×1×1
Crystal: 28 atoms, lattice volume = 744.823 Å³
Pt (atom 20 and its equivalents): n₀ = 8.3844, χ₀ = -0.2414 eV⁻¹, χ = -0.1254 eV⁻¹, U = 3.829 eV

U by element, polymorph S6. The U used comes from the state before the last search, as the mean over that element's sites, and the last column is how far it moves when recalculated in that search's lowest state
element  U used (eV)  from             change (eV)
Pt       3.83         linear response  no usable value

## Elastic constants of PtPb3Cl10, polymorph S6

The elastic tensor says how hard the crystal is to deform in each way, and so whether it is mechanically stable, how stiff a polycrystal or a film of it would be, and how fast sound travels in it. It is found here by straining the cell a little, relaxing the atoms and reading the stress.

### The set-up

The calculations are in VASP, with the projector augmented-wave method, plane waves up to 600 eV and r²SCAN+rVV10. The cell has 28 atoms, and its k-mesh is 3×3×2, centred on Γ. There is no spin polarisation or spin–orbit coupling. Every distorted cell keeps that mesh and the same Fourier grids, of which the finer is 144×144×150, so that the errors of the grids cancel between cells. VASP calculates one fixed geometry at a time, which is called a point, and a quasi-Newton optimiser outside it moves the atoms between points, with a first guess at the curvatures that it corrects as it goes. The first point of a run starts from rough orbitals in PBE.

These settings move the minimum a little, so the cell was relaxed again, from where an earlier relaxation had ended, and then the atoms alone. The points' volumes were 744.82, 759.82, 745.18, 745.18, 745.18, 745.18, 745.18, 745.18, 745.18 and 745.18 Å³. The second is a deliberate change, which tests the stress against the energy. A soft crystal's stress depends strongly on where its atoms sit, so the limit on forces is 3 meV/Å, or 6 after eight points. VASP's input for the last of these points was:

```
ENCUT = 600
PREC = Normal
LASPH = True
GGA_COMPAT = False
LMAXMIX = 6
LREAL = False
ISIF = 2
ALGO = Normal
EDIFF = 1.4e-06
NELM = 100
NELMIN = 5
NBANDS = 162
ISMEAR = 0
SIGMA = 0.03
NGXF = 144
NGYF = 144
NGZF = 150
NGX = 60
NGY = 60
NGZ = 64
AMIX = 0.4
AMIX_MAG = 0.6
BMIX_MAG = 0.3
AMIN = 0.1
METAGGA = R2SCAN
LUSE_VDW = True
IVDW_NL = 2
BPARAM = 11.95
CPARAM = 0.0093
```

At the first point the electrons settled in these cycles, whose columns are the step, the energy in eV, its change, the change of the band energy, the number of evaluations, and the residuals of the orbitals and of the density:

```
DAV:   1    -0.582893886742E+03   -0.58289E+03   -0.48743E+00  3624   0.135E+01    0.775E+00
DAV:   2    -0.582660264604E+03    0.23362E+00   -0.62968E-01  4816   0.575E+00    0.261E+00
DAV:   3    -0.582690208319E+03   -0.29944E-01   -0.27536E-01  4464   0.171E+00    0.160E+00
DAV:   4    -0.582690246326E+03   -0.38007E-04   -0.23541E-02  4776   0.633E-01    0.100E+00
DAV:   5    -0.582691942514E+03   -0.16962E-02   -0.79284E-03  4232   0.515E-01    0.401E-01
DAV:   6    -0.582691149840E+03    0.79267E-03   -0.14411E-03  4592   0.275E-01    0.165E-01
DAV:   7    -0.582691220779E+03   -0.70939E-04   -0.58184E-04  4824   0.739E-02    0.223E-01
DAV:   8    -0.582691218455E+03    0.23239E-05   -0.48117E-05  4520   0.251E-02    0.199E-01
DAV:   9    -0.582691272180E+03   -0.53724E-04   -0.13307E-04  4192   0.398E-02    0.165E-01
DAV:  10    -0.582691318495E+03   -0.46315E-04   -0.10503E-04  4872   0.360E-02    0.361E-01
DAV:  11    -0.582691274812E+03    0.43682E-04   -0.22261E-05  4328   0.230E-02    0.285E-01
DAV:  12    -0.582691248770E+03    0.26043E-04   -0.31743E-05  4472   0.166E-02    0.208E-01
DAV:  13    -0.582691241489E+03    0.72811E-05   -0.57028E-06  2608   0.890E-03    0.151E-01
DAV:  14    -0.582691226634E+03    0.14855E-04   -0.22017E-05  4328   0.196E-02    0.516E-02
DAV:  15    -0.582691224913E+03    0.17205E-05   -0.17155E-05  3976   0.124E-02    0.138E-02
DAV:  16    -0.582691225260E+03   -0.34686E-06   -0.78916E-07  2000   0.608E-03
```

For each point the next listing has VASP's last cycle, its energy in eV and its stress, and then the largest force. The stress is in kbar, in the order xx, yy, zz, xy, yz, zx, and is positive in compression. Below, stresses are multiplied by −0.1, to be in GPa and positive in tension, and are put in the order xx, yy, zz, yz, xz, xy.

```
point 1
DAV:  16    -0.582691225260E+03   -0.34686E-06   -0.78916E-07  2000   0.608E-03
   1 F= -.58269123E+03 E0= -.58269123E+03  d E =-.151861E-50
  in kB      -0.47379    -0.56803    -0.44310    -0.00000     0.00000     0.07812
  largest force 18.6 meV/Å
point 2
DAV:  21    -0.582668475394E+03   -0.37082E-07   -0.61993E-07  1760   0.578E-03
   1 F= -.58266848E+03 E0= -.58266848E+03  d E =-.128634E-48
  in kB      -5.76227    -5.82288    -5.63159    -0.00000     0.00000     0.02544
  largest force 14.2 meV/Å
point 3
DAV:  12    -0.582692208808E+03   -0.40444E-06   -0.62271E-06  2936   0.928E-03
   1 F= -.58269221E+03 E0= -.58269221E+03  d E =-.458615E-46
  in kB      -0.63608    -0.59042    -0.64022    -0.00000     0.00000    -0.00283
  largest force 3.0 meV/Å
point 4
DAV:   5    -0.582692207659E+03   -0.33273E-07   -0.33939E-07  1760   0.376E-03
   1 F= -.58269221E+03 E0= -.58269221E+03  d E =-.465539E-46
  in kB      -0.65751    -0.61113    -0.65825     0.00000     0.00000    -0.00531
  largest force 3.4 meV/Å
point 5
DAV:   9    -0.582692272117E+03    0.54632E-06   -0.12568E-06  1928   0.744E-03
   1 F= -.58269227E+03 E0= -.58269227E+03  d E =-.330511E-46
  in kB      -0.66294    -0.68794    -0.70914     0.00000    -0.00000     0.02178
  largest force 4.6 meV/Å
point 6
DAV:   7    -0.582692274912E+03   -0.39321E-06   -0.46613E-06  2632   0.104E-02
   1 F= -.58269227E+03 E0= -.58269227E+03  d E =-.439303E-46
  in kB      -0.68779    -0.65974    -0.69905     0.00000    -0.00000     0.00704
  largest force 2.8 meV/Å
point 7
DAV:   7    -0.582692164495E+03   -0.14668E-06   -0.13483E-05  2744   0.151E-02
   1 F= -.58269216E+03 E0= -.58269216E+03  d E =-.457250E-46
  in kB      -0.72180    -0.76574    -0.75990     0.00000    -0.00000     0.01788
  largest force 5.8 meV/Å
point 8
DAV:   7    -0.582692282494E+03   -0.16141E-06   -0.15373E-06  2128   0.741E-03
   1 F= -.58269228E+03 E0= -.58269228E+03  d E =-.435719E-46
  in kB      -0.69376    -0.70959    -0.71938     0.00000    -0.00000     0.01561
  largest force 1.9 meV/Å
point 9
DAV:   7    -0.582692285054E+03   -0.11459E-06   -0.10653E-06  1800   0.624E-03
   1 F= -.58269229E+03 E0= -.58269229E+03  d E =-.434016E-46
  in kB      -0.66818    -0.66137    -0.68751     0.00000    -0.00000     0.00931
  largest force 1.4 meV/Å
point 10
DAV:   5    -0.582692284949E+03   -0.35034E-08   -0.14710E-07  1748   0.285E-03
   1 F= -.58269228E+03 E0= -.58269228E+03  d E =-.436197E-46
  in kB      -0.67837    -0.67090    -0.69407     0.00000    -0.00000     0.00888
  largest force 1.5 meV/Å
```

The last point's cell, and its atoms' positions in Å and forces in eV/Å, follow. The atoms are in the order 20 Cl, 2 Pt and 6 Pb.

```
  volume of cell :      745.18
      direct lattice vectors                 reciprocal lattice vectors
     7.690549875 -5.638909777 -0.000553612     0.065009946 -0.088669622 -0.068223008
     7.690549875  5.638909777 -0.000553612     0.065018324  0.088669622  0.048168362
     1.325108984 -5.638909777  8.591606871     0.000008379 -0.000000000  0.116391370

 POSITION                                       TOTAL-FORCE (eV/Angst)
 -----------------------------------------------------------------------------------
     10.72331      1.92675      0.82120         0.000378     -0.000175     -0.000171
     10.12901     -1.02765      7.08144        -0.000014      0.000695      0.000486
      8.74610     -7.11844      6.85153        -0.000510     -0.000058      0.000238
     11.92882     -4.15938      2.55545        -0.000510      0.000058      0.000238
      3.76634     -4.09626      5.41224        -0.000089      0.000239     -0.000078
      5.75612     -2.45898      7.82015         0.000249     -0.000741     -0.000707
      5.62118     -4.61126      2.78592        -0.000014     -0.000695      0.000486
      6.94906      4.09626      1.11616        -0.000089     -0.000239     -0.000078
      8.68376     -3.88872      7.44648         0.000702      0.000346     -0.000540
      4.17593     -1.75019      3.15095         0.000702     -0.000346     -0.000540
     10.44821     -0.54280      2.99309        -0.000697      0.000097      0.000558
     14.95604     -5.09611      7.28862        -0.000697     -0.000097      0.000558
     13.40223     -2.14703      4.98424         0.000054      0.000355      0.000235
      8.89440     -3.49188      0.68871         0.000054     -0.000355      0.000235
      7.54059     -1.92675      5.11728         0.000378      0.000175     -0.000171
      8.93884      2.45898      3.52407         0.000249      0.000741     -0.000707
      5.58406     -6.11928      8.19234        -0.000848     -0.001239      0.000206
      8.76678     -5.15854      3.89626        -0.000848      0.001239      0.000206
      7.31259     -0.41017      1.69587        -0.000195      0.001020     -0.000823
     11.82042     -5.22874      5.99140        -0.000195     -0.001020     -0.000823
      7.93360     -1.69201      7.42752         0.000908      0.000068      0.000179
      3.42577     -3.94690      3.13199         0.000908     -0.000068      0.000179
      6.55267     -5.17338      5.72302         0.000302      0.000138      0.000057
      2.04484     -0.46553      1.42749         0.000302     -0.000138      0.000057
      6.45531      0.84937      4.23919        -0.000150      0.000479     -0.000015
     10.96314     -6.48828      8.53471        -0.000150     -0.000479     -0.000015
     10.57400     -3.13092      4.75128        -0.000091      0.000322      0.000375
      6.06617     -2.50799      0.45575        -0.000091     -0.000322      0.000375
 -----------------------------------------------------------------------------------
    total drift:                                0.001685      0.000749     -0.001605
```

This is the unstrained structure of polymorph S6. Reduced by its symmetry, with the conventional cell in Å and degrees and one atom of each site, it is:

```
Cc; a 15.381, b 11.278, c 10.693, α 90.0, β 126.5, γ 90.0
Pt 4a 0.874 0.850 0.865
Pb 4a 0.702 0.541 0.666
Pb 4a 0.624 0.075 0.493
Pb 4a 0.916 0.722 0.553
Cl 4a 0.737 0.171 0.096
Cl 4a 0.000 0.909 0.824
Cl 4a 0.899 0.369 0.798
Cl 4a 0.506 0.637 0.630
Cl 4a 0.751 0.782 0.910
Cl 4a 0.923 0.655 0.867
Cl 4a 0.823 0.952 0.348
Cl 4a 0.111 0.810 0.580
Cl 4a 0.758 0.457 0.954
Cl 4a 0.557 0.964 0.197
Pt has 6 Cl at 2.31–2.36 Å; Pb has 7 Cl at 2.74–3.28 Å.
```

Tensors and directions refer to the frame that has x along a and y along b. In it the conventional cell's vectors, in Å, are:

```
a = 15.3811 0.0000 -0.0011
b = 0.0000 11.2778 0.0000
c = -6.3654 0.0000 8.5922
```

### The strained cells

Hooke's law in Voigt's notation is σ = C ε, where the indices 1 to 6 stand for xx, yy, zz, yz, xz and xy, and a shear is the engineering strain, twice the tensor's entry. The symmetry of this cell leaves 13 independent constants. Each strain gives six stresses, and 4 strains fix them all. Each is taken with both signs, and half the difference of the two stresses is used, which cancels the stress at rest and the term of second order. In each run the first point has the atoms carried along by the strain, and the later ones relax them at a fixed cell. The last geometry is calculated again, from its own orbitals, since the stress settles later than the energy. The forces' change between such repeats is their noise, and can take them a little over the limit.

Strain 1 is ε₁ = 1%.

```
point 1
DAV:  10    -0.582669298518E+03   -0.83572E-07   -0.12658E-06  2000   0.877E-03
   1 F= -.58266930E+03 E0= -.58266930E+03  d E =-.110532E-73
  in kB     -10.56732    -3.83409    -3.42438    -0.00000    -0.00000     0.61511
  largest force 243.8 meV/Å
point 2
DAV:  10    -0.582682625769E+03    0.11754E-06   -0.11334E-06  2032   0.659E-03
   1 F= -.58268263E+03 E0= -.58268263E+03  d E =-.115222E-56
  in kB      -4.70707    -2.70439    -2.83788    -0.00000    -0.00000    -0.13304
  largest force 16.7 meV/Å
point 3
DAV:   7    -0.582682674697E+03    0.33704E-06   -0.28031E-06  2184   0.983E-03
   1 F= -.58268267E+03 E0= -.58268267E+03  d E =-.122344E-53
  in kB      -4.83530    -2.67186    -2.72055    -0.00000    -0.00000    -0.13900
  largest force 2.5 meV/Å
point 4
DAV:   7    -0.582682665953E+03    0.24453E-06   -0.30041E-06  2296   0.868E-03
   1 F= -.58268267E+03 E0= -.58268267E+03  d E =-.105153E-52
  in kB      -4.99706    -2.68177    -2.74296    -0.00000    -0.00000    -0.12567
  largest force 6.0 meV/Å
point 5
DAV:  14    -0.582682673064E+03   -0.15007E-07   -0.71193E-08  1760   0.221E-03
   1 F= -.58268267E+03 E0= -.58268267E+03  d E =-.683984E-52
  in kB      -4.95999    -2.70332    -2.75714    -0.00000    -0.00000    -0.13509
  largest force 2.8 meV/Å
point 6
DAV:  14    -0.582682684511E+03   -0.16662E-08   -0.48657E-08  1736   0.199E-03
   1 F= -.58268268E+03 E0= -.58268268E+03  d E =-.120698E-51
  in kB      -4.86272    -2.70809    -2.77442    -0.00000    -0.00000    -0.13939
  largest force 5.3 meV/Å
point 7
DAV:  14    -0.582682687481E+03   -0.84328E-08   -0.54552E-08  1736   0.169E-03
   1 F= -.58268269E+03 E0= -.58268269E+03  d E =-.209205E-51
  in kB      -4.92451    -2.70428    -2.77457    -0.00000    -0.00000    -0.12687
  largest force 0.4 meV/Å
point 8
DAV:  14    -0.582682687481E+03   -0.84765E-09   -0.51158E-09  1712   0.579E-04
   1 F= -.58268269E+03 E0= -.58268269E+03  d E =-.352914E-51
  in kB      -4.92418    -2.70371    -2.77441    -0.00000    -0.00000    -0.12664
  largest force 0.4 meV/Å
```

The last point's cell, positions and forces are:

```
  volume of cell :      752.63
      direct lattice vectors                 reciprocal lattice vectors
     7.767455400 -5.638909800 -0.000553600     0.064366283 -0.088669622 -0.068223008
     7.767455400  5.638909800 -0.000553600     0.064374578  0.088669622  0.048168362
     1.338360100 -5.638909800  8.591606900     0.000008295 -0.000000000  0.116391370

 POSITION                                       TOTAL-FORCE (eV/Angst)
 -----------------------------------------------------------------------------------
     10.84362      1.91261      0.81736         0.000018     -0.000023     -0.000100
     10.21885     -1.02401      7.07850         0.000261      0.000072     -0.000137
      8.82080     -7.10644      6.86118         0.000168     -0.000010      0.000067
     12.03535     -4.17138      2.56510         0.000168      0.000010      0.000067
      3.81572     -4.11161      5.40879        -0.000255      0.000192      0.000084
      5.83545     -2.43628      7.81457        -0.000215     -0.000187     -0.000124
      5.66594     -4.61490      2.78297         0.000261     -0.000072     -0.000137
      7.03027      4.11161      1.11271        -0.000255     -0.000192      0.000084
      8.75954     -3.87968      7.44532        -0.000130      0.000091     -0.000280
      4.20663     -1.75923      3.14980        -0.000130     -0.000091     -0.000280
     10.56733     -0.55744      2.98049         0.000110     -0.000057      0.000145
     15.12024     -5.08147      7.27601         0.000110      0.000057      0.000145
     13.52684     -2.13980      4.98032         0.000142      0.000034      0.000323
      8.97393     -3.49911      0.68479         0.000142     -0.000034      0.000323
      7.62907     -1.91261      5.11344         0.000018      0.000023     -0.000100
      9.05000      2.43628      3.51848        -0.000215      0.000187     -0.000124
      5.63400     -6.12412      8.19318        -0.000003      0.000375     -0.000051
      8.84854     -5.15370      3.89710        -0.000003     -0.000375     -0.000051
      7.39382     -0.41420      1.70459         0.000031      0.000169     -0.000075
     11.94673     -5.22471      6.00012         0.000031     -0.000169     -0.000075
      8.01906     -1.67950      7.42362        -0.000153     -0.000144     -0.000213
      3.46615     -3.95941      3.12810        -0.000153      0.000144     -0.000213
      6.61417     -5.16855      5.72590        -0.000040     -0.000244      0.000166
      2.06126     -0.47036      1.43038        -0.000040      0.000244      0.000166
      6.50427      0.86295      4.24899         0.000050      0.000138      0.000037
     11.05718     -6.50186      8.54452         0.000050     -0.000138      0.000037
     10.67452     -3.14400      4.75677         0.000014     -0.000107      0.000158
      6.12162     -2.49491      0.46124         0.000014      0.000107      0.000158
 -----------------------------------------------------------------------------------
    total drift:                                0.000374     -0.000094      0.000738
```

Strain 1 reversed is ε₁ = −1%.

```
point 1
DAV:  15    -0.582666965332E+03   -0.10044E-06   -0.78989E-06  3128   0.954E-03
   1 F= -.58266697E+03 E0= -.58266697E+03  d E =-.211799E-43
  in kB      10.15397     2.73665     2.23457     0.00000    -0.00000    -0.66901
  largest force 272.3 meV/Å
point 2
DAV:  10    -0.582681051642E+03   -0.58634E-06   -0.48394E-06  2568   0.942E-03
   1 F= -.58268105E+03 E0= -.58268105E+03  d E =-.120107E-42
  in kB       3.97716     1.47148     1.56169     0.00000    -0.00000     0.10109
  largest force 5.8 meV/Å
point 3
DAV:   7    -0.582681087527E+03    0.15397E-06   -0.37319E-06  2528   0.898E-03
   1 F= -.58268109E+03 E0= -.58268109E+03  d E =-.857341E-43
  in kB       3.93102     1.48421     1.53434     0.00000    -0.00000     0.14035
  largest force 2.6 meV/Å
point 4
DAV:   7    -0.582681097603E+03   -0.31200E-06   -0.37521E-06  2248   0.918E-03
   1 F= -.58268110E+03 E0= -.58268110E+03  d E =-.123709E-42
  in kB       3.98732     1.56099     1.59619     0.00000    -0.00000     0.14206
  largest force 4.9 meV/Å
point 5
DAV:  14    -0.582680493635E+03   -0.19532E-07   -0.17327E-07  1760   0.242E-03
   1 F= -.58268049E+03 E0= -.58268049E+03  d E =-.134621E-41
  in kB       3.84412     1.62237     1.61142     0.00000    -0.00000     0.12531
  largest force 13.4 meV/Å
point 6
DAV:  14    -0.582681084177E+03   -0.22712E-07   -0.25538E-07  1760   0.313E-03
   1 F= -.58268108E+03 E0= -.58268108E+03  d E =-.206684E-42
  in kB       3.91165     1.51116     1.55721     0.00000    -0.00000     0.13115
  largest force 1.4 meV/Å
point 7
DAV:  14    -0.582681084268E+03   -0.11460E-08   -0.35556E-09  1712   0.526E-04
   1 F= -.58268108E+03 E0= -.58268108E+03  d E =-.208659E-42
  in kB       3.92049     1.52135     1.56519     0.00000    -0.00000     0.13195
  largest force 2.1 meV/Å
```

The last point's cell, positions and forces are:

```
  volume of cell :      737.73
      direct lattice vectors                 reciprocal lattice vectors
     7.613644400 -5.638909800 -0.000553600     0.065666612 -0.088669622 -0.068223008
     7.613644400  5.638909800 -0.000553600     0.065675075  0.088669622  0.048168362
     1.311857900 -5.638909800  8.591606900     0.000008463  0.000000000  0.116391370

 POSITION                                       TOTAL-FORCE (eV/Angst)
 -----------------------------------------------------------------------------------
     10.60326      1.94181      0.82528         0.000086     -0.000308     -0.000269
     10.03986     -1.03199      7.08455         0.000450      0.000249     -0.000101
      8.67091     -7.13065      6.84196         0.000118      0.000171     -0.000317
     11.82180     -4.14717      2.54588         0.000118     -0.000171     -0.000317
      3.71668     -4.08148      5.41582         0.000178      0.000567     -0.000094
      5.67784     -2.48185      7.82502        -0.000324     -0.000615      0.000392
      5.57711     -4.60692      2.78902         0.000450     -0.000249     -0.000101
      6.86757      4.08148      1.11974         0.000178     -0.000567     -0.000094
      8.60791     -3.89809      7.44859         0.000197      0.000059     -0.000770
      4.14516     -1.74082      3.15306         0.000197     -0.000059     -0.000770
     10.32972     -0.52783      3.00527        -0.000092     -0.000109      0.000114
     14.79248     -5.11108      7.30080        -0.000092      0.000109      0.000114
     13.27878     -2.15433      4.98773         0.000152      0.000038     -0.000257
      8.81602     -3.48458      0.69221         0.000152     -0.000038     -0.000257
      7.45237     -1.94181      5.12136         0.000086      0.000308     -0.000269
      8.82873      2.48185      3.52894        -0.000324      0.000615      0.000392
      5.53427     -6.11550      8.19190        -0.000053      0.000096     -0.000327
      8.68516     -5.16232      3.89582        -0.000053     -0.000096     -0.000327
      7.23145     -0.40743      1.68618         0.000166      0.000187     -0.000087
     11.69420     -5.23148      5.98171         0.000166     -0.000187     -0.000087
      7.84871     -1.70483      7.43145         0.000252      0.000312     -0.000267
      3.38596     -3.93408      3.13592         0.000252     -0.000312     -0.000267
      6.49011     -5.17786      5.72156        -0.000766      0.000382     -0.000166
      2.02735     -0.46105      1.42603        -0.000766     -0.000382     -0.000166
      6.40435      0.83445      4.22909        -0.000178      0.001442      0.001449
     10.86710     -6.47336      8.52462        -0.000178     -0.001442      0.001449
     10.47280     -3.11640      4.74519        -0.000184     -0.001208      0.000699
      6.01005     -2.52251      0.44966        -0.000184      0.001208      0.000699
 -----------------------------------------------------------------------------------
    total drift:                               -0.001933     -0.000087      0.001268
```

Strain 2 is ε₂ = 1%.

```
point 1
DAV:  10    -0.582669503510E+03   -0.48411E-06   -0.11649E-06  2000   0.838E-03
   1 F= -.58266950E+03 E0= -.58266950E+03  d E =-.141413E-61
  in kB      -3.86179   -10.47250    -3.11124    -0.00000    -0.00000     0.00583
  largest force 240.7 meV/Å
point 2
DAV:  10    -0.582683418415E+03    0.31469E-08   -0.23227E-06  2152   0.795E-03
   1 F= -.58268342E+03 E0= -.58268342E+03  d E =-.965527E-54
  in kB      -2.68663    -4.10781    -2.67213    -0.00000    -0.00000    -0.13719
  largest force 18.5 meV/Å
point 3
DAV:   7    -0.582683530973E+03    0.20723E-06   -0.24486E-06  2384   0.744E-03
   1 F= -.58268353E+03 E0= -.58268353E+03  d E =-.168482E-50
  in kB      -2.69320    -4.54484    -2.70080    -0.00000    -0.00000    -0.12859
  largest force 1.6 meV/Å
point 4
DAV:   5    -0.582683528754E+03   -0.60863E-07   -0.50542E-07  1760   0.675E-03
   1 F= -.58268353E+03 E0= -.58268353E+03  d E =-.392924E-49
  in kB      -2.68582    -4.52621    -2.69932    -0.00000    -0.00000    -0.12606
  largest force 2.8 meV/Å
```

The last point's cell, positions and forces are:

```
  volume of cell :      752.63
      direct lattice vectors                 reciprocal lattice vectors
     7.690549900 -5.695298900 -0.000553600     0.065009946 -0.087791705 -0.068223008
     7.690549900  5.695298900 -0.000553600     0.065018324  0.087791705  0.048168362
     1.325109000 -5.695298900  8.591606900     0.000008378 -0.000000000  0.116391370

 POSITION                                       TOTAL-FORCE (eV/Angst)
 -----------------------------------------------------------------------------------
     10.71600      1.94137      0.81983        -0.000290     -0.001188      0.000787
     10.12944     -1.05401      7.07260        -0.000694     -0.000121     -0.000213
      8.75098     -7.16917      6.85690        -0.000056     -0.000364      0.000167
     11.93370     -4.22143      2.56082        -0.000056      0.000364      0.000167
      3.77305     -4.13660      5.41012         0.000530     -0.000508      0.000532
      5.75111     -2.46818      7.82385        -0.001574      0.000431      0.000820
      5.62161     -4.64129      2.77707        -0.000694      0.000121     -0.000213
      6.95577      4.13660      1.11404         0.000530      0.000508      0.000532
      8.66600     -3.91405      7.43946         0.000462      0.000212      0.000473
      4.15817     -1.78125      3.14394         0.000462     -0.000212      0.000473
     10.45604     -0.52999      3.00023         0.000080      0.000226     -0.001306
     14.96387     -5.16531      7.29576         0.000080     -0.000226     -0.001306
     13.40860     -2.18300      4.98247         0.000517      0.000443     -0.000313
      8.90077     -3.51230      0.68694         0.000517     -0.000443     -0.000313
      7.53328     -1.94137      5.11591        -0.000290      0.001188      0.000787
      8.93383      2.46818      3.52777        -0.001574     -0.000431      0.000820
      5.58822     -6.18482      8.19229         0.000227      0.000352     -0.000419
      8.77094     -5.20578      3.89621         0.000227     -0.000352     -0.000419
      7.30783     -0.43605      1.70417         0.001196     -0.000883      0.000069
     11.81566     -5.25925      5.99969         0.001196      0.000883      0.000069
      7.93083     -1.71036      7.42507         0.002062     -0.001597     -0.001055
      3.42300     -3.98493      3.12955         0.002062      0.001597     -0.001055
      6.55112     -5.25014      5.71464        -0.001334      0.000173     -0.001733
      2.04329     -0.44516      1.41911        -0.001334     -0.000173     -0.001733
      6.46145      0.85188      4.25314         0.000452     -0.000636      0.002118
     10.96928     -6.54718      8.54866         0.000452      0.000636      0.002118
     10.57666     -3.16725      4.74481        -0.001577      0.000139      0.000074
      6.06883     -2.52805      0.44929        -0.001577     -0.000139      0.000074
 -----------------------------------------------------------------------------------
    total drift:                               -0.001494     -0.002185     -0.001069
```

Strain 2 reversed is ε₂ = −1%.

```
point 1
DAV:  15    -0.582667095798E+03   -0.22586E-06   -0.11568E-06  2000   0.645E-03
   1 F= -.58266710E+03 E0= -.58266710E+03  d E =-.347693E-48
  in kB       2.73324    10.12522     1.88570     0.00000    -0.00000     0.03328
  largest force 267.7 meV/Å
point 2
DAV:  10    -0.582681807245E+03    0.18420E-06   -0.13281E-06  2072   0.826E-03
   1 F= -.58268181E+03 E0= -.58268181E+03  d E =-.308410E-46
  in kB       1.47109     3.61878     1.48881     0.00000    -0.00000     0.07763
  largest force 9.1 meV/Å
point 3
DAV:   7    -0.582681918317E+03    0.98760E-07   -0.13007E-06  2096   0.690E-03
   1 F= -.58268192E+03 E0= -.58268192E+03  d E =-.857981E-46
  in kB       1.54832     3.57761     1.52655     0.00000    -0.00000     0.12251
  largest force 2.8 meV/Å
point 4
DAV:   7    -0.582681873732E+03   -0.10350E-06   -0.63855E-06  2728   0.118E-02
   1 F= -.58268187E+03 E0= -.58268187E+03  d E =-.195512E-45
  in kB       1.54157     3.68428     1.56914     0.00000    -0.00000     0.13455
  largest force 5.4 meV/Å
point 5
DAV:  14    -0.582681921679E+03   -0.57153E-07   -0.49576E-07  1760   0.552E-03
   1 F= -.58268192E+03 E0= -.58268192E+03  d E =-.132596E-45
  in kB       1.52431     3.64249     1.54206     0.00000    -0.00000     0.12013
  largest force 3.2 meV/Å
point 6
DAV:  14    -0.582681912821E+03   -0.57353E-07   -0.19264E-07  1760   0.439E-03
   1 F= -.58268191E+03 E0= -.58268191E+03  d E =-.185043E-45
  in kB       1.52745     3.65776     1.52600     0.00000    -0.00000     0.11055
  largest force 2.7 meV/Å
point 7
DAV:  14    -0.582681915819E+03    0.13633E-06   -0.13999E-07  1748   0.434E-03
   1 F= -.58268192E+03 E0= -.58268192E+03  d E =-.207366E-45
  in kB       1.53789     3.68750     1.55419     0.00000    -0.00000     0.11092
  largest force 1.4 meV/Å
point 8
DAV:  14    -0.582681915907E+03    0.40018E-09   -0.33074E-09  1712   0.536E-04
   1 F= -.58268192E+03 E0= -.58268192E+03  d E =-.234580E-45
  in kB       1.53184     3.68109     1.54783     0.00000    -0.00000     0.11123
  largest force 1.1 meV/Å
```

The last point's cell, positions and forces are:

```
  volume of cell :      737.73
      direct lattice vectors                 reciprocal lattice vectors
     7.690549900 -5.582520700 -0.000553600     0.065009946 -0.089565275 -0.068223008
     7.690549900  5.582520700 -0.000553600     0.065018324  0.089565275  0.048168362
     1.325109000 -5.582520700  8.591606900     0.000008378  0.000000000  0.116391370

 POSITION                                       TOTAL-FORCE (eV/Angst)
 -----------------------------------------------------------------------------------
     10.73110      1.90945      0.82177         0.000431     -0.000155     -0.000194
     10.12957     -1.00224      7.08935         0.000196      0.000582      0.000517
      8.74024     -7.06650      6.84686        -0.000520     -0.000483     -0.000035
     11.92297     -4.09854      2.55078        -0.000520      0.000483     -0.000035
      3.76133     -4.05458      5.41356        -0.000371     -0.000407      0.000057
      5.76133     -2.44620      7.81723         0.000245     -0.000588     -0.000552
      5.62174     -4.58028      2.79382         0.000196     -0.000582      0.000517
      6.94405      4.05458      1.11748        -0.000371      0.000407      0.000057
      8.70003     -3.86290      7.45068         0.000641      0.000298      0.000552
      4.19220     -1.71962      3.15515         0.000641     -0.000298      0.000552
     10.44249     -0.55695      2.98581        -0.000419      0.000079     -0.000377
     14.95032     -5.02557      7.28133        -0.000419     -0.000079     -0.000377
     13.39394     -2.11391      4.98943         0.000195      0.000522     -0.000352
      8.88611     -3.46861      0.69390         0.000195     -0.000522     -0.000352
      7.54838     -1.90945      5.11785         0.000431      0.000155     -0.000194
      8.94405      2.44620      3.52115         0.000245      0.000588     -0.000552
      5.57875     -6.05314      8.19233        -0.000349     -0.000994      0.000370
      8.76147     -5.11190      3.89625        -0.000349      0.000994      0.000370
      7.31741     -0.38081      1.68735         0.000071      0.000313     -0.000572
     11.82524     -5.20171      5.98287         0.000071     -0.000313     -0.000572
      7.93698     -1.67254      7.42916         0.000051      0.000040      0.000436
      3.42915     -3.90998      3.13364         0.000051     -0.000040      0.000436
      6.55301     -5.09986      5.73093         0.000132      0.000116      0.000127
      2.04518     -0.48266      1.43540         0.000132     -0.000116      0.000127
      6.44987      0.84564      4.22523        -0.000114     -0.000011      0.000109
     10.95770     -6.42816      8.52076        -0.000114      0.000011      0.000109
     10.57125     -3.09737      4.75991        -0.000189      0.000032     -0.000088
      6.06342     -2.48515      0.46438        -0.000189     -0.000032     -0.000088
 -----------------------------------------------------------------------------------
    total drift:                               -0.000864     -0.000140     -0.000931
```

Strain 3 is ε₃ = 1%, ε₄ = 1.5%.

```
point 1
DAV:  10    -0.582657246657E+03   -0.10926E-06   -0.17015E-06  2000   0.779E-03
   1 F= -.58265725E+03 E0= -.58265725E+03  d E =-.942252E-66
  in kB      -3.38263    -3.01168   -10.71756    -0.15117    -3.27993    -0.24569
  largest force 325.4 meV/Å
point 2
DAV:  10    -0.582677713457E+03    0.55680E-06   -0.96539E-06  3128   0.110E-02
   1 F= -.58267771E+03 E0= -.58267771E+03  d E =-.368621E-48
  in kB      -2.79519    -2.73970    -3.96468     0.22247    -1.45790     0.13921
  largest force 26.4 meV/Å
point 3
DAV:   7    -0.582677981058E+03    0.66393E-08   -0.97422E-06  2536   0.137E-02
   1 F= -.58267798E+03 E0= -.58267798E+03  d E =-.211978E-47
  in kB      -2.73579    -2.69274    -4.42151     0.19708    -1.70963     0.08361
  largest force 3.2 meV/Å
point 4
DAV:  10    -0.582677752670E+03   -0.97942E-07   -0.12740E-06  1992   0.581E-03
   1 F= -.58267775E+03 E0= -.58267775E+03  d E =-.267102E-46
  in kB      -2.72254    -2.68405    -4.48240     0.21425    -1.82992     0.07936
  largest force 6.0 meV/Å
point 5
DAV:  14    -0.582677949203E+03   -0.28987E-07   -0.24192E-07  1760   0.411E-03
   1 F= -.58267795E+03 E0= -.58267795E+03  d E =-.132056E-45
  in kB      -2.72356    -2.68952    -4.42042     0.20513    -1.73731     0.08439
  largest force 1.3 meV/Å
point 6
DAV:  14    -0.582677949254E+03   -0.10987E-08   -0.39221E-09  1748   0.562E-04
   1 F= -.58267795E+03 E0= -.58267795E+03  d E =-.431649E-45
  in kB      -2.72197    -2.68773    -4.41883     0.20512    -1.73742     0.08465
  largest force 2.0 meV/Å
```

The last point's cell, positions and forces are:

```
  volume of cell :      752.59
      direct lattice vectors                 reciprocal lattice vectors
     7.690549900 -5.638914000 -0.042851000     0.065009945 -0.088167925 -0.066892820
     7.690549900  5.638905600  0.041732700     0.065018325  0.088316854  0.047035629
     1.325109000 -5.574472700  8.635231100     0.000008379 -0.000864341  0.115245399

 POSITION                                       TOTAL-FORCE (eV/Angst)
 -----------------------------------------------------------------------------------
     10.72333      1.94549      0.85882         0.000031      0.000072      0.000369
     10.13751     -0.99350      7.15270         0.000578     -0.001196      0.000429
      8.74614     -7.04370      6.87971        -0.000215      0.000547      0.000465
     11.92136     -4.11640      2.57093         0.000090      0.000264      0.000358
      3.77701     -4.07989      5.40812        -0.000069     -0.000020     -0.000847
      5.74381     -2.37723      7.87440        -0.000602      0.000960     -0.000110
      5.62589     -4.59168      2.78396         0.000169     -0.000876     -0.000020
      6.93968      4.11311      1.13312        -0.000090     -0.000227     -0.001507
      8.66145     -3.83512      7.50890        -0.001650     -0.000705      0.000786
      4.17627     -1.73009      3.15349         0.001027     -0.000027     -0.001515
     10.45188     -0.52404      3.02032        -0.001163      0.000188      0.000651
     14.97383     -5.02724      7.29040         0.001351      0.000823     -0.001119
     13.40680     -2.12898      5.05480         0.000095      0.000075      0.000561
      8.89832     -3.48729      0.63604        -0.000476     -0.000234     -0.001174
      7.54713     -1.87932      5.17655         0.000191      0.000128      0.001078
      8.94169      2.47842      3.56816         0.000051      0.000881     -0.000903
      5.58135     -6.03613      8.23953         0.000140      0.000933      0.000435
      8.76532     -5.11099      3.87967        -0.000272      0.000194     -0.000017
      7.30955     -0.43323      1.72290        -0.000447     -0.000353      0.000089
     11.81840     -5.21505      6.00171         0.000009     -0.001476     -0.000850
      7.93133     -1.62993      7.48667         0.000024     -0.000139      0.000331
      3.42983     -3.92879      3.12886         0.000723     -0.000410     -0.000237
      6.57127     -5.15214      5.74176         0.000115     -0.000437     -0.000052
      2.03686     -0.44810      1.43984        -0.000586      0.000241      0.000654
      6.44623      0.87552      4.28298         0.000958     -0.000162      0.000260
     10.96156     -6.40706      8.58455        -0.000204      0.000803     -0.000070
     10.57574     -3.10100      4.78636         0.001221     -0.000368      0.001075
      6.05977     -2.50322      0.44034        -0.000999      0.000520      0.000880
 -----------------------------------------------------------------------------------
    total drift:                                0.001983     -0.000492      0.000098
```

Strain 3 reversed is ε₃ = −1%, ε₄ = −1.5%.

```
point 1
DAV:  10    -0.582654096967E+03   -0.45204E-06   -0.16608E-06  2000   0.111E-02
   1 F= -.58265410E+03 E0= -.58265410E+03  d E =-.118207E-42
  in kB       2.27219     1.96051    10.51412     0.15270     3.50283     0.32131
  largest force 369.5 meV/Å
point 2
DAV:  11    -0.582676676033E+03   -0.51488E-06   -0.25032E-06  2120   0.713E-03
   1 F= -.58267668E+03 E0= -.58267668E+03  d E =-.109466E-48
  in kB       1.47501     1.29424     3.23717    -0.22950     1.42676     0.08052
  largest force 16.8 meV/Å
point 3
DAV:  10    -0.582677023976E+03   -0.21560E-06   -0.23475E-06  2176   0.798E-03
   1 F= -.58267702E+03 E0= -.58267702E+03  d E =-.326900E-47
  in kB       1.59742     1.54090     3.12514    -0.23921     1.64644    -0.01691
  largest force 4.9 meV/Å
point 4
DAV:   7    -0.582677044998E+03   -0.57725E-06   -0.71456E-06  2896   0.107E-02
   1 F= -.58267704E+03 E0= -.58267704E+03  d E =-.580275E-47
  in kB       1.59818     1.50913     3.19061    -0.23230     1.63473    -0.00246
  largest force 1.8 meV/Å
point 5
DAV:  14    -0.582677051020E+03   -0.11751E-08   -0.16962E-07  1760   0.307E-03
   1 F= -.58267705E+03 E0= -.58267705E+03  d E =-.456679E-46
  in kB       1.58860     1.52450     3.21439    -0.23767     1.63802    -0.00708
  largest force 2.5 meV/Å
point 6
DAV:  14    -0.582677052278E+03   -0.34554E-07   -0.13896E-07  1748   0.333E-03
   1 F= -.58267705E+03 E0= -.58267705E+03  d E =-.250512E-45
  in kB       1.59240     1.52412     3.21631    -0.23812     1.65109    -0.01237
  largest force 3.5 meV/Å
point 7
DAV:  14    -0.582677049536E+03   -0.31941E-08   -0.51890E-08  1748   0.178E-03
   1 F= -.58267705E+03 E0= -.58267705E+03  d E =-.980223E-45
  in kB       1.59386     1.51585     3.19611    -0.24106     1.62040    -0.00543
  largest force 2.1 meV/Å
point 8
DAV:  14    -0.582677049535E+03   -0.48749E-09   -0.32833E-09  1724   0.526E-04
   1 F= -.58267705E+03 E0= -.58267705E+03  d E =-.553301E-44
  in kB       1.59573     1.51788     3.19724    -0.24135     1.62037    -0.00576
  largest force 0.9 meV/Å
```

The last point's cell, positions and forces are:

```
  volume of cell :      737.69
      direct lattice vectors                 reciprocal lattice vectors
     7.690549900 -5.638905600  0.041743800     0.065009946 -0.089191531 -0.069587823
     7.690549900  5.638914000 -0.042839900     0.065018323  0.089039593  0.049329454
     1.325109000 -5.703346900  8.547982700     0.000008378  0.000881803  0.117573721

 POSITION                                       TOTAL-FORCE (eV/Angst)
 -----------------------------------------------------------------------------------
     10.72370      1.90957      0.78533        -0.000335      0.000196      0.000191
     10.11251     -1.05186      7.00527         0.000161      0.000121     -0.000349
      8.74748     -7.19965      6.82402         0.000321      0.000275     -0.000058
     11.93771     -4.20696      2.53961         0.000065      0.000108     -0.000018
      3.75722     -4.11345      5.41728         0.000094      0.000218     -0.000092
      5.77099     -2.55006      7.77598        -0.000031      0.000164      0.000366
      5.61711     -4.63153      2.78815        -0.000420      0.000327     -0.000524
      6.96212      4.07456      1.10103         0.000619      0.000141     -0.000194
      8.71334     -3.94044      7.37979         0.000074     -0.000271      0.000051
      4.17575     -1.76995      3.15130        -0.000243      0.000052     -0.000247
     10.44417     -0.56056      2.96354        -0.000079      0.000017      0.000435
     14.92385     -5.17109      7.29853         0.000421     -0.000078     -0.000170
     13.39763     -2.15817      4.89495         0.000245     -0.000368      0.000518
      8.89576     -3.49204      0.75261        -0.000125      0.000354     -0.000660
      7.52701     -1.97339      5.06083        -0.000056     -0.000246      0.000111
      8.93755      2.44017      3.48013        -0.000084     -0.000405      0.000398
      5.58375     -6.21779      8.13720         0.000386      0.000788     -0.000349
      8.76874     -5.20672      3.91272         0.000338     -0.000476     -0.000074
      7.31810     -0.37866      1.66242        -0.000091     -0.000462      0.000151
     11.82116     -5.23348      5.97906         0.000022     -0.000537      0.000341
      7.93376     -1.75551      7.37095        -0.000722      0.000143     -0.000078
      3.42269     -3.96476      3.13585        -0.000559     -0.000197     -0.000112
      6.53525     -5.19377      5.70480         0.000101     -0.000160      0.000356
      2.05485     -0.48766      1.41417        -0.000005     -0.000067      0.000236
      6.46346      0.82886      4.19859         0.000237     -0.000012     -0.000306
     10.96671     -6.57050      8.48158        -0.000253     -0.000014      0.000232
     10.56802     -3.15727      4.70938        -0.000155      0.000382     -0.000236
      6.07890     -2.51199      0.47804         0.000073      0.000005      0.000081
 -----------------------------------------------------------------------------------
    total drift:                               -0.001681     -0.000834      0.000648
```

Strain 4 is ε₅ = 1.5%, ε₆ = 1.5%.

```
point 1
DAV:  10    -0.582666875665E+03   -0.34104E-06   -0.17837E-06  2000   0.106E-02
   1 F= -.58266688E+03 E0= -.58266688E+03  d E =-.788713E-56
  in kB       0.51734    -0.54533    -0.99128    -3.86011    -0.12592    -3.41845
  largest force 202.7 meV/Å
point 2
DAV:  11    -0.582682161189E+03    0.51539E-07   -0.10152E-06  2032   0.518E-03
   1 F= -.58268216E+03 E0= -.58268216E+03  d E =-.172358E-49
  in kB      -0.73468    -0.76723    -0.69674    -0.99797     0.34878    -1.56547
  largest force 9.5 meV/Å
point 3
DAV:   8    -0.582682324472E+03    0.65166E-06   -0.85611E-07  2008   0.527E-03
   1 F= -.58268232E+03 E0= -.58268232E+03  d E =-.566173E-49
  in kB      -0.80796    -0.82505    -0.60231    -1.11425     0.33348    -1.67312
  largest force 1.7 meV/Å
point 4
DAV:   5    -0.582682322671E+03   -0.38875E-07   -0.39215E-07  1760   0.500E-03
   1 F= -.58268232E+03 E0= -.58268232E+03  d E =-.686719E-49
  in kB      -0.77678    -0.79254    -0.58119    -1.11612     0.33402    -1.66934
  largest force 3.6 meV/Å
```

The last point's cell, positions and forces are:

```
  volume of cell :      745.10
      direct lattice vectors                 reciprocal lattice vectors
     7.648253900 -5.581230700  0.057125500     0.066194087 -0.089166078 -0.068719464
     7.732837600  5.696588900  0.057125500     0.063999240  0.088189627  0.047688368
     1.347254200 -5.628971500  8.601545200    -0.000864654  0.000006485  0.116397855

 POSITION                                       TOTAL-FORCE (eV/Angst)
 -----------------------------------------------------------------------------------
     10.76607      2.00858      0.90135        -0.000453     -0.000004     -0.000793
     10.16725     -0.96508      7.15497        -0.000782      0.000428      0.000265
      8.76080     -7.05389      6.91426        -0.000727      0.000843      0.000335
     11.95216     -4.07539      2.64901         0.000279     -0.003098      0.001905
      3.75121     -4.06180      5.44023         0.000506      0.000712      0.000818
      5.79888     -2.42255      7.87320        -0.001390     -0.000708      0.000090
      5.61826     -4.57647      2.82972        -0.000347     -0.000031      0.001045
      6.97396      4.11217      1.17031         0.000445     -0.000152      0.000917
      8.71517     -3.83941      7.49109         0.000071      0.000002     -0.000237
      4.16970     -1.71911      3.17584         0.000770      0.001133      0.000816
     10.47187     -0.45124      3.06743        -0.001145     -0.000628      0.000109
     14.94834     -4.98721      7.42972         0.000947     -0.000773      0.001525
     13.40783     -2.02152      5.09163         0.000635     -0.000024     -0.001467
      8.89996     -3.43242      0.73664         0.001623     -0.001436     -0.001469
      7.56974     -1.85601      5.18121        -0.000787      0.000083     -0.001033
      8.97407      2.55044      3.58980         0.001125      0.000885     -0.001493
      5.59784     -6.07515      8.24605         0.000352     -0.002287      0.000776
      8.76822     -5.07096      3.95998        -0.000767      0.001815     -0.000947
      7.31807     -0.36630      1.75848         0.001575     -0.000452      0.000646
     11.83368     -5.13980      6.07312        -0.000643      0.001568     -0.000765
      7.97227     -1.64084      7.49161         0.000475     -0.001964      0.000972
      3.41942     -3.91522      3.15645        -0.000402      0.001474      0.001910
      6.54567     -5.11725      5.77577        -0.000213      0.000954      0.000058
      2.01966     -0.48827      1.43234         0.000147     -0.001653      0.000510
      6.50226      0.91966      4.29107        -0.000419      0.001557     -0.000547
     10.96998     -6.39624      8.61131        -0.000429      0.002095     -0.001932
     10.58393     -3.04591      4.81552        -0.000023      0.000206     -0.001789
      6.07151     -2.46745      0.50745        -0.000423     -0.000543     -0.000224
 -----------------------------------------------------------------------------------
    total drift:                                0.000920      0.002825      0.002818
```

Strain 4 reversed is ε₅ = −1.5%, ε₆ = −1.5%.

```
point 1
DAV:  10    -0.582666923087E+03   -0.26753E-06   -0.19908E-06  2000   0.117E-02
   1 F= -.58266692E+03 E0= -.58266692E+03  d E =-.654483E-50
  in kB      -1.40327    -0.50332    -0.14160     3.84013     0.18044     3.40001
  largest force 184.2 meV/Å
point 2
DAV:  10    -0.582681418680E+03    0.41099E-06   -0.96799E-06  3152   0.127E-02
   1 F= -.58268142E+03 E0= -.58268142E+03  d E =-.202382E-46
  in kB      -0.40291    -0.47607    -0.85355     1.09030    -0.10383     1.77316
  largest force 9.7 meV/Å
point 3
DAV:   7    -0.582681509507E+03    0.51190E-06   -0.12948E-05  3064   0.137E-02
   1 F= -.58268151E+03 E0= -.58268151E+03  d E =-.222177E-46
  in kB      -0.41279    -0.46715    -0.77798     1.22924    -0.14397     1.92433
  largest force 3.0 meV/Å
point 4
DAV:   7    -0.582681540762E+03    0.83379E-07   -0.14248E-06  1888   0.740E-03
   1 F= -.58268154E+03 E0= -.58268154E+03  d E =-.604479E-46
  in kB      -0.40993    -0.45295    -0.75895     1.23364    -0.12201     1.89786
  largest force 2.2 meV/Å
point 5
DAV:  14    -0.582681541396E+03   -0.53224E-08   -0.73125E-08  1760   0.214E-03
   1 F= -.58268154E+03 E0= -.58268154E+03  d E =-.166791E-45
  in kB      -0.39104    -0.43963    -0.72729     1.21086    -0.11677     1.86799
  largest force 1.8 meV/Å
point 6
DAV:  14    -0.582681543823E+03   -0.17099E-09   -0.45967E-08  1748   0.186E-03
   1 F= -.58268154E+03 E0= -.58268154E+03  d E =-.256473E-45
  in kB      -0.39421    -0.44010    -0.74435     1.20970    -0.12729     1.88041
  largest force 1.3 meV/Å
point 7
DAV:  14    -0.582681543818E+03    0.87311E-10   -0.24358E-09  1712   0.450E-04
   1 F= -.58268154E+03 E0= -.58268154E+03  d E =-.463479E-45
  in kB      -0.39289    -0.43848    -0.74383     1.20946    -0.12718     1.88039
  largest force 0.6 meV/Å
```

The last point's cell, positions and forces are:

```
  volume of cell :      745.10
      direct lattice vectors                 reciprocal lattice vectors
     7.732845900 -5.696588900 -0.058232700     0.063840434 -0.088190818 -0.067744204
     7.648262200  5.581230700 -0.058232700     0.066052039  0.089165013  0.048663752
     1.302963800 -5.648848100  8.581668600     0.000881412  0.000006611  0.116397980

 POSITION                                       TOTAL-FORCE (eV/Angst)
 -----------------------------------------------------------------------------------
     10.67704      1.84666      0.74086        -0.000186      0.000048      0.000030
     10.08768     -1.08918      7.00648         0.000086     -0.000145     -0.000055
      8.73514     -7.18068      6.78924        -0.000041      0.000250      0.000054
     11.91658     -4.23261      2.46490        -0.000240      0.000238     -0.000029
      3.78481     -4.12546      5.38310         0.000305     -0.000065     -0.000091
      5.71285     -2.49894      7.76867        -0.000015      0.000205      0.000203
      5.62418     -4.64262      2.73956         0.000179     -0.000193     -0.000219
      6.91956      4.07557      1.06269         0.000166      0.000345      0.000082
      8.65149     -3.93932      7.40232         0.000163     -0.000020      0.000135
      4.18101     -1.77674      3.12034        -0.000399      0.000122     -0.000190
     10.42539     -0.63106      2.92312         0.000252     -0.000212      0.000077
     14.96033     -5.20756      7.15019        -0.000018      0.000276     -0.000373
     13.39732     -2.27410      4.88776         0.000141     -0.000270      0.000422
      8.88782     -3.55460      0.63985        -0.000306     -0.000024      0.000016
      7.50997     -1.99905      5.05413         0.000071     -0.000275     -0.000031
      8.90470      2.37125      3.46060        -0.000351     -0.000235      0.000283
      5.57010     -6.15787      8.14085         0.000084      0.000498     -0.000061
      8.76657     -5.24452      3.82664         0.000344     -0.000262      0.000259
      7.30884     -0.45869      1.63565        -0.000230     -0.000094      0.000064
     11.80762     -5.32381      5.90717         0.000008     -0.000363      0.000060
      7.89281     -1.74516      7.36365         0.000115     -0.000234     -0.000284
      3.43247     -3.97512      3.10694        -0.000074      0.000281     -0.000156
      6.56051     -5.23066      5.66824        -0.000362      0.000204      0.000212
      2.05985     -0.45113      1.41545        -0.000264     -0.000537      0.000116
      6.41133      0.77892      4.18757         0.000373      0.000247      0.000097
     10.95957     -6.58498      8.45816        -0.000203      0.000056     -0.000217
     10.56630     -3.21957      4.68755        -0.000206      0.000182     -0.000462
      6.05896     -2.54599      0.40147         0.000610     -0.000025      0.000059
 -----------------------------------------------------------------------------------
    total drift:                                0.000879     -0.001422      0.000376
```

### From the stresses to their changes

With a finite basis, VASP's normal stresses carry an offset, which its energies don't, and which falls as one over the volume. It can be read from any strain that changes the volume, provided that both its cells settled and stayed in the same state. Between the two signs, Simpson's rule gives the work per volume as (σ₊ + 4σ₀ + σ₋)·ε/3, and the excess of that over the rise in energy per volume, divided by the change in relative volume, is the offset.

| strain | work (MPa) | rise in energy (MPa) | change in relative volume | offset (GPa) |
| --- | --- | --- | --- | --- |
| 1 | 1.24 | -0.34 | 0.020 | 0.079 |
| 2 | 1.18 | -0.35 | 0.020 | 0.076 |
| 3 | 1.39 | -0.19 | 0.020 | 0.079 |

Their median, 0.079 GPa, times the unstrained volume over the cell's own, is taken off every normal stress from here on. The values span 0.003 GPa. That leaves the unstrained cell with a stress of -0.011 -0.012 -0.010 0.000 -0.001 0.000 GPa.

Strain 1. Less the offset, the relaxed stress is 0.414 0.192 0.199 0.000 0.013 0.000 GPa, and the opposite strain's -0.472 -0.232 -0.237 0.000 -0.013 0.000. Half their difference is 0.443 0.212 0.218 0.000 0.013 0.000 GPa. From the first points, with the atoms clamped, it is 1.037 0.329 0.284 0.000 -0.064 0.000 GPa. The atoms relaxed away from where the strain put them. Taking half the difference between the two signs, the root mean square and the largest shift of each element are, in mÅ: Cl 18.7 and 31.6; Pt 14.5 and 14.5; Pb 16.3 and 22.7.

Strain 2. Less the offset, the relaxed stress is 0.190 0.374 0.192 0.000 0.013 0.000 GPa, and the opposite strain's -0.233 -0.448 -0.235 0.000 -0.011 0.000. Half their difference is 0.212 0.411 0.213 0.000 0.012 0.000 GPa. From the first points, with the atoms clamped, it is 0.331 1.031 0.251 0.000 0.001 0.000 GPa. The atoms relaxed away from where the strain put them. Taking half the difference between the two signs, the root mean square and the largest shift of each element are, in mÅ: Cl 17.2 and 25.4; Pt 4.2 and 4.2; Pb 17.8 and 24.8.

Strain 3. Less the offset, the relaxed stress is 0.194 0.190 0.363 0.174 -0.008 -0.021 GPa, and the opposite strain's -0.240 -0.232 -0.400 -0.162 0.001 0.024. Half their difference is 0.217 0.211 0.382 0.168 -0.005 -0.022 GPa. From the first points, with the atoms clamped, it is 0.284 0.249 1.062 0.339 0.028 0.015 GPa. The atoms relaxed away from where the strain put them. Taking half the difference between the two signs, the root mean square and the largest shift of each element are, in mÅ: Cl 32.0 and 51.7; Pt 8.2 and 8.4; Pb 18.7 and 28.5.

Strain 4. Less the offset, the relaxed stress is -0.002 0.000 -0.021 -0.033 0.167 0.112 GPa, and the opposite strain's -0.040 -0.035 -0.005 0.013 -0.188 -0.121. Half their difference is 0.019 0.018 -0.008 -0.023 0.177 0.116 GPa. From the first points, with the atoms clamped, it is -0.096 0.002 0.042 0.015 0.341 0.385 GPa. The atoms relaxed away from where the strain put them. Taking half the difference between the two signs, the root mean square and the largest shift of each element are, in mÅ: Cl 23.1 and 35.9; Pt 7.2 and 9.2; Pb 25.3 and 44.1.

### Checks

The energies give a second estimate of each strain's stiffness, ε·Cε/|ε|², which owes nothing to the stresses. It can be much noisier, since the number of plane waves changes in steps with the cell, and so is only a check against gross errors. The sag is the work done on a cell, by the trapezoid rule, less its rise in energy, as a mean over the two signs. It is near zero if the response is linear, and large if the atoms or electrons fell into another state.

| strain | stiffness from the stresses (GPa) | from the energies (GPa) | mean sag (meV/atom) | largest shift of an atom (mÅ) | largest stress that the fit misses (GPa) |
| --- | --- | --- | --- | --- | --- |
| 1 | 44.3 | 44.7 | -0.003 | 31.9 | 0.001 |
| 2 | 41.1 | 41.1 | 0.000 | 27.1 | 0.001 |
| 3 | 19.5 | 19.6 | -0.002 | 61.6 | 0.001 |
| 4 | 9.8 | 9.9 | -0.004 | 51.1 | 0.000 |

To test the k-mesh, strain 1's relaxed cells were calculated again on a 4×3×3 mesh, without relaxing further. Less the offset, the stress came out, in GPa, as:

```
strain 1          0.4158 0.1941 0.2021 0.0000 0.0125 0.0000
strain 1 reversed -0.4690 -0.2291 -0.2326 0.0000 -0.0131 0.0000
```

Divided by the strain's smallest component, 1%, the change in half their difference moves a constant by at most 0.06 GPa.

To test the strain's size, strain 4 was repeated at half of it.

For ε₅ = 0.75%, ε₆ = 0.75%, the points were:

```
point 1
DAV:  10    -0.582685886323E+03   -0.21446E-06   -0.14001E-06  2000   0.964E-03
   1 F= -.58268589E+03 E0= -.58268589E+03  d E =-.131997E-49
  in kB      -0.12810    -0.63502    -0.86669    -1.92906    -0.07129    -1.70052
  largest force 100.1 meV/Å
point 2
DAV:  10    -0.582689630086E+03    0.15673E-06   -0.15596E-06  2048   0.773E-03
   1 F= -.58268963E+03 E0= -.58268963E+03  d E =-.464290E-49
  in kB      -0.76827    -0.76022    -0.71569    -0.51851     0.14367    -0.79710
  largest force 8.5 meV/Å
point 3
DAV:   7    -0.582689647654E+03   -0.72582E-06   -0.12156E-05  3168   0.128E-02
   1 F= -.58268965E+03 E0= -.58268965E+03  d E =-.460040E-48
  in kB      -0.77231    -0.74309    -0.62233    -0.59221     0.14724    -0.89993
  largest force 5.2 meV/Å
point 4
DAV:   7    -0.582689667276E+03   -0.79378E-06   -0.66929E-06  2696   0.923E-03
   1 F= -.58268967E+03 E0= -.58268967E+03  d E =-.621115E-48
  in kB      -0.74581    -0.73739    -0.64819    -0.59434     0.14009    -0.87022
  largest force 2.7 meV/Å
point 5
DAV:  14    -0.582689672304E+03    0.60987E-07   -0.90286E-08  1760   0.377E-03
   1 F= -.58268967E+03 E0= -.58268967E+03  d E =-.101106E-47
  in kB      -0.73848    -0.75530    -0.65978    -0.57731     0.14428    -0.85749
  largest force 0.9 meV/Å
point 6
DAV:  14    -0.582689672314E+03    0.18190E-08   -0.39661E-09  1736   0.560E-04
   1 F= -.58268967E+03 E0= -.58268967E+03  d E =-.124529E-47
  in kB      -0.73868    -0.75563    -0.65982    -0.57754     0.14412    -0.85754
  largest force 1.0 meV/Å
```

For ε₅ = −0.75%, ε₆ = −0.75%, the points were:

```
point 1
DAV:  14    -0.582685886912E+03    0.16651E-07   -0.28593E-06  2160   0.100E-02
   1 F= -.58268589E+03 E0= -.58268589E+03  d E =-.262905E-67
  in kB      -1.10944    -0.63596    -0.46306     1.91936     0.08040     1.70982
  largest force 94.3 meV/Å
point 2
DAV:  10    -0.582689530001E+03   -0.52143E-07   -0.73178E-07  2000   0.552E-03
   1 F= -.58268953E+03 E0= -.58268953E+03  d E =-.482742E-51
  in kB      -0.56479    -0.60440    -0.75728     0.53437    -0.07638     0.86633
  largest force 6.8 meV/Å
point 3
DAV:   7    -0.582689564652E+03   -0.28834E-06   -0.70083E-06  2944   0.978E-03
   1 F= -.58268956E+03 E0= -.58268956E+03  d E =-.293938E-48
  in kB      -0.55768    -0.58011    -0.75381     0.60505    -0.10116     0.95230
  largest force 3.1 meV/Å
point 4
DAV:   7    -0.582689575419E+03   -0.24048E-06   -0.19919E-06  1904   0.709E-03
   1 F= -.58268958E+03 E0= -.58268958E+03  d E =-.101605E-46
  in kB      -0.55379    -0.57374    -0.72330     0.60758    -0.08613     0.93915
  largest force 4.6 meV/Å
point 5
DAV:  14    -0.582689440615E+03   -0.95351E-08   -0.79170E-08  1760   0.237E-03
   1 F= -.58268944E+03 E0= -.58268944E+03  d E =-.458825E-45
  in kB      -0.56056    -0.57676    -0.71074     0.55803    -0.05077     0.90600
  largest force 13.8 meV/Å
point 6
DAV:  14    -0.582689574697E+03   -0.77453E-08   -0.60093E-08  1760   0.198E-03
   1 F= -.58268957E+03 E0= -.58268957E+03  d E =-.170317E-45
  in kB      -0.55454    -0.57831    -0.73071     0.58433    -0.08371     0.92732
  largest force 1.0 meV/Å
point 7
DAV:  14    -0.582689574704E+03   -0.64392E-09   -0.25450E-09  1724   0.516E-04
   1 F= -.58268957E+03 E0= -.58268957E+03  d E =-.216681E-45
  in kB      -0.55452    -0.57802    -0.72992     0.58464    -0.08366     0.92726
  largest force 2.5 meV/Å
```

Less the offset, the relaxed stress is -0.005 -0.004 -0.013 -0.014 0.086 0.058 GPa, and the opposite strain's -0.024 -0.021 -0.006 0.008 -0.093 -0.058. Half their difference is 0.009 0.009 -0.004 -0.011 0.089 0.058 GPa. Doubled, that is 0.018 0.018 -0.007 -0.023 0.178 0.116 GPa, against the whole strain's 0.019 0.018 -0.008 -0.023 0.177 0.116. The difference has a part of 0.0001 GPa that is common to the three normal stresses, and at most 0.0010 GPa besides. The first is read as noise in the pressure, which any strain would have, and over a normal strain of 1% it is 0.01 GPa in a constant. The second holds noise as well as any curvature, and over the whole strain's smallest component, 1.5%, it is 0.07 GPa.

### The tensor

A least-squares fit of a tensor with the crystal's symmetry to all these stresses has 7 to spare. It leaves at most 0.10 GPa unexplained in a constant, and a standard deviation of 0.07 GPa. With the atoms relaxed it is, in GPa:

```
    44.3     21.2     21.7      0.0      1.3      0.0
    21.2     41.1     21.2      0.0      1.2      0.0
    21.7     21.2     38.2      0.0     -0.5      0.0
     0.0      0.0      0.0     11.2      0.0     -1.5
     1.3      1.2     -0.5      0.0     11.8      0.0
     0.0      0.0      0.0     -1.5      0.0      7.8
```

With the atoms clamped it is:

```
   103.7     33.0     28.4      0.0     -6.4      0.0
    33.0    103.1     25.0      0.0      0.1      0.0
    28.4     25.0    106.2      0.0      2.8      0.0
     0.0      0.0      0.0     22.6      0.0      1.0
    -6.4      0.1      2.8      0.0     22.7      0.0
     0.0      0.0      0.0      1.0      0.0     25.7
```

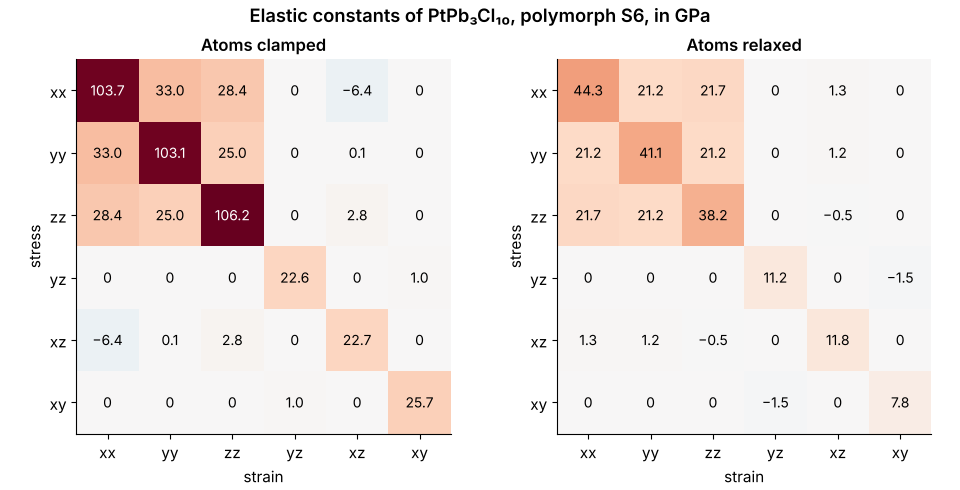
The elastic constants of polymorph S6 in GPa, with the atoms carried along by the strain (left) and after they relax (right). The atoms' own relaxation lowers the six diagonal constants by 48 to 70%.

The error bar of a constant is taken as the root of the summed squares of the fit's scatter, the change with the mesh and the change with the size of the strain, which is √(0.07² + 0.06² + 0.07²) = 0.11 GPa. A constant with an index of 1, 2 or 3 also has the noise in the pressure, which makes √(0.11² + 0.01²) = 0.11 GPa. It covers those alone, as far as the runs here test them. It leaves out the cutoff, the Fourier grids, the limit on forces, the stress left in the unstrained cell, the functional's error and the effect of temperature.

A crystal is mechanically stable if every strain costs energy, which needs all six eigenvalues to be positive in Kelvin's form, where each shear's row and column is multiplied by √2. They are 14.4, 17.4, 21.5, 23.5, 24.3 and 84.1 GPa. It is mechanically stable, since the tensor's least eigenvalue is 14.4 GPa, for a strain in the proportions ε₄ = 0.38, ε₆ = 1. This tests uniform strains only. The atoms relax within each strained cell's own size and symmetry, so an unstable vibration need not show.

### A polycrystal's moduli

The compliance is the tensor's inverse. In 1/TPa it is:

```
   34.48   -10.55   -13.81     0.00    -3.29     0.00
  -10.55    37.54   -14.91     0.00    -3.25     0.00
  -13.81   -14.91    42.42     0.00     4.83     0.00
    0.00     0.00     0.00    91.76     0.00    17.91
   -3.29    -3.25     4.83     0.00    85.41     0.00
    0.00     0.00     0.00    17.91     0.00   132.49
```

Voigt's bound gives every grain the same strain. With A = C₁₁ + C₂₂ + C₃₃ = 123.6, B = C₁₂ + C₁₃ + C₂₃ = 64.1 and D = C₄₄ + C₅₅ + C₆₆ = 30.8 GPa, the bulk modulus is (A + 2B)/9 = 28.0 GPa and the shear modulus (A − B + 3D)/15 = 10.1 GPa. Reuss's bound gives every grain the same stress. The same sums of the compliance are A′ = 114.44, B′ = -39.27 and D′ = 309.66 per TPa, so the bulk modulus is 1/(A′ + 2B′) = 27.8 GPa and the shear modulus 15/(4A′ − 4B′ + 3D′) = 9.7 GPa.

Hill's means of the two bounds are K = 27.9 GPa and G = 9.9 GPa. Young's modulus is then 9KG/(3K + G) = 26.6 GPa, and Poisson's ratio (3K − 2G)/(6K + 2G) = 0.341. The universal index of anisotropy comes from the ratios of the bounds, as 5 × 10.119/9.716 + 27.980/27.846 − 6 = 0.21, where an isotropic solid has 0.

Pugh's ratio K/G is 2.81. The larger it is, the more easily the crystal shears for its resistance to compression.

### How it depends on direction

Written with four indices, C_ijkl is the entry of Voigt's matrix, and S_ijkl is that of the compliance above, halved for each of its two pairs of indices that is a shear. Along a unit vector n, Young's modulus is 1/(S_ijkl n_i n_j n_k n_l), and the linear compressibility, by which a pressure shortens that direction, is S_ijkk n_i n_j. The shear modulus and Poisson's ratio also depend on a second direction at right angles, so the table has their ranges. The squares of the three sound speeds are the eigenvalues of C_ijkl n_j n_l over the density. The directions are those of the conventional cell.

| direction | Young's modulus (GPa) | linear compressibility (1/TPa) | shear modulus (GPa) | Poisson's ratio | sound speeds (km/s) |
| --- | --- | --- | --- | --- | --- |
| [1 0 0] | 29.0 | 10.12 | 7.5 to 11.7 | 0.31 to 0.40 | 1.22, 1.50, 2.92 |
| [0 1 0] | 26.6 | 12.09 | 7.2 to 11.8 | 0.27 to 0.41 | 1.17, 1.50, 2.81 |
| [0 0 1] | 30.0 | 13.25 | 9.3 to 11.2 | 0.25 to 0.35 | 1.34, 1.48, 2.84 |
| [1 1 0] | 22.5 | 10.81 | 10.2 to 11.5 | 0.26 to 0.49 | 1.41, 1.50, 2.79 |
| [1 0 1] | 29.4 | 10.97 | 7.6 to 9.5 | 0.26 to 0.42 | 1.23, 1.35, 2.92 |
| [1 0 −1] | 28.7 | 11.19 | 8.7 to 11.6 | 0.29 to 0.39 | 1.33, 1.50, 2.87 |
| [0 1 1] | 29.2 | 12.64 | 8.1 to 10.7 | 0.25 to 0.38 | 1.26, 1.44, 2.84 |
| [1 1 1] | 23.1 | 11.47 | 9.1 to 11.1 | 0.20 to 0.54 | 1.33, 1.46, 2.79 |
| [1 1 −1] | 25.8 | 11.36 | 9.6 to 11.4 | 0.24 to 0.47 | 1.39, 1.49, 2.83 |

Over all directions, given as Cartesian unit vectors, Young's modulus runs from 21.5 GPa along (0.65, 0.74, 0.14) to 31.6 GPa along (0.90, 0.00, 0.44), and the linear compressibility runs from 9.93 per TPa along (0.98, 0.00, 0.22) to 13.90 per TPa along (-0.22, 0.00, 0.98). The shear modulus runs from 7.2 to 12.1 GPa, and Poisson's ratio from 0.17 to 0.54.

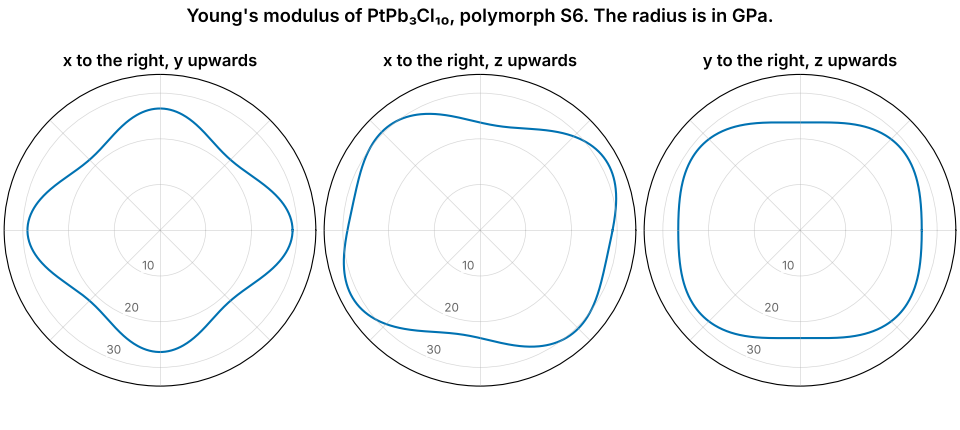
Young's modulus of polymorph S6 along each direction in the three Cartesian planes. An isotropic solid would give three equal circles. Over all directions, in these planes or not, it runs from 21.5 to 31.6 GPa.

### Sound and the Debye temperature

With the standard atomic masses, the cell's 2342.37 u in 745.18 Å³ make a density ρ of 5.220 g/cm³. In a polycrystal the longitudinal speed is √((K + 4G/3)/ρ) = 2.807 km/s and the transverse √(G/ρ) = 1.378 km/s. With these as v_l and v_t, Debye's mean speed is v = [(2/v_t³ + 1/v_l³)/3]^(−1/3) = 1.548 km/s. Averaging the single crystal's own 1/v³ over directions gives 1.544 km/s instead. With 28 atoms in the cell, Debye's wave number is k_D = (6π² N/V)^(1/3) = 1.3055 per Å, and the Debye temperature is ħ k_D v/k_B = 154 K. It governs the lattice's heat capacity at low temperatures, and ignores the optical branches.

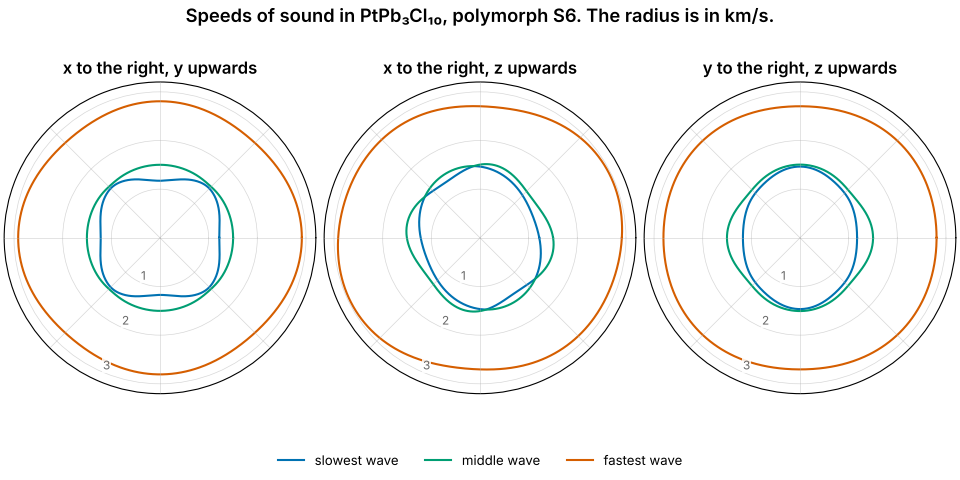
The phase speeds of the three sound waves of polymorph S6 along each direction in the three Cartesian planes. In these planes the slowest falls to 1.17 km/s, and the fastest reaches 2.97 km/s.

For error bars, the working above was repeated on 1,000 tensors. In each, every independent constant was shifted by a Gaussian draw with a standard deviation of 0.11 GPa. The noise in the pressure, 0.01 GPa, was drawn once for all the constants whose indices are both at most 3, and separately for each that has one such index. Half the range that holds the middle 68% of the results gives K = 27.91 ± 0.05 GPa, G = 9.92 ± 0.05 GPa, a Young's modulus of 26.6 ± 0.1 GPa, a Poisson's ratio of 0.341 ± 0.001, a longitudinal speed of 2.807 ± 0.003 km/s, a transverse speed of 1.378 ± 0.003 km/s and a Debye temperature of 154.4 ± 0.4 K. These leave out the uncertainty of Hill's mean itself, which the bounds put within ±0.1 GPa for K and ±0.2 GPa for G.

### Films

A film that is held to a substrate has an equal strain e in its plane and no stress on its faces. Its energy per volume is M e², where M is the plane's biaxial modulus, and its strain along the normal is proportional to e. The tensor gives these for the low-index planes:

| plane | biaxial modulus (GPa) | normal strain over e | energy at a misfit of 2% (meV/atom) |
| --- | --- | --- | --- |
| (1 0 0) | 42.5 | -0.92 | 2.8 |
| (0 1 0) | 41.1 | -1.03 | 2.7 |
| (0 0 1) | 39.4 | -1.13 | 2.6 |
| (1 1 0) | 35.4 | -1.12 | 2.4 |
| (1 0 1) | 38.3 | -1.11 | 2.5 |
| (1 0 −1) | 46.5 | -0.93 | 3.1 |
| (0 1 1) | 43.5 | -1.01 | 2.9 |
| (1 1 1) | 39.6 | -1.07 | 2.6 |
| (1 1 −1) | 43.5 | -0.98 | 2.9 |

### How far to trust it

These are the constants of a perfect crystal at 0 K without vibrations. Warming usually softens a crystal, and pores soften a polycrystal much more. No error bar here covers the functional's own error. The cell has no centre of inversion, so a strain may polarise it. These constants are at zero electric field, and the sound speeds leave out the stiffening that such a polarisation would bring.

## Compression and biaxial strain of PtPb3Cl10, polymorph S6

The elastic constants hold for small strains. These calculations go further, to see how the crystal stiffens under pressure, which of its bonds give way, and what it would cost to hold it to a substrate. They also follow its gap.

### The set-up

The settings and the unstrained structure are those of the elastic constants: VASP with plane waves up to 600 eV and r²SCAN+rVV10, in a cell of 28 atoms with a 3×3×2 k-mesh. There is no spin polarisation or spin–orbit coupling. Normal stresses first have the finite basis's offset taken off, which the strained cells put at 0.079 GPa, with tension positive, times the unstrained volume over the cell's own. The unstrained cell keeps a stress of -0.011 -0.012 -0.010 0.000 -0.001 0.000 GPa, with tension positive and in the order xx, yy, zz, yz, xz, xy. All pressures, stresses and energies here are counted from the unstrained cell's. A gap is the least over the k-mesh and the two k-points at which an earlier k-mesh had its band edges, so an edge that moved elsewhere, or to another k-point that was equivalent before the strain, would be missed. The k-points are in the calculated cell's reciprocal vectors. A relaxation starts from a guess in the open learned potential PET-OMat, as far as that stays near the start, and DFT takes it to forces under 10 meV/Å, or 20 after eight points. One that doesn't get there may end by repeating its best geometry. For each point the listings have VASP's last cycle, its energy in eV and its stress, and then the largest force. The stress is in kbar, in the order xx, yy, zz, xy, yz, zx, and is positive in compression, so a tenth of the mean of the first three is a pressure in GPa. The unstrained cell's last point was:

```
DAV:   5    -0.582692284949E+03   -0.35034E-08   -0.14710E-07  1748   0.285E-03
   1 F= -.58269228E+03 E0= -.58269228E+03  d E =-.436197E-46
  in kB      -0.67837    -0.67090    -0.69407     0.00000    -0.00000     0.00888
```

The levels, in eV, are:

```
on the mesh  k = 0.0000 0.3333 0.0000  highest filled 0.8662  lowest empty 3.0084
on the mesh  k = 0.0000 0.0000 0.5000  highest filled 0.7474  lowest empty 2.9067
at an edge   k = -0.4582 0.4582 -0.4582  highest filled 0.8940  lowest empty 3.0215
at an edge   k = 0.0000 0.0000 0.5000  highest filled 0.7474  lowest empty 2.9066
```

The gap is 2.9066 − 0.8940 = 2.0126 eV.

### Under pressure

At each pressure the cell and the atoms relax to the least enthalpy, E + PV. The cell keeps its atoms and whatever symmetry it has, so a transition that needs a larger or less symmetric one would not show. Space groups are those found within 0.01 Å.

At a target of -0.50 GPa the points were:

```
point 1
DAV:  11    -0.582672229605E+03    0.43141E-06   -0.20534E-06  2016   0.668E-03
   1 F= -.58267223E+03 E0= -.58267223E+03  d E =-.223248E-54
  in kB      -5.38797    -5.46919    -5.42150    -0.00000     0.00000    -0.00190
  largest force 4.3 meV/Å
point 2
DAV:   9    -0.582670079091E+03    0.93186E-06   -0.15015E-06  1904   0.111E-02
   1 F= -.58267008E+03 E0= -.58267008E+03  d E =-.242168E-52
  in kB      -5.62833    -5.64105    -5.63642    -0.00000     0.00000    -0.00188
  largest force 2.0 meV/Å
```

The last point's cell, positions and forces are:

```
  volume of cell :      759.56
      direct lattice vectors                 reciprocal lattice vectors
     7.730976638 -5.677595000 -0.005150932     0.064629771 -0.088065457 -0.067706421
     7.730976638  5.677595000 -0.005150932     0.064706776  0.088065457  0.047869096
     1.326941016 -5.677595000  8.651467431     0.000077005  0.000000000  0.115575517

 POSITION                                       TOTAL-FORCE (eV/Angst)
 -----------------------------------------------------------------------------------
     10.78267      1.93029      0.82935        -0.000519      0.000237     -0.000341
     10.17731     -1.05006      7.12200         0.000192     -0.001754     -0.000333
      8.77940     -7.14586      6.91660         0.000695     -0.000968     -0.000092
     11.98142     -4.20933      2.58829         0.000695      0.000968     -0.000092
      3.79493     -4.14648      5.42515         0.000961      0.001268      0.000622
      5.78582     -2.43869      7.86416        -0.001321     -0.000003      0.001449
      5.64835     -4.62753      2.79884         0.000192      0.001754     -0.000333
      6.99695      4.14648      1.09684         0.000961     -0.001268      0.000622
      8.69860     -3.89923      7.48937        -0.001103     -0.001530     -0.000098
      4.16965     -1.77837      3.16621        -0.001103      0.001530     -0.000098
     10.52455     -0.55056      2.99243         0.000464     -0.000309      0.000657
     15.05351     -5.12704      7.31559         0.000464      0.000309      0.000657
     13.47105     -2.17625      5.01162        -0.000637     -0.000117     -0.001181
      8.94210     -3.50134      0.68846        -0.000637      0.000117     -0.001181
      7.58065     -1.93029      5.15766        -0.000519     -0.000237     -0.000341
      8.98784      2.43869      3.53585        -0.001321      0.000003      0.001449
      5.60639     -6.16239      8.24611         0.001095      0.001228     -0.000479
      8.80841     -5.19280      3.91780         0.001095     -0.001228     -0.000479
      7.34881     -0.42964      1.71565         0.000381     -0.001322      0.000496
     11.87777     -5.24796      6.03881         0.000381      0.001322      0.000496
      7.97292     -1.69208      7.46765         0.000396     -0.001078      0.000117
      3.44396     -3.98551      3.14450         0.000396      0.001078      0.000117
      6.58597     -5.23694      5.75612        -0.000040     -0.000260     -0.000197
      2.05702     -0.44066      1.43297        -0.000040      0.000260     -0.000197
      6.48057      0.84890      4.28477        -0.000573      0.000387     -0.000180
     11.00953     -6.52650      8.60792        -0.000573     -0.000387     -0.000180
     10.62335     -3.16751      4.78183         0.000009      0.000004     -0.000441
      6.09439     -2.51009      0.45867         0.000009     -0.000004     -0.000441
 -----------------------------------------------------------------------------------
    total drift:                               -0.000559     -0.000558      0.005875
```

The levels, in eV, are:

```
on the mesh  k = 0.0000 0.3333 0.0000  highest filled 0.6748  lowest empty 2.8668
on the mesh  k = 0.0000 0.0000 0.5000  highest filled 0.5807  lowest empty 2.7670
at an edge   k = -0.4582 0.4582 -0.4582  highest filled 0.6946  lowest empty 2.8778
at an edge   k = 0.0000 0.0000 0.5000  highest filled 0.5806  lowest empty 2.7670
```

The gap is 2.7670 − 0.6946 = 2.0724 eV.

At a target of 0.50 GPa the points were:

```
point 1
DAV:  12    -0.582674172909E+03    0.83274E-06   -0.85433E-07  2000   0.515E-03
   1 F= -.58267417E+03 E0= -.58267417E+03  d E =-.534509E-45
  in kB       4.08214     4.16991     4.09462    -0.00000     0.00000     0.03824
  largest force 3.6 meV/Å
```

The last point's cell, positions and forces are:

```
  volume of cell :      733.22
      direct lattice vectors                 reciprocal lattice vectors
     7.657138600 -5.607068900  0.000277500     0.065301032 -0.089173151 -0.068651956
     7.657138600  5.607068900  0.000277500     0.065296788  0.089173151  0.048459154
     1.320276800 -5.607068900  8.538947300    -0.000004244 -0.000000000  0.117111111

 POSITION                                       TOTAL-FORCE (eV/Angst)
 -----------------------------------------------------------------------------------
     10.67371      1.92121      0.80784        -0.000241      0.000630     -0.001887
     10.08572     -1.00443      7.03998        -0.001443     -0.002679      0.000688
      8.71187     -7.09419      6.79370         0.002366      0.000383      0.001676
     11.88030     -4.11995      2.52437         0.002366     -0.000383      0.001676
      3.74203     -4.05805      5.39716         0.001371      0.003060      0.000434
      5.73041     -2.47419      7.77770        -0.000156      0.003543     -0.000098
      5.59701     -4.60264      2.77037        -0.001443      0.002679      0.000688
      6.91046      4.05805      1.12783         0.001371     -0.003060      0.000434
      8.67183     -3.87611      7.40383        -0.001832     -0.000920     -0.000774
      4.18312     -1.73096      3.13422        -0.001832      0.000920     -0.000774
     10.38343     -0.53797      2.98670        -0.000277     -0.001868      0.002436
     14.87214     -5.06910      7.25631        -0.000277      0.001868      0.002436
     13.34318     -2.12390      4.95756        -0.000905      0.000704     -0.001215
      8.85447     -3.48317      0.68795        -0.000905     -0.000704     -0.001215
      7.50528     -1.92121      5.07717        -0.000241     -0.000630     -0.001887
      8.89885      2.47419      3.50836        -0.000156     -0.003543     -0.000098
      5.56090     -6.08502      8.14367        -0.000596      0.000979     -0.000651
      8.72933     -5.12912      3.87434        -0.000596     -0.000979     -0.000651
      7.28203     -0.39105      1.67460        -0.000662      0.001760      0.000062
     11.77074     -5.21602      5.94421        -0.000662     -0.001760      0.000062
      7.89899     -1.68924      7.38716         0.001590      0.000430      0.001161
      3.41028     -3.91782      3.11755         0.001590     -0.000430      0.001161
      6.52442     -5.12200      5.69334        -0.001082     -0.001281      0.000524
      2.03571     -0.48507      1.42373        -0.001082      0.001281      0.000524
      6.43239      0.85144      4.20119         0.001617      0.000024     -0.001617
     10.92109     -6.45851      8.47080         0.001617     -0.000024     -0.001617
     10.53028     -3.10293      4.72399         0.000249      0.001988     -0.000737
      6.04157     -2.50414      0.45438         0.000249     -0.001988     -0.000737
 -----------------------------------------------------------------------------------
    total drift:                               -0.002905     -0.000045      0.000065
```

The levels, in eV, are:

```
on the mesh  k = 0.3333 0.3333 0.5000  highest filled 1.0336  lowest empty 3.0804
on the mesh  k = 0.0000 0.0000 0.5000  highest filled 0.8946  lowest empty 3.0280
at an edge   k = -0.4582 0.4582 -0.4582  highest filled 1.0668  lowest empty 3.1459
at an edge   k = 0.0000 0.0000 0.5000  highest filled 0.8946  lowest empty 3.0282
```

The gap is 3.0280 − 1.0668 = 1.9612 eV.

At a target of 1.50 GPa the points were:

```
point 1
DAV:  12    -0.582551271081E+03   -0.25175E-07   -0.71255E-07  2000   0.626E-03
   1 F= -.58255127E+03 E0= -.58255127E+03  d E =-.119596E-37
  in kB      13.59603    13.88409    13.73475     0.00000    -0.00000     0.07102
  largest force 9.0 meV/Å
point 2
DAV:  10    -0.582542897319E+03    0.37140E-07   -0.13354E-06  2000   0.102E-02
   1 F= -.58254290E+03 E0= -.58254290E+03  d E =-.253288E-32
  in kB      14.22064    14.27647    14.21270     0.00000    -0.00000     0.03299
  largest force 3.5 meV/Å
```

The last point's cell, positions and forces are:

```
  volume of cell :      711.59
      direct lattice vectors                 reciprocal lattice vectors
     7.586207435 -5.558073606  0.001437594     0.065922253 -0.089959226 -0.069480688
     7.586207435  5.558073606  0.001437594     0.065899796  0.089959226  0.049027089
     1.309325452 -5.558073606  8.438512928    -0.000022457  0.000000000  0.118507776

 POSITION                                       TOTAL-FORCE (eV/Angst)
 -----------------------------------------------------------------------------------
     10.56124      1.91498      0.78120        -0.000380     -0.000391     -0.000963
      9.99335     -0.97053      6.95210         0.001303      0.003175     -0.000493
      8.64520     -7.05492      6.68820        -0.001831     -0.002407     -0.001322
     11.78364     -4.06123      2.46966        -0.001831      0.002407     -0.001322
      3.69758     -3.98399      5.36682        -0.001060     -0.000636      0.000297
      5.67139     -2.49910      7.70286         0.001799     -0.001887      0.000898
      5.54558     -4.58755      2.73212         0.001303     -0.003175     -0.000493
      6.83603      3.98399      1.14828        -0.001060      0.000636      0.000297
      8.63084     -3.86050      7.31556         0.001771      0.002638      0.001051
      4.18307     -1.69757      3.09558         0.001771     -0.002638      0.001051
     10.25285     -0.52529      2.98292        -0.001899     -0.000049     -0.000911
     14.70061     -5.03278      7.20289        -0.001899      0.000049     -0.000911
     13.21911     -2.09020      4.90529        -0.000148      0.000050      0.003134
      8.77134     -3.46787      0.68531        -0.000148     -0.000050      0.003134
      7.42279     -1.91498      4.99974        -0.000380      0.000391     -0.000963
      8.80983      2.49910      3.48432         0.001799      0.001887      0.000898
      5.51229     -6.02785      8.04790         0.000668     -0.000925     -0.000617
      8.65073     -5.08829      3.82936         0.000668      0.000925     -0.000617
      7.21491     -0.35811      1.63676        -0.000540      0.001767     -0.002009
     11.66268     -5.19996      5.85673        -0.000540     -0.001767     -0.002009
      7.82352     -1.68981      7.30890         0.000711     -0.000760      0.001213
      3.37575     -3.86826      3.08893         0.000711      0.000760      0.001213
      6.46198     -5.04732      5.62778        -0.000672      0.000045     -0.000444
      2.01421     -0.51076      1.40781        -0.000672     -0.000045     -0.000444
      6.39080      0.85089      4.13818         0.000319     -0.001120      0.000550
     10.83857     -6.40897      8.35815         0.000319      0.001120      0.000550
     10.43678     -3.06242      4.66778        -0.000042     -0.001393     -0.000384
      5.98901     -2.49565      0.44780        -0.000042      0.001393     -0.000384
 -----------------------------------------------------------------------------------
    total drift:                               -0.002258     -0.000169     -0.002439
```

The levels, in eV, are:

```
on the mesh  k = 0.3333 0.3333 0.5000  highest filled 1.3663  lowest empty 3.3155
on the mesh  k = 0.0000 0.0000 0.5000  highest filled 1.1793  lowest empty 3.2637
at an edge   k = -0.4582 0.4582 -0.4582  highest filled 1.4014  lowest empty 3.3819
at an edge   k = 0.0000 0.0000 0.5000  highest filled 1.1793  lowest empty 3.2636
```

The gap is 3.2636 − 1.4014 = 1.8622 eV.

At a target of 2.00 GPa the points were:

```
point 1
DAV:  11    -0.582454790566E+03    0.39655E-06   -0.12941E-06  2000   0.650E-03
   1 F= -.58245479E+03 E0= -.58245479E+03  d E =-.799432E-44
  in kB      18.28654    18.75943    18.56932     0.00000     0.00000     0.10033
  largest force 12.7 meV/Å
point 2
DAV:  10    -0.582440653893E+03    0.13795E-07   -0.11314E-06  2000   0.762E-03
   1 F= -.58244065E+03 E0= -.58244065E+03  d E =-.188801E-28
  in kB      19.24510    19.30033    19.24984     0.00000     0.00000     0.03787
  largest force 3.6 meV/Å
```

The last point's cell, positions and forces are:

```
  volume of cell :      702.22
      direct lattice vectors                 reciprocal lattice vectors
     7.554602288 -5.536947402 -0.000415072     0.066180984 -0.090302465 -0.069832127
     7.554602288  5.536947402 -0.000415072     0.066187530  0.090302465  0.049302913
     1.301800435 -5.536947402  8.393764580     0.000006546 -0.000000000  0.119135040

 POSITION                                       TOTAL-FORCE (eV/Angst)
 -----------------------------------------------------------------------------------
     10.51090      1.91158      0.76480        -0.000170      0.000154     -0.000125
      9.94960     -0.95324      6.90923         0.000972      0.002631     -0.000711
      8.61174     -7.03829      6.64015        -0.001685     -0.001443     -0.000454
     11.73814     -4.03560      2.44306        -0.001685      0.001443     -0.000454
      3.67676     -3.95361      5.35087        -0.000529     -0.000756     -0.000127
      5.64341     -2.50867      7.66666         0.001274     -0.001385      0.001024
      5.52140     -4.58371      2.71256         0.000972     -0.002631     -0.000711
      6.80316      3.95361      1.15378        -0.000529      0.000756     -0.000127
      8.61121     -3.85172      7.27327         0.000672      0.003473      0.000631
      4.18300     -1.68523      3.07659         0.000672     -0.003473      0.000631
     10.19378     -0.52059      2.97676        -0.001195      0.000777     -0.000871
     14.62198     -5.01636      7.17343        -0.001195     -0.000777     -0.000871
     13.16227     -2.07739      4.88137        -0.000153      0.000291      0.002352
      8.73407     -3.45955      0.68470        -0.000153     -0.000291      0.002352
      7.38450     -1.91158      4.96189        -0.000170     -0.000154     -0.000125
      8.76981      2.50867      3.46957         0.001274      0.001385      0.001024
      5.48788     -6.00253      8.00447         0.000944     -0.001239     -0.000864
      8.61428     -5.07136      3.80738         0.000944      0.001239     -0.000864
      7.18392     -0.34170      1.61674        -0.000376      0.000998     -0.001642
     11.61212     -5.19525      5.81341        -0.000376     -0.000998     -0.001642
      7.78787     -1.68867      7.27060         0.001037     -0.001143      0.001462
      3.35966     -3.84827      3.07393         0.001037      0.001143      0.001462
      6.43340     -5.01659      5.59717        -0.000304     -0.000213     -0.000461
      2.00520     -0.52036      1.40049        -0.000304      0.000213     -0.000461
      6.37082      0.85067      4.11075        -0.000734     -0.000914     -0.000038
     10.79903     -6.38761      8.30742        -0.000734      0.000914     -0.000038
     10.39304     -3.04630      4.64128         0.000249     -0.002030     -0.000177
      5.96484     -2.49065      0.44460         0.000249      0.002030     -0.000177
 -----------------------------------------------------------------------------------
    total drift:                               -0.000987     -0.000399     -0.001180
```

The levels, in eV, are:

```
on the mesh  k = 0.3333 0.3333 0.5000  highest filled 1.5177  lowest empty 3.4224
on the mesh  k = 0.0000 0.0000 0.5000  highest filled 1.3113  lowest empty 3.3709
at an edge   k = -0.4582 0.4582 -0.4582  highest filled 1.5536  lowest empty 3.4892
at an edge   k = 0.0000 0.0000 0.5000  highest filled 1.3114  lowest empty 3.3710
```

The gap is 3.3709 − 1.5536 = 1.8173 eV.

At a target of 4.00 GPa the points were:

```
point 1
DAV:  12    -0.581903622234E+03    0.12328E-05   -0.42205E-06  2664   0.114E-02
   1 F= -.58190362E+03 E0= -.58190362E+03  d E =-.427210E-51
  in kB      37.86828    38.55999    38.30481    -0.00000     0.00000     0.08060
  largest force 26.4 meV/Å
point 2
DAV:  10    -0.581871240087E+03    0.27110E-07   -0.11338E-06  2024   0.550E-03
   1 F= -.58187124E+03 E0= -.58187124E+03  d E =-.613342E-43
  in kB      39.11815    39.23586    39.16595    -0.00000     0.00000     0.06717
  largest force 6.3 meV/Å
```

The last point's cell, positions and forces are:

```
  volume of cell :      671.38
      direct lattice vectors                 reciprocal lattice vectors
     7.442811532 -5.470326618 -0.012385532     0.067060791 -0.091402221 -0.070983710
     7.442811532  5.470326618 -0.012385532     0.067262622  0.091402221  0.050302024
     1.269150785 -5.470326618  8.242880791     0.000201831 -0.000000000  0.121285734

 POSITION                                       TOTAL-FORCE (eV/Angst)
 -----------------------------------------------------------------------------------
     10.32641      1.90535      0.70075        -0.000406     -0.000996     -0.001470
      9.78523     -0.89099      6.74887         0.002962      0.002240     -0.000992
      8.48815     -6.97860      6.48101        -0.000916     -0.000134      0.000081
     11.57498     -3.96205      2.35338        -0.000916      0.000134      0.000081
      3.60730     -3.85434      5.29039        -0.000460     -0.001586      0.000718
      5.53975     -2.53913      7.54626         0.000011     -0.000051      0.000249
      5.42925     -4.57934      2.63362         0.002962     -0.002240     -0.000992
      6.69413      3.85434      1.16276        -0.000460      0.001586      0.000718
      8.53160     -3.82122      7.11905         0.000186      0.006156      0.001210
      4.17562     -1.64911      3.00380         0.000186     -0.006156      0.001210
      9.98287     -0.50253      2.95427        -0.001820      0.001423     -0.001281
     14.33885     -4.96780      7.06952        -0.001820     -0.001423     -0.001281
     12.96098     -2.04311      4.79192         0.000789      0.000839      0.002630
      8.60500     -3.42722      0.67667         0.000789     -0.000839      0.002630
      7.23958     -1.90535      4.82838        -0.000406      0.000996     -0.001470
      8.62658      2.53913      3.41863         0.000011      0.000051      0.000249
      5.39611     -5.92288      7.85019         0.000110     -0.000343     -0.000297
      8.48294     -5.01777      3.72256         0.000110      0.000343     -0.000297
      7.07111     -0.28614      1.54528        -0.000585      0.000972     -0.001180
     11.42709     -5.18419      5.66053        -0.000585     -0.000972     -0.001180
      7.65556     -1.68528      7.13381         0.001095     -0.001648      0.002763
      3.29958     -3.78504      3.01856         0.001095      0.001648      0.002763
      6.33134     -4.92655      5.48330        -0.000652      0.000245     -0.001972
      1.97536     -0.54377      1.36805        -0.000652     -0.000245     -0.001972
      6.30066      0.84600      4.02554        -0.000182     -0.001642     -0.001391
     10.65664     -6.31633      8.14079        -0.000182      0.001642     -0.001391
     10.23479     -2.99978      4.54593        -0.000132     -0.000167      0.000930
      5.87880     -2.47055      0.43069        -0.000132      0.000167      0.000930
 -----------------------------------------------------------------------------------
    total drift:                                0.001102     -0.000116      0.001358
```

The levels, in eV, are:

```
on the mesh  k = 0.3333 0.3333 0.5000  highest filled 2.0513  lowest empty 3.8062
on the mesh  k = 0.0000 0.0000 0.5000  highest filled 1.7871  lowest empty 3.7571
at an edge   k = -0.4582 0.4582 -0.4582  highest filled 2.0901  lowest empty 3.8733
at an edge   k = 0.0000 0.0000 0.5000  highest filled 1.7871  lowest empty 3.7571
```

The gap is 3.7571 − 2.0901 = 1.6670 eV.

Together, the points are:

| pressure (GPa) | volume (Å³/atom) | energy (meV/atom) | a, b, c (Å) | space group | gap (eV) | Pb–Cl (Å) | Pt–Cl (Å) |
| --- | --- | --- | --- | --- | --- | --- | --- |
| -0.497 | 27.127 | 0.79 | 15.4620, 11.3552, 10.7679 | Cc | 2.072 | 2.9991 | 2.3330 |
| 0.000 | 26.614 | 0.00 | 15.3811, 11.2778, 10.6932 | Cc | 2.013 | 2.9864 | 2.3308 |
| 0.481 | 26.186 | 0.65 | 15.3143, 11.2141, 10.6332 | Cc | 1.961 | 2.9757 | 2.3287 |
| 1.496 | 25.414 | 5.34 | 15.1724, 11.1161, 10.5159 | Cc | 1.862 | 2.9550 | 2.3248 |
| 1.999 | 25.079 | 8.99 | 15.1092, 11.0739, 10.4671 | Cc | 1.817 | 2.9458 | 2.3229 |
| 3.994 | 23.978 | 29.32 | 14.8856, 10.9407, 10.3084 | Cc | 1.667 | 2.9147 | 2.3159 |

By 3.99 GPa the crystal's lengths have changed by -3.42% on average, and its mean bond lengths by -2.40% for Pb–Cl and -0.64% for Pt–Cl. The columns of bonds follow the same pairs of atoms at every pressure, those that at rest are within 1.2 times an atom's nearest distance and under 1 Å longer than the sum of the covalent radii, or else under 1.1 times that sum, counting only a cation's distances to anions. No kind of bond shortens nearly as much as the cell, so the volume is lost largely by bending or from the spaces between the polyhedra.

The Birch–Murnaghan equation of third order is P = (3K/2)(x⁷ − x⁵)[1 + (3/4)(K′ − 4)(x² − 1)], with x = (V₀/V)^(1/3). With V₀ held at 26.614 Å³/atom, a fit to 6 points gives K = 28.2 ± 0.2 GPa and K′ = 5.89 ± 0.15, where the error bars are the standard errors of the fit. It returns the pressures -0.510 0.000 0.479 1.491 1.995 3.997 GPa, and misses none by more than 0.013. The same equation fitted to the energies, with V₀ free, gives V₀ = 26.623 Å³/atom, K = 27.9 GPa and K′ = 6.10. A single crystal under pressure has the same stress everywhere, so K should equal Reuss's bound from the elastic tensor, which is 27.8 GPa.

The parabola through the three points nearest to zero pressure gives the gap a slope of -113.5 ± 2.5 meV/GPa. Against the logarithm of the volume the slope, which is the gap's deformation potential, is +3.15 ± 0.05 eV. The error bar is the largest change as further points join the fit.

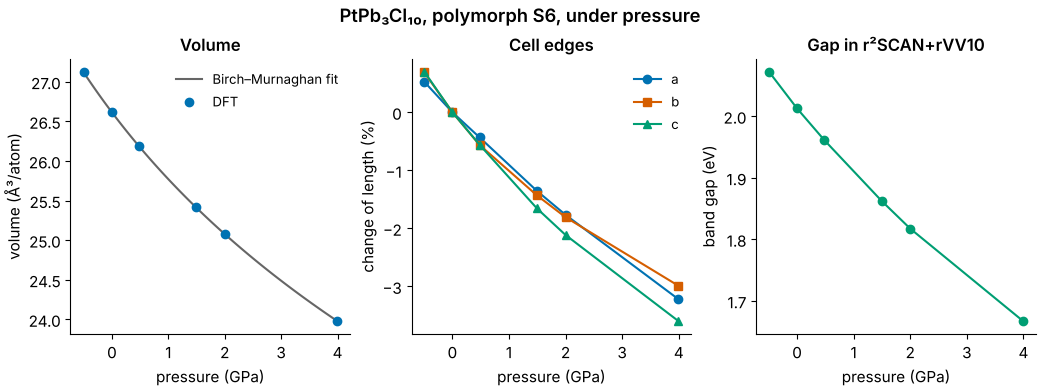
The volume of polymorph S6 against pressure (left), and the change in its cell's edges (middle) and its gap in DFT (right). That is the conventional Cc cell of these runs, whose a, b and c at rest are 15.38, 11.28 and 10.69 Å. At 3.99 GPa the volume is 9.9% smaller than at rest.

### As a strained film

The (0 0 1) planes are the lattice's most widely spaced, with the normal (0.00, 0.00, 1.00), and are the one orientation tried for a film. That plane is stretched or squeezed equally in all directions, as a substrate would hold it, with a positive misfit for a stretch, while the atoms, the thickness and the tilt of the cell's third axis relax. The cell is bulk crystal, with no surface or interface.

At a misfit of -3.0% the points were:

```
point 1
DAV:  10    -0.582518915797E+03   -0.32991E-06   -0.14956E-06  2000   0.114E-02
   1 F= -.58251892E+03 E0= -.58251892E+03  d E =-.415326E-32
  in kB      10.50858     9.99907    -1.45857    -0.00000    -0.00000    -0.07537
  largest force 27.3 meV/Å
point 2
DAV:  10    -0.582520599177E+03    0.66029E-06   -0.12809E-06  2016   0.746E-03
   1 F= -.58252060E+03 E0= -.58252060E+03  d E =-.136059E-31
  in kB      11.50542    10.92883    -0.73321    -0.00000    -0.00000     0.00657
  largest force 5.0 meV/Å
```

The last point's cell, positions and forces are:

```
  volume of cell :      728.01
      direct lattice vectors                 reciprocal lattice vectors
     7.459821017 -5.469742500  0.036930008     0.067352616 -0.091411981 -0.066029142
     7.459821017  5.469742500  0.036930008     0.066797687  0.091411981  0.046065887
     1.328536239 -5.469742500  8.927579075    -0.000554929  0.000000000  0.112095030

 POSITION                                       TOTAL-FORCE (eV/Angst)
 -----------------------------------------------------------------------------------
     10.39433      1.90011      1.00563         0.001958      0.000282     -0.000756
      9.90234     -0.94771      7.45752         0.000393     -0.000526      0.002191
      8.53382     -7.01341      7.17873        -0.002059     -0.000608     -0.000255
     11.59947     -3.92608      2.73340        -0.002059      0.000608     -0.000255
      3.63745     -3.95841      5.56070        -0.000873     -0.000157      0.000220
      5.56606     -2.47763      8.14393        -0.001567      0.002787      0.001242
      5.50817     -4.52203      2.97527         0.000393      0.000526      0.002191
      6.70309      3.95841      1.11537        -0.000873      0.000157      0.000220
      8.53220     -3.82524      7.75603        -0.001710      0.002877      0.000631
      4.13802     -1.64450      3.27377        -0.001710     -0.002877      0.000631
     10.06709     -0.55729      3.17250         0.003203     -0.003161     -0.002074
     14.46126     -4.91246      7.65475         0.003203      0.003161     -0.002074
     13.06492     -2.11184      5.27975         0.001164     -0.000159      0.002115
      8.67075     -3.35790      0.79749         0.001164      0.000159      0.002115
      7.32869     -1.90011      5.45095         0.001958     -0.000282     -0.000756
      8.63170      2.47763      3.69860        -0.001567     -0.002787      0.001242
      5.45683     -5.93849      8.52615        -0.000330      0.001108     -0.001017
      8.52247     -5.00099      4.08083        -0.000330     -0.001108     -0.001017
      7.08449     -0.28268      1.70455        -0.001813      0.000426      0.000315
     11.47867     -5.18706      6.18680        -0.001813     -0.000426      0.000315
      7.72211     -1.64899      7.76412         0.002861     -0.003455     -0.000545
      3.32793     -3.82075      3.28186         0.002861      0.003455     -0.000545
      6.40916     -5.01910      5.99980        -0.000778     -0.001974     -0.000361
      2.01498     -0.45064      1.51755        -0.000778      0.001974     -0.000361
      6.30070      0.75557      4.31934        -0.002099     -0.000867     -0.000855
     10.69488     -6.22532      8.80159        -0.002099      0.000867     -0.000855
     10.29281     -2.99294      5.03018         0.001648     -0.002642     -0.000849
      5.89863     -2.47681      0.54792         0.001648      0.002642     -0.000849
 -----------------------------------------------------------------------------------
    total drift:                               -0.000619      0.000130     -0.000711
```

The levels, in eV, are:

```
on the mesh  k = 0.0000 0.0000 0.0000  highest filled 1.0861  lowest empty 3.1419
on the mesh  k = 0.0000 0.0000 0.5000  highest filled 0.9555  lowest empty 3.0806
at an edge   k = -0.4582 0.4582 -0.4582  highest filled 1.1055  lowest empty 3.1894
at an edge   k = 0.0000 0.0000 0.5000  highest filled 0.9555  lowest empty 3.0806
```

The gap is 3.0806 − 1.1055 = 1.9751 eV.

At a misfit of -1.5% the points were:

```
point 1
DAV:  10    -0.582648949603E+03   -0.39948E-06   -0.16332E-06  2000   0.117E-02
   1 F= -.58264895E+03 E0= -.58264895E+03  d E =-.362075E-41
  in kB       5.19026     4.87388    -1.10398    -0.00000    -0.00000     0.00546
  largest force 13.4 meV/Å
point 2
DAV:  10    -0.582649220251E+03    0.20962E-06   -0.11541E-06  1928   0.859E-03
   1 F= -.58264922E+03 E0= -.58264922E+03  d E =-.254088E-39
  in kB       5.61458     5.20489    -0.67872    -0.00000    -0.00000     0.00817
  largest force 5.2 meV/Å
```

The last point's cell, positions and forces are:

```
  volume of cell :      735.79
      direct lattice vectors                 reciprocal lattice vectors
     7.575194683 -5.554326200  0.014697794     0.066135225 -0.090019920 -0.067167106
     7.575194683  5.554326200  0.014697794     0.065913326  0.090019920  0.047199383
     1.322584915 -5.554326200  8.746386211    -0.000221900  0.000000000  0.114366489

 POSITION                                       TOTAL-FORCE (eV/Angst)
 -----------------------------------------------------------------------------------
     10.56788      1.92003      0.89798         0.000379      0.000532      0.001555
     10.02219     -1.00699      7.26008        -0.000716     -0.000394      0.000073
      8.63487     -7.05956      6.99890        -0.000320      0.000017      0.000454
     11.76117     -4.04909      2.63306        -0.000320     -0.000017      0.000454
      3.68762     -4.03848      5.47697         0.000346      0.000306     -0.001065
      5.65284     -2.45441      7.95579         0.000243      0.001045      0.000131
      5.57330     -4.54733      2.87954        -0.000716      0.000394      0.000073
      6.81393      4.03848      1.11112         0.000346     -0.000306     -0.001065
      8.59187     -3.86096      7.60194        -0.001068      0.000562     -0.000762
      4.14298     -1.69337      3.22140        -0.001068     -0.000562     -0.000762
     10.28140     -0.55775      3.04976         0.000846      0.000179      0.000140
     14.73029     -4.99658      7.43030         0.000846     -0.000179      0.000140
     13.22654     -2.12115      5.11206        -0.000003     -0.001567      0.002728
      8.77765     -3.43317      0.73151        -0.000003      0.001567      0.002728
      7.44158     -1.92003      5.26382         0.000379     -0.000532      0.001555
      8.77914      2.45441      3.58995         0.000243     -0.001045      0.000131
      5.51572     -6.01800      8.34879         0.000199      0.002231     -0.001365
      8.64202     -5.09065      3.98295         0.000199     -0.002231     -0.001365
      7.19729     -0.36199      1.71265        -0.000961      0.001119     -0.001346
     11.64618     -5.19233      6.09320        -0.000961     -0.001119     -0.001346
      7.82666     -1.67034      7.57720         0.001022     -0.001719     -0.000902
      3.37777     -3.88398      3.19666         0.001022      0.001719     -0.000902
      6.47433     -5.09017      5.85244         0.000619     -0.001765      0.000369
      2.02544     -0.46416      1.47190         0.000619      0.001765      0.000369
      6.37108      0.80289      4.28942        -0.001911      0.000261     -0.000257
     10.81997     -6.35721      8.66996        -0.001911     -0.000261     -0.000257
     10.42843     -3.06162      4.87190         0.001324     -0.004967      0.000248
      5.97954     -2.49271      0.49135         0.001324      0.004967      0.000248
 -----------------------------------------------------------------------------------
    total drift:                               -0.001702     -0.000164      0.006427
```

The levels, in eV, are:

```
on the mesh  k = 0.0000 0.0000 0.0000  highest filled 0.9847  lowest empty 3.0571
on the mesh  k = 0.0000 0.0000 0.5000  highest filled 0.8557  lowest empty 2.9982
at an edge   k = -0.4582 0.4582 -0.4582  highest filled 1.0093  lowest empty 3.1095
at an edge   k = 0.0000 0.0000 0.5000  highest filled 0.8557  lowest empty 2.9982
```

The gap is 2.9982 − 1.0093 = 1.9889 eV.

At a misfit of +1.5% the points were:

```
point 1
DAV:  10    -0.582652504709E+03   -0.33119E-06   -0.17616E-06  2000   0.119E-02
   1 F= -.58265250E+03 E0= -.58265250E+03  d E =-.609635E-59
  in kB      -6.32337    -5.82112    -0.21641    -0.00000    -0.00000    -0.00176
  largest force 7.6 meV/Å
point 2
DAV:  10    -0.582652889790E+03   -0.31288E-06   -0.11220E-06  1928   0.923E-03
   1 F= -.58265289E+03 E0= -.58265289E+03  d E =-.201315E-49
  in kB      -6.62901    -6.10158    -0.67194     0.00000    -0.00000     0.00449
  largest force 3.2 meV/Å
```

The last point's cell, positions and forces are:

```
  volume of cell :      755.21
      direct lattice vectors                 reciprocal lattice vectors
     7.805908271 -5.723493400 -0.016931684     0.063903912 -0.087359234 -0.069214859
     7.805908271  5.723493400 -0.016931684     0.064160550  0.087359234  0.049101421
     1.326982697 -5.723493400  8.449043925     0.000256638 -0.000000000  0.118316280

 POSITION                                       TOTAL-FORCE (eV/Angst)
 -----------------------------------------------------------------------------------
     10.87456      1.92700      0.75085        -0.000683     -0.001659      0.002239
     10.23290     -1.04044      6.91465        -0.002517      0.000386      0.001382
      8.85252     -7.18115      6.71319         0.000215     -0.000511      0.001202
     12.09198     -4.26584      2.48020         0.000215      0.000511      0.001202
      3.84698     -4.16056      5.35354         0.001215     -0.000245     -0.002203
      5.85947     -2.46132      7.69884         0.001768     -0.000772      0.000822
      5.66645     -4.68305      2.69859        -0.002517     -0.000386      0.001382
      7.08644      4.16056      1.12055         0.001215      0.000245     -0.002203
      8.77571     -3.91072      7.29950         0.000009      0.002795     -0.001503
      4.20927     -1.81278      3.08344         0.000009     -0.002795     -0.001503
     10.60927     -0.53151      2.94133        -0.000906      0.001744      0.000388
     15.17572     -5.19198      7.15739        -0.000906     -0.001744      0.000388
     13.58544     -2.18176      4.86291        -0.000576      0.001244     -0.002932
      9.01900     -3.54173      0.64685        -0.000576     -0.001244     -0.002932
      7.63509     -1.92700      4.98383        -0.000683      0.001659      0.002239
      9.09893      2.46132      3.46585         0.001768      0.000772      0.000822
      5.65142     -6.23378      8.04692         0.001072     -0.000920      0.001201
      8.89088     -5.21320      3.81393         0.001072      0.000920      0.001201
      7.42712     -0.44807      1.66919         0.000913      0.000585     -0.000626
     11.99356     -5.27543      5.88524         0.000913     -0.000585     -0.000626
      8.03867     -1.70781      7.28979         0.000004     -0.000196     -0.000215
      3.47223     -4.01569      3.07373         0.000004      0.000196     -0.000215
      6.63256     -5.26486      5.60384        -0.000486     -0.000721     -0.000418
      2.06612     -0.45864      1.38779        -0.000486      0.000721     -0.000418
      6.53985      0.89003      4.17916        -0.001501      0.000845      0.000532
     11.10630     -6.61353      8.39521        -0.001501     -0.000845      0.000532
     10.72377     -3.19754      4.64157         0.001473     -0.001955      0.000132
      6.15733     -2.52595      0.42552         0.001473      0.001955      0.000132
 -----------------------------------------------------------------------------------
    total drift:                               -0.000568      0.000099     -0.002888
```

The levels, in eV, are:

```
on the mesh  k = 0.0000 0.3333 0.0000  highest filled 0.7413  lowest empty 2.9146
on the mesh  k = 0.0000 0.0000 0.5000  highest filled 0.6401  lowest empty 2.8138
at an edge   k = -0.4582 0.4582 -0.4582  highest filled 0.7684  lowest empty 2.9277
at an edge   k = 0.0000 0.0000 0.5000  highest filled 0.6401  lowest empty 2.8136
```

The gap is 2.8136 − 0.7684 = 2.0452 eV.

At a misfit of +3.0% the points were:

```
point 1
DAV:  10    -0.582537296550E+03   -0.12425E-06   -0.14355E-06  2000   0.101E-02
   1 F= -.58253730E+03 E0= -.58253730E+03  d E =-.502591E-64
  in kB     -11.37947    -9.97303     0.36851    -0.00000    -0.00000     0.00024
  largest force 16.2 meV/Å
point 2
DAV:  10    -0.582539076251E+03   -0.54080E-06   -0.17453E-06  2000   0.959E-03
   1 F= -.58253908E+03 E0= -.58253908E+03  d E =-.315391E-47
  in kB     -12.07423   -10.65946    -0.68196    -0.00000    -0.00000    -0.00709
  largest force 4.9 meV/Å
```

The last point's cell, positions and forces are:

```
  volume of cell :      766.54
      direct lattice vectors                 reciprocal lattice vectors
     7.921252566 -5.808077100 -0.040330191     0.062764759 -0.086087011 -0.070034151
     7.921252566  5.808077100 -0.040330191     0.063375921  0.086087011  0.050004163
     1.321766228 -5.808077100  8.323943886     0.000611162 -0.000000000  0.120038314

 POSITION                                       TOTAL-FORCE (eV/Angst)
 -----------------------------------------------------------------------------------
     11.01313      1.92415      0.68212         0.000269     -0.001230     -0.000335
     10.32935     -1.05385      6.75501        -0.001289     -0.001421      0.001361
      8.94716     -7.24769      6.58146        -0.000055     -0.001065      0.001152
     12.24690     -4.36846      2.39932        -0.000055      0.001065      0.001152
      3.93059     -4.24161      5.29828         0.000503     -0.000025     -0.002620
      5.95248     -2.44561      7.59871         0.002754      0.000313      0.000238
      5.70784     -4.75423      2.61320        -0.001289      0.001421      0.001361
      7.23033      4.24161      1.11614         0.000503      0.000025     -0.002620
      8.85081     -3.92652      7.16488        -0.000956      0.003564     -0.001015
      4.22930     -1.88155      3.02308        -0.000956     -0.003564     -0.001015
     10.77318     -0.53079      2.87916         0.000545      0.001085     -0.001103
     15.39469     -5.27728      7.02097         0.000545     -0.001085     -0.001103
     13.76907     -2.23119      4.74250        -0.000193     -0.000714     -0.000800
      9.14756     -3.57689      0.60069        -0.000193      0.000714     -0.000800
      7.71338     -1.92415      4.86426         0.000269      0.001230     -0.000335
      9.25222      2.44561      3.41657         0.002754     -0.000313      0.000238
      5.71627     -6.35181      7.91376         0.000172     -0.001512      0.000184
      9.01601     -5.26434      3.73162         0.000172      0.001512      0.000184
      7.54009     -0.47743      1.63353        -0.000285     -0.000606     -0.001993
     12.16159     -5.33065      5.77534        -0.000285      0.000606     -0.001993
      8.13477     -1.71472      7.16326         0.000437     -0.001295     -0.001121
      3.51326     -4.09335      3.02145         0.000437      0.001295     -0.001121
      6.71505     -5.37792      5.48691        -0.000620     -0.001550      0.000888
      2.09354     -0.43015      1.34511        -0.000620      0.001550      0.000888
      6.62396      0.91623      4.11454        -0.004080      0.000704      0.002142
     11.24547     -6.72430      8.25634        -0.004080     -0.000704      0.002142
     10.87480     -3.26640      4.53484         0.002799     -0.002609      0.003022
      6.25330     -2.54168      0.39303         0.002799      0.002609      0.003022
 -----------------------------------------------------------------------------------
    total drift:                                0.002658     -0.000179      0.000459
```

The levels, in eV, are:

```
on the mesh  k = 0.0000 0.3333 0.0000  highest filled 0.6060  lowest empty 2.8076
on the mesh  k = 0.0000 0.0000 0.5000  highest filled 0.5276  lowest empty 2.7129
at an edge   k = -0.4582 0.4582 -0.4582  highest filled 0.6284  lowest empty 2.8185
at an edge   k = 0.0000 0.0000 0.5000  highest filled 0.5276  lowest empty 2.7129
```

The gap is 2.7129 − 0.6284 = 2.0845 eV.

The stress that the unstrained cell keeps does work on any strain, which would favour one sign. So the strain energy is the energy less V₀ σ₀:ε, where ε is the whole strain of the relaxed cell. Together, the points are:

| misfit (%) | energy (meV/atom) | strain energy (meV/atom) | from the elastic tensor (meV/atom) | mean tension in the plane (GPa) | strain along the normal (%) | space group | gap (eV) |
| --- | --- | --- | --- | --- | --- | --- | --- |
| -3.0 | 6.13 | 6.08 | 5.88 | -1.191 | 3.83 | Cc | 1.975 |
| -1.5 | 1.54 | 1.51 | 1.47 | -0.609 | 1.77 | Cc | 1.989 |
| 0.0 | 0.00 | 0.00 | 0.00 | 0.000 | 0.00 | Cc | 2.013 |
| 1.5 | 1.41 | 1.44 | 1.47 | 0.570 | -1.63 | Cc | 2.045 |
| 3.0 | 5.47 | 5.54 | 5.88 | 1.071 | -3.04 | Cc | 2.084 |

The elastic tensor gives this plane a biaxial modulus M of 39.4 GPa, an energy of M e² per volume, and a strain along the normal of -1.13 e. The strain energies depart from that as the response stops being linear.

A strain can split a band edge or change which band it is, so the gap's slope is given for each side, from the unstrained point and the nearest other. For each 1% by which the misfit rises it is +16 ± 3 meV when squeezed and +22 ± 2 meV when stretched. The error bar is the change when the further point is used instead.

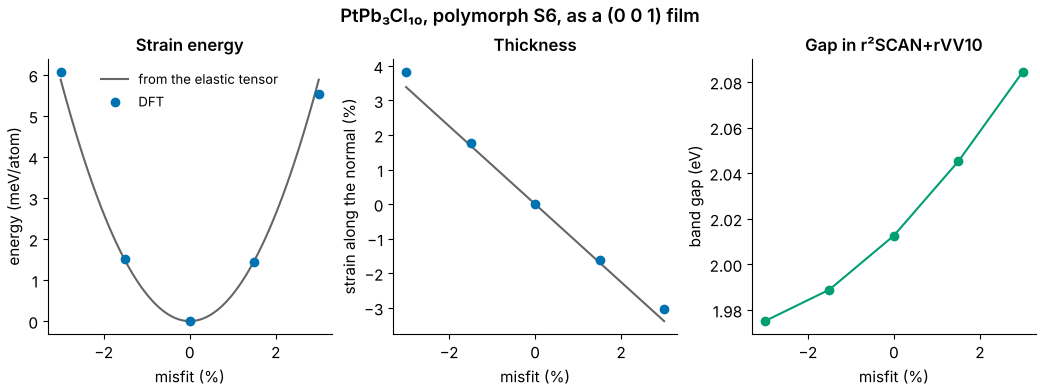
The strain energy of polymorph S6 when its (0 0 1) plane is stretched or squeezed equally in all directions (left), and its strain along the normal (middle) and its gap in DFT (right). The grey lines are what the elastic tensor predicts.

### How far to trust it

The error bars are those of the fits, and leave out the functional's error and the effect of temperature. These runs follow this polymorph alone, in its own cell and symmetry, so they would miss most transitions. These gaps are those of r²SCAN+rVV10, which are usually too small, so their changes mean more than their sizes.

## Ideal strength of PtPb3Cl10, polymorph S6

The ideal strength is the highest stress that a perfect crystal bears before it gives way. A real one fails at its flaws far sooner, but the ideal strength sets the limit, and shows which bonds go first and whether shear or tension is the easier way to fail.

The settings and the unstrained structure are those of the elastic constants: VASP with plane waves up to 600 eV and r²SCAN+rVV10, in a cell of 28 atoms with a 3×3×2 k-mesh. There is no spin polarisation or spin–orbit coupling. A load is applied in steps, each to the last one's relaxed cell. One strain is imposed, and the other five and the atoms relax until those stresses match the unstrained cell's, to forces under 10 meV/Å, or 20 after eight points. A relaxation starts from a guess in the open learned potential PET-OMat, where that stays near the start. That guess could break a bond too soon, so where the stress falls by over 3% straight after its highest, the step is done again without it. A load ends once its stress has fallen by about 2% from its highest, or after twelve steps, or at a step that doesn't settle. So only the first peak is found, which may be a slip or a change of structure rather than a fracture. The first pull is across the most widely spaced planes. The shear slides the most widely spaced planes along their shortest repeat, in one sense only. The cell keeps whatever symmetry the load leaves it, so a weaker way of failing that breaks that symmetry, or needs a larger cell, would be missed. The numbers of k-points and of points in the Fourier grids stay as they were, so along a stretch the k-mesh gets finer and the grids coarser.

For each point the listings have VASP's last cycle, its energy in eV and its stress, and then the largest force. The stress is in kbar, in the order xx, yy, zz, xy, yz, zx, and is positive in compression. In the tables it is multiplied by −0.1 and resolved on the load. It is the true stress, and the strain is the engineering one. Normal stresses first have the finite basis's offset taken off, which is 0.079 GPa, with tension positive, times the unstrained volume over the cell's own. The unstrained cell keeps a stress of -0.011 -0.012 -0.010 0.000 -0.001 0.000 GPa, with tension positive and in the order xx, yy, zz, yz, xz, xy. Indices are the conventional cell's, and Cartesian directions refer to the frame that has x along a and y along b. The unstrained cell's last point was:

```
DAV:   5    -0.582692284949E+03   -0.35034E-08   -0.14710E-07  1748   0.285E-03
   1 F= -.58269228E+03 E0= -.58269228E+03  d E =-.436197E-46
  in kB      -0.67837    -0.67090    -0.69407     0.00000    -0.00000     0.00888
```

Gaps are followed on the k-mesh alone, whose points are in the calculated cell's reciprocal vectors, so the true one may be smaller.

The levels, in eV, are:

```
on the mesh  k = 0.0000 0.3333 0.0000  highest filled 0.8662  lowest empty 3.0084
on the mesh  k = 0.0000 0.0000 0.5000  highest filled 0.7474  lowest empty 2.9067
```

The gap is 2.9067 − 0.8662 = 2.0405 eV.

### The pull across (0 0 1)

In Cartesian axes the pull is along (0.00, 0.00, 1.00). Each step adds a strain of 3% to the last cell. At step 4 the stress fell when the relaxation started from the guess, so that run is set aside, and from that step on the listings are of runs without one.

Step 1:

```
point 1
DAV:  10    -0.582644933240E+03   -0.28821E-06   -0.15595E-06  2000   0.106E-02
   1 F= -.58264493E+03 E0= -.58264493E+03  d E =-.184600E-41
  in kB      -0.24959    -0.39262    -7.04748    -0.00000    -0.00000    -0.06534
  largest force 12.6 meV/Å
point 2
DAV:  10    -0.582645524822E+03   -0.29121E-06   -0.13620E-06  1976   0.713E-03
   1 F= -.58264552E+03 E0= -.58264552E+03  d E =-.263401E-41
  in kB      -0.64390    -0.69626    -7.32907    -0.00000     0.00000    -0.00617
  largest force 2.9 meV/Å
```

The last point's cell, positions and forces are:

```
  volume of cell :      752.19
      direct lattice vectors                 reciprocal lattice vectors
     7.617041733 -5.579498168  0.014386048     0.065767621 -0.089613794 -0.066363881
     7.617041733  5.579498168  0.014386048     0.065554198  0.089613794  0.046637946
     1.329653464 -5.579498168  8.851925695    -0.000213423 -0.000000000  0.113001827

 POSITION                                       TOTAL-FORCE (eV/Angst)
 -----------------------------------------------------------------------------------
     10.63410      1.92466      0.92811         0.001429     -0.000230      0.002503
     10.07832     -1.02754      7.34794        -0.001896     -0.000805      0.000978
      8.67426     -7.07535      7.11087        -0.000437      0.000259      0.000375
     11.81796     -4.08365      2.69210        -0.000437     -0.000259      0.000375
      3.71628     -4.08963      5.50809         0.000534      0.000233     -0.001820
      5.68621     -2.42761      8.03978         0.000487      0.001248     -0.000250
      5.60497     -4.55196      2.91479        -0.001896      0.000805      0.000978
      6.85997      4.08963      1.08932         0.000534     -0.000233     -0.001820
      8.61147     -3.86663      7.69503        -0.002093      0.001115     -0.000439
      4.13812     -1.71287      3.26188        -0.002093     -0.001115     -0.000439
     10.36205     -0.57059      3.06169         0.001181      0.000158     -0.000013
     14.83539     -5.00891      7.49485         0.001181     -0.000158     -0.000013
     13.30271     -2.14315      5.17032        -0.000073      0.000134      0.000246
      8.82936     -3.43635      0.73717        -0.000073     -0.000134      0.000246
      7.49041     -1.92466      5.34688         0.001429      0.000230      0.002503
      8.82991      2.42761      3.62101         0.000487     -0.001248     -0.000250
      5.54238     -6.04766      8.44937         0.000381      0.000720     -0.000360
      8.68607     -5.11133      4.03060         0.000381     -0.000720     -0.000360
      7.23478     -0.38102      1.74347        -0.000055     -0.000405     -0.000640
     11.70812     -5.19847      6.17663        -0.000055      0.000405     -0.000640
      7.87219     -1.66456      7.66057         0.000929      0.000004     -0.000891
      3.39884     -3.91494      3.22741         0.000929     -0.000004     -0.000891
      6.51677     -5.13722      5.92431         0.000754     -0.001545      0.000224
      2.04342     -0.44228      1.49115         0.000754      0.001545      0.000224
      6.39453      0.79712      4.35509        -0.002347      0.000964      0.000065
     10.86788     -6.37662      8.78825        -0.002347     -0.000964      0.000065
     10.48301     -3.08533      4.93378         0.001207     -0.002052      0.000022
      6.00966     -2.49417      0.50063         0.001207      0.002052      0.000022
 -----------------------------------------------------------------------------------
    total drift:                                0.001564      0.000172      0.002633
```

The levels, in eV, are:

```
on the mesh  k = 0.0000 0.0000 0.0000  highest filled 0.7553  lowest empty 2.8936
on the mesh  k = 0.0000 0.0000 0.5000  highest filled 0.6594  lowest empty 2.8346
```

The gap is 2.8346 − 0.7553 = 2.0793 eV.

Step 2:

```
point 1
DAV:  10    -0.582512287200E+03   -0.18752E-06   -0.17197E-06  2000   0.102E-02
   1 F= -.58251229E+03 E0= -.58251229E+03  d E =-.299694E-49
  in kB      -0.28446    -0.25703   -12.33676     0.00000     0.00000    -0.16222
  largest force 13.6 meV/Å
point 2
DAV:   9    -0.582513385591E+03    0.99532E-06   -0.96799E-06  3760   0.162E-02
   1 F= -.58251339E+03 E0= -.58251339E+03  d E =-.927633E-42
  in kB      -0.60712    -0.60310   -12.67298     0.00000     0.00000    -0.02024
  largest force 5.0 meV/Å
```

The last point's cell, positions and forces are:

```
  volume of cell :      758.92
      direct lattice vectors                 reciprocal lattice vectors
     7.543402373 -5.518919448  0.040544977     0.066630605 -0.090597445 -0.064655778
     7.543402373  5.518919448  0.040544977     0.066040910  0.090597445  0.045057226
     1.347513581 -5.518919448  9.121932588    -0.000589696  0.000000000  0.109713004

 POSITION                                       TOTAL-FORCE (eV/Angst)
 -----------------------------------------------------------------------------------
     10.53167      1.91137      1.06582         0.001306      0.000290      0.000596
     10.02320     -1.00018      7.61983         0.000175     -0.002068     -0.000992
      8.61686     -7.04012      7.38652        -0.001924     -0.000042      0.001003
     11.71480     -3.99772      2.84582        -0.001924      0.000042      0.001003
      3.69136     -4.06392      5.61893         0.000516     -0.000495     -0.000162
      5.63399     -2.41404      8.30063         0.000168      0.000127     -0.000150
      5.57775     -4.51873      3.03859         0.000175      0.002068     -0.000992
      6.78930      4.06392      1.07823         0.000516      0.000495     -0.000162
      8.56551     -3.84063      7.94527        -0.000856     -0.001148      0.000527
      4.12005     -1.67829      3.36404        -0.000856      0.001148      0.000527
     10.24717     -0.58801      3.18932        -0.000416      0.000636      0.001379
     14.69263     -4.93091      7.77056        -0.000416     -0.000636      0.001379
     13.21738     -2.14723      5.38512         0.000340      0.000403     -0.004966
      8.77193     -3.37169      0.80388         0.000340     -0.000403     -0.004966
      7.43372     -1.91137      5.60652         0.001306     -0.000290      0.000596
      8.73194      2.41404      3.75993         0.000168     -0.000127     -0.000150
      5.51514     -5.99074      8.72290        -0.000698     -0.002118      0.001167
      8.61308     -5.04709      4.18221        -0.000698      0.002118      0.001167
      7.16023     -0.33397      1.77735         0.001062     -0.001421     -0.001087
     11.60569     -5.18495      6.35859         0.001062      0.001421     -0.001087
      7.81845     -1.63742      7.92052         0.001486     -0.001018      0.000735
      3.37299     -3.88150      3.33928         0.001486      0.001018      0.000735
      6.49745     -5.10413      6.13552         0.000407     -0.001445      0.001793
      2.05200     -0.41479      1.55428         0.000407      0.001445      0.001793
      6.34412      0.74469      4.44543        -0.002711      0.000523      0.000300
     10.78958     -6.26361      9.02667        -0.002711     -0.000523      0.000300
     10.40339     -3.03444      5.14155         0.001143     -0.002083     -0.000142
      5.95793     -2.48448      0.56031         0.001143      0.002083     -0.000142
 -----------------------------------------------------------------------------------
    total drift:                                0.000176     -0.000477      0.004732
```

The levels, in eV, are:

```
on the mesh  k = 0.0000 0.0000 0.0000  highest filled 0.6584  lowest empty 2.8269
on the mesh  k = 0.0000 0.0000 0.5000  highest filled 0.5876  lowest empty 2.7745
```

The gap is 2.7745 − 0.6584 = 2.1161 eV.

Step 3:

```
point 1
DAV:  10    -0.582158940370E+03    0.55343E-06   -0.11566E-06  2000   0.651E-03
   1 F= -.58215894E+03 E0= -.58215894E+03  d E =-.240982E-68
  in kB      -8.08429    -7.19827   -37.39463    -0.00000     0.00000    -0.57537
  largest force 794.1 meV/Å
point 2
DAV:  11    -0.582312876212E+03   -0.22674E-06   -0.48903E-06  3144   0.142E-02
   1 F= -.58231288E+03 E0= -.58231288E+03  d E =-.183843E-33
  in kB       0.07358    -0.04176   -12.31864    -0.00000     0.00000     0.27998
  largest force 207.8 meV/Å
point 3
DAV:  11    -0.582321710776E+03   -0.82232E-06   -0.12668E-06  2024   0.557E-03
   1 F= -.58232171E+03 E0= -.58232171E+03  d E =-.516940E-28
  in kB      -0.46783    -0.76984   -16.17178    -0.00000     0.00000    -0.10144
  largest force 40.9 meV/Å
point 4
DAV:  11    -0.582325212270E+03   -0.18278E-06   -0.11194E-06  2080   0.590E-03
   1 F= -.58232521E+03 E0= -.58232521E+03  d E =-.110499E-29
  in kB      -0.76902    -1.13134   -16.05504    -0.00000     0.00000    -0.24877
  largest force 60.0 meV/Å
point 5
DAV:  14    -0.582330586995E+03    0.30628E-07   -0.12036E-06  2080   0.553E-03
   1 F= -.58233059E+03 E0= -.58233059E+03  d E =-.104278E-29
  in kB      -1.81835    -2.31357   -15.40296    -0.00000     0.00000    -0.10312
  largest force 76.9 meV/Å
point 6
DAV:  11    -0.582332978871E+03   -0.14020E-06   -0.10701E-06  2032   0.693E-03
   1 F= -.58233298E+03 E0= -.58233298E+03  d E =-.226012E-26
  in kB      -1.29168    -1.44743   -13.47477    -0.00000     0.00000    -0.07246
  largest force 43.0 meV/Å
point 7
DAV:  11    -0.582334295191E+03   -0.26563E-06   -0.54227E-07  2000   0.462E-03
   1 F= -.58233430E+03 E0= -.58233430E+03  d E =-.226121E-23
  in kB      -0.60241    -0.15370   -12.64327    -0.00000     0.00000     0.28420
  largest force 50.8 meV/Å
point 8
DAV:  11    -0.582335585948E+03   -0.16023E-06   -0.59379E-07  2000   0.438E-03
   1 F= -.58233559E+03 E0= -.58233559E+03  d E =-.106806E-26
  in kB      -0.89434    -0.84312   -12.56829    -0.00000    -0.00000    -0.09872
  largest force 26.4 meV/Å
point 9
DAV:  11    -0.582336383875E+03    0.10838E-06   -0.59021E-07  2000   0.536E-03
   1 F= -.58233638E+03 E0= -.58233638E+03  d E =-.389521E-25
  in kB      -0.56004    -0.54358   -12.95563    -0.00000    -0.00000    -0.12560
  largest force 20.0 meV/Å
```

The last point's cell, positions and forces are:

```
  volume of cell :      760.31
      direct lattice vectors                 reciprocal lattice vectors
     7.435684733 -5.446602354  0.115499121     0.068228716 -0.091800350 -0.063439627
     7.435684733  5.446602354  0.115499121     0.066573917  0.091800350  0.043094175
     1.420040969 -5.446602354  9.408749707    -0.001654799  0.000000000  0.106533802

 POSITION                                       TOTAL-FORCE (eV/Angst)
 -----------------------------------------------------------------------------------
     10.30160      1.83451      1.33205        -0.001058      0.000915      0.009445
      9.87520     -0.80286      7.86749         0.008607      0.008937     -0.005765
      8.57639     -7.04642      7.69676        -0.000083     -0.001786      0.004546
     11.58421     -3.84678      3.05014        -0.000083      0.001786      0.004546
      3.79694     -3.87841      5.78718         0.005766      0.003757     -0.007708
      5.65619     -2.56953      8.72430        -0.003550      0.010324     -0.002281
      5.44734     -4.64374      3.10536         0.008607     -0.008937     -0.005765
      6.80476      3.87841      1.14056         0.005766     -0.003757     -0.007708
      8.67265     -3.78415      8.13623         0.000282     -0.000552     -0.001735
      4.24479     -1.66246      3.37410         0.000282      0.000552     -0.001735
      9.88152     -0.50062      3.65621        -0.011651     -0.005437     -0.007318
     14.30938     -4.94599      8.41833        -0.011651      0.005437     -0.007318
     13.12512     -2.16131      5.67980        -0.001808      0.004610      0.000671
      8.69726     -3.28529      0.91767        -0.001808     -0.004610      0.000671
      7.29378     -1.83451      5.97868        -0.001058     -0.000915      0.009445
      8.66402      2.56953      4.07767        -0.003550     -0.010324     -0.002281
      5.48943     -6.03533      9.02882        -0.001975     -0.001752      0.003957
      8.49725     -4.85787      4.38219        -0.001975      0.001752      0.003957
      7.08894     -0.20437      1.72578         0.003100      0.002486     -0.006622
     11.51680     -5.24224      6.48790         0.003100     -0.002486     -0.006622
      7.76576     -1.63768      8.28083        -0.005211     -0.018168      0.006610
      3.33789     -3.80893      3.51871        -0.005211      0.018168      0.006610
      6.51034     -5.09304      6.43665         0.000500      0.000642     -0.005312
      2.08248     -0.35356      1.67452         0.000500     -0.000642     -0.005312
      6.37477      0.71561      4.37514         0.008203      0.009245      0.006167
     10.80263     -6.16221      9.13726         0.008203     -0.009245      0.006167
     10.32527     -2.94747      5.46399        -0.001122     -0.005567      0.005344
      5.89740     -2.49914      0.70186        -0.001122      0.005567      0.005344
 -----------------------------------------------------------------------------------
    total drift:                                0.001500     -0.000401     -0.003957
```

The levels, in eV, are:

```
on the mesh  k = -0.3333 0.3333 0.5000  highest filled 0.6768  lowest empty 2.8281
on the mesh  k = 0.0000 0.0000 0.5000  highest filled 0.5805  lowest empty 2.7506
```

The gap is 2.7506 − 0.6768 = 2.0738 eV.

Step 4:

```
point 1
DAV:  10    -0.581985179672E+03    0.44627E-07   -0.15034E-06  2000   0.988E-03
   1 F= -.58198518E+03 E0= -.58198518E+03  d E =-.208010E-22
  in kB      -8.45756    -7.10568   -36.66202     0.00000     0.00000    -0.78562
  largest force 764.3 meV/Å
point 2
DAV:  11    -0.582149692879E+03    0.55038E-06   -0.75793E-06  3096   0.133E-02
   1 F= -.58214969E+03 E0= -.58214969E+03  d E =-.958825E-22
  in kB       0.04756     0.11729    -9.50351     0.00000     0.00000    -0.05701
  largest force 173.6 meV/Å
point 3
DAV:  11    -0.582161395857E+03    0.12860E-06   -0.32830E-06  2376   0.872E-03
   1 F= -.58216140E+03 E0= -.58216140E+03  d E =-.380716E-18
  in kB      -0.17784    -0.40834   -11.47646    -0.00000     0.00000     0.44607
  largest force 105.5 meV/Å
point 4
DAV:  12    -0.582182620659E+03    0.12941E-06   -0.82525E-06  2920   0.128E-02
   1 F= -.58218262E+03 E0= -.58218262E+03  d E =-.377330E-48
  in kB      -2.83796    -2.29598   -15.82252    -0.00000     0.00000     0.63096
  largest force 163.0 meV/Å
point 5
DAV:  11    -0.582199004952E+03   -0.64930E-06   -0.57580E-06  2456   0.103E-02
   1 F= -.58219900E+03 E0= -.58219900E+03  d E =-.366573E-23
  in kB      -3.82009    -3.39917   -14.81297     0.00000     0.00000    -0.19271
  largest force 153.8 meV/Å
point 6
DAV:  11    -0.582213372842E+03   -0.73102E-07   -0.93474E-06  3432   0.141E-02
   1 F= -.58221337E+03 E0= -.58221337E+03  d E =-.781550E-27
  in kB      -0.78242    -0.81733   -10.00979     0.00000     0.00000    -0.37688
  largest force 46.1 meV/Å
point 7
DAV:  12    -0.582214861758E+03   -0.10587E-06   -0.20823E-06  2048   0.105E-02
   1 F= -.58221486E+03 E0= -.58221486E+03  d E =-.458250E-24
  in kB      -0.89052    -1.25578    -9.00270    -0.00000     0.00000     0.12929
  largest force 75.3 meV/Å
point 8
DAV:  11    -0.582216718907E+03   -0.16715E-06   -0.12110E-06  2000   0.665E-03
   1 F= -.58221672E+03 E0= -.58221672E+03  d E =-.105352E-22
  in kB      -0.08833    -0.04153    -9.95155     0.00000     0.00000    -0.10104
  largest force 50.8 meV/Å
point 9
DAV:  11    -0.582218536115E+03    0.21333E-07   -0.69933E-07  2000   0.599E-03
   1 F= -.58221854E+03 E0= -.58221854E+03  d E =-.208500E-23
  in kB      -0.83133    -0.85072   -10.22153     0.00000     0.00000    -0.13233
  largest force 18.1 meV/Å
point 10
DAV:  10    -0.582218626988E+03   -0.13915E-06   -0.18940E-06  2088   0.746E-03
   1 F= -.58221863E+03 E0= -.58221863E+03  d E =-.320580E-23
  in kB      -0.57719    -0.71951    -9.75487     0.00000     0.00000    -0.02669
  largest force 17.8 meV/Å
```

The last point's cell, positions and forces are:

```
  volume of cell :      756.35
      direct lattice vectors                 reciprocal lattice vectors
     7.357920874 -5.316403487  0.144300619     0.069166517 -0.094048543 -0.061827575
     7.357920874  5.316403487  0.144300619     0.067137935  0.094048543  0.041610262
     1.438133196 -5.316403487  9.695846254    -0.002028582  0.000000000  0.103437838

 POSITION                                       TOTAL-FORCE (eV/Angst)
 -----------------------------------------------------------------------------------
     10.00850      1.79897      1.52445        -0.008259      0.005019     -0.014887
      9.58190     -0.40417      7.78632         0.007717      0.000622     -0.002749
      8.53376     -6.95827      8.03082         0.008322     -0.003734      0.007862
     11.49365     -3.67454      3.25505         0.008322      0.003734      0.007862
      4.01292     -3.95292      5.81576         0.009771      0.002256      0.011454
      5.73836     -2.62644      9.18432        -0.008036     -0.001011      0.001920
      5.18387     -4.91223      2.86625         0.007717     -0.000622     -0.002749
      6.97282      3.95292      1.03999         0.009771     -0.002256      0.011454
      8.84737     -3.53373      8.36195        -0.005566     -0.004290      0.008303
      4.44934     -1.78267      3.44187        -0.005566      0.004290      0.008303
      9.51879     -0.50692      3.85200        -0.011124      0.002139      0.001720
     13.91682     -4.80948      8.77207        -0.011124     -0.002139      0.001720
     13.06600     -2.14778      5.94318         0.000163      0.002899      0.001530
      8.66797     -3.16863      1.02311         0.000163     -0.002899      0.001530
      7.04861     -1.79897      6.30022        -0.008259     -0.005019     -0.014887
      1.34033     -2.68996      4.26425        -0.008036      0.001011      0.001920
      5.29012     -6.09573      9.35199         0.003144      0.003490     -0.005091
      8.25001     -4.53707      4.57622         0.003144     -0.003490     -0.005091
      6.92936     -0.07358      1.68288        -0.001071      0.002184     -0.003439
     11.32738     -5.24282      6.60295        -0.001071     -0.002184     -0.003439
      7.70376     -1.50216      8.52737         0.003484      0.000255      0.005554
      3.30573     -3.81425      3.60729         0.003484     -0.000255      0.005554
      6.60393     -5.08656      6.90211        -0.008790      0.005025     -0.000421
      2.20590     -0.22984      1.98204        -0.008790     -0.005025     -0.000421
      6.46948      0.69676      4.41274         0.006761      0.000079      0.001553
     10.86750     -6.01316      9.33281         0.006761     -0.000079      0.001553
     10.23880     -2.81725      5.72753         0.003483      0.004360     -0.013309
      5.84077     -2.49915      0.80746         0.003483     -0.004360     -0.013309
 -----------------------------------------------------------------------------------
    total drift:                                0.007414     -0.000467     -0.009292
```

The levels, in eV, are:

```
on the mesh  k = -0.3333 0.3333 0.5000  highest filled 0.7678  lowest empty 2.8216
on the mesh  k = 0.0000 0.0000 0.5000  highest filled 0.6624  lowest empty 2.7839
```

The gap is 2.7839 − 0.7678 = 2.0161 eV.

The table follows the longest of each kind of bond that the unstrained crystal has, which are the contacts within 1.2 times an atom's nearest distance and under 1 Å longer than the sum of the covalent radii, or else under 1.1 times that sum, counting only a cation's distances to anions. Together, the steps are:

| strain (%) | stress (GPa) | energy (meV/atom) | volume (Å³/atom) | space group | gap on the mesh (eV) | longest Pb–Cl (Å) | longest Pt–Cl (Å) |
| --- | --- | --- | --- | --- | --- | --- | --- |
| 0.00 | -0.010 | 0.00 | 26.614 | Cc | 2.041 | 3.284 | 2.355 |
| 3.00 | 0.654 | 1.67 | 26.864 | Cc | 2.079 | 3.240 | 2.359 |
| 6.09 | 1.190 | 6.39 | 27.104 | Cc | 2.116 | 3.385 | 2.362 |
| 9.28 | 1.218 | 12.71 | 27.154 | Cc | 2.074 | 3.965 | 2.358 |
| 12.56 | 0.897 | 16.92 | 27.013 | Cc | 2.016 | 4.282 | 2.358 |

In the relaxed steps the other five stresses stay within 0.013 GPa of the unstrained cell's. The first step's rise in stress over its strain is 22.1 GPa, where the elastic tensor, calculated separately, gives 23.6 for a very small one. The work of a step is the mean of stress times volume at its two ends, times its logarithmic strain, summed over the components. Up to step 3 that comes to 12.4 meV per atom, against a rise in energy of 12.7.

The highest stress is 1.22 GPa, at step 3, so the peak lies at a strain between 6.1 and 12.6%. If the curve bends downwards, no step rises by more than the one before it, so the peak is at most 2 × 1.190 − 0.654 = 1.72 GPa. The strength is then 1.22 to 1.72 GPa. At step 4 the bond that has stretched most in proportion, which need not be the longest, is Pb–Cl, from 3.13 Å at rest to 4.28. By the last relaxed step a new bond has formed, Pb–Cl, from 4.41 Å at rest to 3.33, so the structure is rearranging and not only stretching. A contact that was no bond at rest counts as a new one once it comes from beyond 1.25 to within 1.15 times its atom's nearest distance at rest, or from beyond 1.5 to within 1.2, if it is then under 1 Å longer than the sum of the covalent radii.

### The pull along [0 1 0]

In Cartesian axes the pull is along (0.00, 1.00, 0.00). Each step adds a strain of 3% to the last cell. At step 4 the stress fell when the relaxation started from the guess, so that run is set aside, and from that step on the listings are of runs without one.

Step 1:

```
point 1
DAV:  10    -0.582642897164E+03   -0.37969E-06   -0.12915E-06  2000   0.910E-03
   1 F= -.58264290E+03 E0= -.58264290E+03  d E =-.135637E-43
  in kB      -0.33574    -7.23672    -0.45351    -0.00000     0.00000     0.06413
  largest force 14.0 meV/Å
point 2
DAV:  10    -0.582643360768E+03   -0.27144E-06   -0.10142E-06  1928   0.783E-03
   1 F= -.58264336E+03 E0= -.58264336E+03  d E =-.558677E-38
  in kB      -0.68887    -7.49859    -0.68228    -0.00000     0.00000     0.00037
  largest force 2.5 meV/Å
```

The last point's cell, positions and forces are:

```
  volume of cell :      752.84
      direct lattice vectors                 reciprocal lattice vectors
     7.625608902 -5.808077100 -0.014545344     0.065437213 -0.086087011 -0.068847164
     7.625608902  5.808077100 -0.014545344     0.065661646  0.086087011  0.048814986
     1.298272736 -5.808077100  8.496433440     0.000224433  0.000000000  0.117662150

 POSITION                                       TOTAL-FORCE (eV/Angst)
 -----------------------------------------------------------------------------------
     10.58974      1.98021      0.77358        -0.000110     -0.002157      0.000128
     10.03541     -1.10440      6.95406        -0.001024     -0.000955      0.000932
      8.68590     -7.28391      6.74774         0.000324     -0.001762      0.000510
     11.84957     -4.33225      2.49225         0.000324      0.001762      0.000510
      3.74380     -4.19127      5.37349         0.001806      0.000505     -0.000569
      5.66549     -2.51138      7.75488        -0.000056      0.001361      0.000856
      5.57346     -4.70367      2.71312        -0.001024      0.000955      0.000932
      6.90747      4.19127      1.11800         0.001806     -0.000505     -0.000569
      8.55993     -3.97320      7.33291        -0.001643      0.001343     -0.000089
      4.09798     -1.83488      3.09196        -0.001643     -0.001343     -0.000089
     10.35935     -0.48413      2.98812         0.001342      0.000488     -0.000734
     14.82129     -5.32395      7.22906         0.001342     -0.000488     -0.000734
     13.29964     -2.26024      4.90790         0.000020     -0.000014     -0.002515
      8.83770     -3.54784      0.66696         0.000020      0.000014     -0.002515
      7.42608     -1.98021      5.02907        -0.000110      0.002157      0.000128
      8.82916      2.51138      3.49939        -0.000056     -0.001361      0.000856
      5.54242     -6.31389      8.09152         0.000518      0.000446      0.000276
      8.70608     -5.30226      3.83604         0.000518     -0.000446      0.000276
      7.22975     -0.48791      1.68121        -0.000583     -0.000769      0.000660
     11.69169     -5.32017      5.92215        -0.000583      0.000769      0.000660
      7.83957     -1.76219      7.33458        -0.000308     -0.000034     -0.000746
      3.37762     -4.04589      3.09363        -0.000308      0.000034     -0.000746
      6.48498     -5.40336      5.61670        -0.000311     -0.000696      0.000442
      2.02304     -0.40472      1.37576        -0.000311      0.000696      0.000442
      6.42608      0.84850      4.21038        -0.001327      0.000542      0.001120
     10.88802     -6.65657      8.45132        -0.001327     -0.000542      0.001120
     10.48777     -3.22329      4.64676         0.001351     -0.002016     -0.000271
      6.02583     -2.58479      0.40581         0.001351      0.002016     -0.000271
 -----------------------------------------------------------------------------------
    total drift:                               -0.001224     -0.000761      0.000406
```

The levels, in eV, are:

```
on the mesh  k = 0.0000 0.0000 0.0000  highest filled 0.8029  lowest empty 2.8901
on the mesh  k = 0.0000 0.0000 0.5000  highest filled 0.6634  lowest empty 2.8539
```

The gap is 2.8539 − 0.8029 = 2.0510 eV.

Step 2:

```
point 1
DAV:  10    -0.582516134522E+03   -0.25333E-06   -0.16186E-06  2000   0.113E-02
   1 F= -.58251613E+03 E0= -.58251613E+03  d E =-.843597E-32
  in kB      -0.29818   -11.44440    -0.46452    -0.00000     0.00000     0.04227
  largest force 19.6 meV/Å
point 2
DAV:   8    -0.582516535969E+03    0.12927E-05   -0.16066E-06  2080   0.878E-03
   1 F= -.58251654E+03 E0= -.58251654E+03  d E =-.311414E-30
  in kB      -0.61987   -11.67500    -0.62541    -0.00000     0.00000     0.00774
  largest force 3.4 meV/Å
```

The last point's cell, positions and forces are:

```
  volume of cell :      761.39
      direct lattice vectors                 reciprocal lattice vectors
     7.554120536 -5.982319400 -0.043636002     0.065789298 -0.083579623 -0.069202375
     7.554120536  5.982319400 -0.043636002     0.066475001  0.083579623  0.049504393
     1.253516837 -5.982319400  8.416878613     0.000685704  0.000000000  0.118706768

 POSITION                                       TOTAL-FORCE (eV/Angst)
 -----------------------------------------------------------------------------------
     10.43805      2.01804      0.70803         0.000234     -0.002149      0.001629
      9.93053     -1.20336      6.81718        -0.002076     -0.001701      0.000780
      8.59965     -7.46358      6.64467        -0.000162     -0.000137      0.001298
     11.74995     -4.50106      2.41441        -0.000162      0.000137      0.001298
      3.73373     -4.28011      5.32896         0.000784      0.000099     -0.001717
      5.55296     -2.53401      7.70350         0.001003      0.001911     -0.000720
      5.52671     -4.77896      2.63056        -0.002076      0.001701      0.000780
      6.88403      4.28011      1.09871         0.000784     -0.000099     -0.001717
      8.39377     -4.06324      7.19778        -0.002125      0.000996     -0.000022
      3.98995     -1.91908      3.01116        -0.002125     -0.000996     -0.000022
     10.28285     -0.43248      2.96730         0.001465      0.002008     -0.001130
     14.68666     -5.54984      7.15392         0.001465     -0.002008     -0.001130
     13.16229     -2.40752      4.84813         0.000404     -0.000030     -0.001217
      8.75847     -3.57480      0.66151         0.000404      0.000030     -0.001217
      7.28775     -2.01804      4.93829         0.000234      0.002149      0.001629
      8.70326      2.53401      3.47324         0.001003     -0.001911     -0.000720
      5.48114     -6.49221      7.99433         0.000708      0.000567      0.000374
      8.63145     -5.47243      3.76407         0.000708     -0.000567      0.000374
      7.13820     -0.55229      1.66068         0.000235     -0.000341      0.000108
     11.54202     -5.43003      5.84730         0.000235      0.000341      0.000108
      7.72876     -1.82984      7.23808        -0.000558     -0.000328     -0.000944
      3.32494     -4.15247      3.05146        -0.000558      0.000328     -0.000944
      6.39389     -5.68039      5.49130         0.000398     -0.000790      0.001209
      1.99007     -0.30193      1.30468         0.000398      0.000790      0.001209
      6.37797      0.82423      4.18279        -0.001429     -0.000126     -0.000089
      9.52827     -0.82423     -0.04747        -0.001429      0.000126     -0.000089
     10.37224     -3.34030      4.53745         0.001117     -0.003221      0.000442
      5.96843     -2.64202      0.35083         0.001117      0.003221      0.000442
 -----------------------------------------------------------------------------------
    total drift:                               -0.000139     -0.000578      0.001135
```

The levels, in eV, are:

```
on the mesh  k = 0.0000 0.3333 0.0000  highest filled 0.7289  lowest empty 2.8650
on the mesh  k = 0.0000 0.0000 0.5000  highest filled 0.5759  lowest empty 2.7939
```

The gap is 2.7939 − 0.7289 = 2.0650 eV.

Step 3:

```
point 1
DAV:  10    -0.582352237856E+03   -0.99815E-07   -0.17818E-06  2000   0.121E-02
   1 F= -.58235224E+03 E0= -.58235224E+03  d E =-.285773E-29
  in kB      -0.65640   -12.08173    -0.50164    -0.00000     0.00000     0.05222
  largest force 30.1 meV/Å
point 2
DAV:  11    -0.582354082811E+03    0.12258E-06   -0.86933E-07  1976   0.501E-03
   1 F= -.58235408E+03 E0= -.58235408E+03  d E =-.550108E-26
  in kB      -0.64815   -11.72214    -0.67453    -0.00000     0.00000     0.01035
  largest force 8.5 meV/Å
```

The last point's cell, positions and forces are:

```
  volume of cell :      768.05
      direct lattice vectors                 reciprocal lattice vectors
     7.447158178 -6.161789000 -0.115678034     0.066067697 -0.081145265 -0.069014045
     7.447158178  6.161789000 -0.115678034     0.067923794  0.081145265  0.050478334
     1.155206527 -6.161789000  8.350790549     0.001856096  0.000000000  0.119492379

 POSITION                                       TOTAL-FORCE (eV/Angst)
 -----------------------------------------------------------------------------------
     10.19993      2.04739      0.57798        -0.000495     -0.001636      0.002985
      9.76468     -1.35579      6.61060        -0.008287      0.000546      0.001925
      8.42149     -7.65803      6.53248        -0.000130     -0.000837      0.000060
     11.56746     -4.66554      2.29925        -0.000130      0.000837      0.000060
      3.75465     -4.29975      5.24700        -0.000444     -0.000799      0.000274
      5.38368     -2.55307      7.65919         0.007774     -0.000373     -0.002529
      5.46350     -4.80600      2.49305        -0.008287     -0.000546      0.001925
      6.90063      4.29975      1.01376        -0.000444      0.000799      0.000274
      8.13479     -4.18784      6.96482        -0.000438      0.007136      0.001112
      3.83361     -1.97395      2.84726        -0.000438     -0.007136      0.001112
     10.20062     -0.35971      2.91879        -0.000593      0.004590      0.002076
     14.50181     -5.80208      7.03635        -0.000593     -0.004590      0.002076
     12.89211     -2.62956      4.84635        -0.000727     -0.000620      0.000402
      8.59093     -3.53223      0.72879        -0.000727      0.000620      0.000402
      7.05395     -2.04739      4.81122        -0.000495      0.001636      0.002985
      8.52966      2.55307      3.42596         0.007774      0.000373     -0.002529
      5.34896     -6.54763      7.86177         0.001754      0.000163      0.000899
      8.49493     -5.77595      3.62853         0.001754     -0.000163      0.000899
      7.01174     -0.52916      1.60354         0.000520     -0.000245     -0.000186
     11.31292     -5.63263      5.72110         0.000520      0.000245     -0.000186
      7.55803     -1.92514      7.09935         0.001548     -0.001240     -0.002838
      3.25685     -4.23665      2.98179         0.001548      0.001240     -0.002838
      6.19964     -6.03930      5.27572         0.000196     -0.002302     -0.002966
      1.89846     -0.12249      1.15817         0.000196      0.002302     -0.002966
      6.28115      0.79207      4.15565        -0.002433      0.000691      0.000308
      9.42713     -0.79207     -0.07759        -0.002433     -0.000691      0.000308
     10.11878     -3.56471      4.40831         0.001756     -0.003153     -0.001522
      5.81760     -2.59708      0.29076         0.001756      0.003153     -0.001522
 -----------------------------------------------------------------------------------
    total drift:                                0.000523     -0.000880      0.001016
```

The levels, in eV, are:

```
on the mesh  k = 0.0000 0.3333 0.0000  highest filled 0.6565  lowest empty 2.8061
on the mesh  k = 0.0000 0.0000 0.5000  highest filled 0.5181  lowest empty 2.7623
```

The gap is 2.7623 − 0.6565 = 2.1058 eV.

Step 4:

```
point 1
DAV:   8    -0.582016554659E+03    0.40765E-06   -0.70725E-06  3208   0.168E-02
   1 F= -.58201655E+03 E0= -.58201655E+03  d E =-.309575E-31
  in kB      -9.15261   -35.37386    -6.89374    -0.00000     0.00000     0.13284
  largest force 712.4 meV/Å
point 2
DAV:  11    -0.582190344240E+03    0.13105E-05   -0.45474E-06  2600   0.161E-02
   1 F= -.58219034E+03 E0= -.58219034E+03  d E =-.161651E-27
  in kB      -0.75009    -8.94965    -0.52580    -0.00000     0.00000    -0.17176
  largest force 232.1 meV/Å
point 3
DAV:  11    -0.582218145625E+03   -0.49888E-07   -0.15658E-06  2152   0.827E-03
   1 F= -.58221815E+03 E0= -.58221815E+03  d E =-.106900E-26
  in kB      -1.29288   -11.21780    -1.00518     0.00000     0.00000    -0.14774
  largest force 52.7 meV/Å
point 4
DAV:  12    -0.582230724726E+03   -0.12345E-05   -0.28998E-06  2352   0.958E-03
   1 F= -.58223072E+03 E0= -.58223072E+03  d E =-.612884E-27
  in kB      -1.57704   -10.39754    -1.25376     0.00000     0.00000     0.09937
  largest force 100.7 meV/Å
point 5
DAV:  10    -0.582235203692E+03   -0.12765E-06   -0.30787E-06  2360   0.113E-02
   1 F= -.58223520E+03 E0= -.58223520E+03  d E =-.248607E-25
  in kB      -0.42989    -8.62909    -0.31471    -0.00000     0.00000     0.02814
  largest force 53.0 meV/Å
point 6
DAV:  10    -0.582236237454E+03   -0.31104E-06   -0.39777E-06  2336   0.833E-03
   1 F= -.58223624E+03 E0= -.58223624E+03  d E =-.135406E-24
  in kB      -0.64751    -7.34957    -0.67189     0.00000     0.00000    -0.03285
  largest force 12.2 meV/Å
point 7
DAV:   7    -0.582236315291E+03   -0.93335E-06   -0.11961E-05  2840   0.169E-02
   1 F= -.58223632E+03 E0= -.58223632E+03  d E =-.224128E-24
  in kB      -0.70565    -7.22155    -0.77597     0.00000     0.00000    -0.06512
  largest force 11.3 meV/Å
point 8
DAV:   7    -0.582236508013E+03   -0.32736E-06   -0.81534E-06  3216   0.147E-02
   1 F= -.58223651E+03 E0= -.58223651E+03  d E =-.910367E-25
  in kB      -0.62122    -7.56266    -0.63064    -0.00000     0.00000     0.01018
  largest force 7.0 meV/Å
```

The last point's cell, positions and forces are:

```
  volume of cell :      764.62
      direct lattice vectors                 reciprocal lattice vectors
     7.309502057 -6.346642700 -0.240118405     0.066140517 -0.078781810 -0.068906637
     7.309502057  6.346642700 -0.240118405     0.070126675  0.078781810  0.052436940
     0.992102651 -6.346642700  8.208471797     0.003986157  0.000000000  0.121343576

 POSITION                                       TOTAL-FORCE (eV/Angst)
 -----------------------------------------------------------------------------------
      9.91179      2.05467      0.37234        -0.001317     -0.003103     -0.001497
      9.54568     -1.59959      6.28170         0.000538      0.001038     -0.000874
      8.11834     -7.82019      6.29370         0.000613     -0.000087      0.000248
     11.27704     -4.87310      2.06941         0.000613      0.000087      0.000248
      3.81558     -4.24087      5.11195         0.000758      0.000476      0.000988
      5.17782     -2.57204      7.56448        -0.002404     -0.000734      0.001427
      5.39487     -4.74705      2.29752         0.000538     -0.001038     -0.000874
      6.97428      4.24087      0.88765         0.000758     -0.000476      0.000988
      7.77295     -4.34759      6.60614        -0.001366      0.001222      0.001055
      3.62215     -1.99906      2.62197        -0.001366     -0.001222      0.001055
     10.16808     -0.25134      2.83473        -0.000490     -0.001627      0.000458
     14.31889     -6.09530      6.81891        -0.000490      0.001627      0.000458
     12.50381     -2.88626      4.75455        -0.000877      0.004084      0.000017
      8.35301     -3.46038      0.77037        -0.000877     -0.004084      0.000017
      6.75309     -2.05467      4.59664        -0.001317      0.003103     -0.001497
      8.33652      2.57204      3.34018        -0.002404      0.000734      0.001427
      5.08284     -6.55174      7.56374        -0.001112      0.000223     -0.000675
      8.24154     -6.14154      3.33945        -0.001112     -0.000223     -0.000675
      6.86536     -0.42878      1.47973         0.001068     -0.000326     -0.000551
     11.01616     -5.91786      5.46391         0.001068      0.000326     -0.000551
      7.34238     -2.06052      6.86475         0.002248     -0.006147     -0.002550
      3.19158     -4.28612      2.88057         0.002248      0.006147     -0.002550
      5.82077     -6.44404      4.89331         0.000437      0.000175      0.003090
      1.66996      0.09740      0.90914         0.000437     -0.000175      0.003090
      6.11927      0.77894      4.03590        -0.000458     -0.000273      0.001849
      9.27797     -0.77894     -0.18839        -0.000458      0.000273      0.001849
      9.72407     -3.88043      4.16497         0.002363      0.004366     -0.002984
      5.57327     -2.46621      0.18079         0.002363     -0.004366     -0.002984
 -----------------------------------------------------------------------------------
    total drift:                                0.011062      0.001965      0.000037
```

The levels, in eV, are:

```
on the mesh  k = 0.3333 0.3333 0.5000  highest filled 0.6689  lowest empty 2.8207
```

The gap is 2.8207 − 0.6689 = 2.1518 eV.

The table follows the longest of each kind of bond that the unstrained crystal has, which are the contacts within 1.2 times an atom's nearest distance and under 1 Å longer than the sum of the covalent radii, or else under 1.1 times that sum, counting only a cation's distances to anions. Together, the steps are:

| strain (%) | stress (GPa) | energy (meV/atom) | volume (Å³/atom) | space group | gap on the mesh (eV) | longest Pb–Cl (Å) | longest Pt–Cl (Å) |
| --- | --- | --- | --- | --- | --- | --- | --- |
| 0.00 | -0.012 | 0.00 | 26.614 | Cc | 2.041 | 3.284 | 2.355 |
| 3.00 | 0.671 | 1.75 | 26.887 | Cc | 2.051 | 3.326 | 2.352 |
| 6.09 | 1.090 | 6.28 | 27.193 | Cc | 2.065 | 3.380 | 2.349 |
| 9.27 | 1.095 | 12.08 | 27.430 | Cc | 2.106 | 3.535 | 2.346 |
| 12.55 | 0.679 | 16.28 | 27.308 | Cc | 2.152 | 3.891 | 2.344 |

In the relaxed steps the other five stresses stay within 0.005 GPa of the unstrained cell's. The first step's rise in stress over its strain is 22.8 GPa, where the elastic tensor, calculated separately, gives 26.6 for a very small one. The work of a step is the mean of stress times volume at its two ends, times its logarithmic strain, summed over the components. Up to step 3 that comes to 11.7 meV per atom, against a rise in energy of 12.1.

The highest stress is 1.10 GPa, at step 3, so the peak lies at a strain between 6.1 and 12.6%. If the curve bends downwards, no step rises by more than the one before it, so the peak is at most 2 × 1.090 − 0.671 = 1.51 GPa. The strength is then 1.10 to 1.51 GPa. At step 4 the bond that has stretched most in proportion, which need not be the longest, is Pb–Cl, from 3.13 Å at rest to 3.89.

### The pull along [1 0 0]

In Cartesian axes the pull is along (1.00, 0.00, 0.00). Each step adds a strain of 3% to the last cell. At step 3 the stress fell when the relaxation started from the guess, so that run is set aside, and from that step on the listings are of runs without one.

Step 1:

```
point 1
DAV:  12    -0.582635171300E+03    0.71166E-06   -0.82461E-07  2000   0.567E-03
   1 F= -.58263517E+03 E0= -.58263517E+03  d E =-.138296E-54
  in kB      -8.46378    -0.37149    -0.26064     0.00000     0.00000    -0.06121
  largest force 11.7 meV/Å
point 2
DAV:  10    -0.582636076976E+03   -0.30228E-06   -0.33565E-06  2296   0.101E-02
   1 F= -.58263608E+03 E0= -.58263608E+03  d E =-.133614E-53
  in kB      -8.62512    -0.69985    -0.66217     0.00000     0.00000     0.01490
  largest force 2.3 meV/Å
```

The last point's cell, positions and forces are:

```
  volume of cell :      752.03
      direct lattice vectors                 reciprocal lattice vectors
     7.921269768 -5.588974236 -0.017226129     0.062971403 -0.089461855 -0.068879456
     7.921269768  5.588974236 -0.017226129     0.063227449  0.089461855  0.048860506
     1.346828218 -5.588974236  8.490364197     0.000256045  0.000000000  0.117739961

 POSITION                                       TOTAL-FORCE (eV/Angst)
 -----------------------------------------------------------------------------------
     11.07874      1.87421      0.75557         0.000256     -0.000250     -0.000398
     10.37389     -0.97748      6.96384        -0.001053      0.000206      0.001047
      8.95252     -7.04663      6.75860        -0.000535      0.000163     -0.000320
     12.23974     -4.13132      2.50481        -0.000535     -0.000163     -0.000320
      3.90853     -4.08337      5.36225        -0.001056     -0.001202     -0.000480
      5.99532     -2.40839      7.70539         0.001983      0.000228     -0.000796
      5.73984     -4.61149      2.72728        -0.001053     -0.000206      0.001047
      7.19575      4.08337      1.10845        -0.001056      0.001202     -0.000480
      8.93388     -3.84172      7.33967         0.000454      0.001797     -0.000135
      4.29983     -1.74725      3.10310         0.000454     -0.001797     -0.000135
     10.77502     -0.58094      2.91503        -0.000065      0.000760      0.000206
     15.40907     -5.00804      7.15160        -0.000065     -0.000760      0.000206
     13.75248     -2.09077      4.89931        -0.000233      0.000477      0.000903
      9.11843     -3.49821      0.66274        -0.000233     -0.000477      0.000903
      7.79152     -1.87421      5.00936         0.000256      0.000250     -0.000398
      9.28254      2.40839      3.45159         0.001983     -0.000228     -0.000796
      5.71816     -6.06978      8.09074         0.000637     -0.000126      0.000484
      9.00538     -5.10816      3.83695         0.000637      0.000126      0.000484
      7.55947     -0.39401      1.67381         0.000964      0.000249     -0.001514
     12.19352     -5.19496      5.91038         0.000964     -0.000249     -0.001514
      8.17873     -1.64871      7.31804         0.000941     -0.000148      0.000552
      3.54468     -3.94026      3.08148         0.000941      0.000148      0.000552
      6.72361     -5.07707      5.65796        -0.000222     -0.000883     -0.000381
      2.08956     -0.51190      1.42139        -0.000222      0.000883     -0.000381
      6.58108      0.89713      4.19236        -0.002174     -0.000180      0.000736
     11.21512     -6.48610      8.42892        -0.002174      0.000180      0.000736
     10.85960     -3.13604      4.69154         0.000103     -0.000163      0.000096
      6.22555     -2.45294      0.45497         0.000103      0.000163      0.000096
 -----------------------------------------------------------------------------------
    total drift:                                0.000810      0.000355     -0.000248
```

The levels, in eV, are:

```
on the mesh  k = 0.3333 0.3333 0.5000  highest filled 0.7649  lowest empty 2.8809
on the mesh  k = 0.0000 0.0000 0.5000  highest filled 0.6787  lowest empty 2.8296
```

The gap is 2.8296 − 0.7649 = 2.0647 eV.

Step 2:

```
point 1
DAV:  10    -0.582496691862E+03   -0.11185E-06   -0.23230E-06  2000   0.135E-02
   1 F= -.58249669E+03 E0= -.58249669E+03  d E =-.604455E-54
  in kB      -9.38226    -0.31560    -0.33691     0.00000     0.00000    -0.06065
  largest force 29.5 meV/Å
point 2
DAV:  10    -0.582498817924E+03   -0.11072E-05   -0.41491E-06  2704   0.826E-03
   1 F= -.58249882E+03 E0= -.58249882E+03  d E =-.724781E-50
  in kB     -10.49709    -0.64467    -0.67481    -0.00000    -0.00000     0.07289
  largest force 8.6 meV/Å
```

The last point's cell, positions and forces are:

```
  volume of cell :      761.41
      direct lattice vectors                 reciprocal lattice vectors
     8.159047502 -5.530873072 -0.116958711     0.060298449 -0.090401641 -0.068589048
     8.159047502  5.530873072 -0.116958711     0.061997617  0.090401641  0.049944982
     1.283326089 -5.530873072  8.417999582     0.001699167 -0.000000000  0.118534030

 POSITION                                       TOTAL-FORCE (eV/Angst)
 -----------------------------------------------------------------------------------
     11.47714      1.82834      0.55549         0.001773     -0.000508      0.004862
     10.58780     -0.87379      6.78066        -0.003332     -0.000378      0.001855
      9.02099     -7.01692      6.60462        -0.001116     -0.000949      0.000422
     12.45885     -4.04483      2.33714        -0.001116      0.000949      0.000422
      4.04413     -4.05747      5.26651         0.000097      0.001617     -0.001421
      6.24997     -2.43132      7.48799         0.000035      0.001334      0.005888
      5.86661     -4.65709      2.63014        -0.003332      0.000378      0.001855
      7.48200      4.05747      0.99903         0.000097     -0.001617     -0.001421
      9.22577     -3.78900      7.14026        -0.003229      0.003951     -0.000732
      4.50458     -1.74188      2.98974        -0.003229     -0.003951     -0.000732
     11.06400     -0.58012      2.73717         0.003571     -0.000064     -0.007794
     15.78518     -4.95075      6.88769         0.003571      0.000064     -0.007794
     14.01784     -2.07993      4.77159         0.001026     -0.000022     -0.001874
      9.29666     -3.45095      0.62107         0.001026      0.000022     -0.001874
      8.03928     -1.82834      4.82297         0.001773      0.000508      0.004862
      9.68783      2.43132      3.22051         0.000035     -0.001334      0.005888
      5.78650     -5.98309      7.98709         0.000887     -0.000312     -0.000173
      9.22436     -5.07865      3.71961         0.000887      0.000312     -0.000173
      7.74154     -0.34671      1.56790        -0.001055      0.002020      0.000689
     12.46273     -5.18416      5.71842        -0.001055     -0.002020      0.000689
      8.40970     -1.61550      7.13212         0.003587     -0.002956     -0.000843
      3.68851     -3.91537      2.98160         0.003587      0.002956     -0.000843
      6.85983     -4.99117      5.59570        -0.000793     -0.001234      0.000888
      2.13865     -0.53970      1.44518        -0.000793      0.001234      0.000888
      6.51332      0.88935      4.14840        -0.003800      0.000299     -0.000300
      9.95118     -0.88935     -0.11908        -0.003800     -0.000299     -0.000300
     11.06366     -3.10444      4.55887         0.002349     -0.003843     -0.001467
      6.34248     -2.42643      0.40834         0.002349      0.003843     -0.001467
 -----------------------------------------------------------------------------------
    total drift:                               -0.003894     -0.000599     -0.002058
```

The levels, in eV, are:

```
on the mesh  k = 0.3333 0.3333 0.5000  highest filled 0.6530  lowest empty 2.7574
on the mesh  k = 0.0000 0.0000 0.5000  highest filled 0.5857  lowest empty 2.7117
```

The gap is 2.7117 − 0.6530 = 2.0587 eV.

Step 3:

```
point 1
DAV:   8    -0.582175329066E+03    0.80840E-06   -0.12181E-05  3960   0.163E-02
   1 F= -.58217533E+03 E0= -.58217533E+03  d E =-.347491E-54
  in kB     -35.12893    -9.35881    -7.87119     0.00000     0.00000     1.32940
  largest force 695.3 meV/Å
point 2
DAV:  11    -0.582347536455E+03   -0.48667E-06   -0.36551E-06  2440   0.118E-02
   1 F= -.58234754E+03 E0= -.58234754E+03  d E =-.166687E-39
  in kB     -11.04200    -0.36642    -0.40272     0.00000     0.00000    -1.24448
  largest force 143.5 meV/Å
point 3
DAV:  12    -0.582373179171E+03   -0.76600E-06   -0.19616E-06  2192   0.975E-03
   1 F= -.58237318E+03 E0= -.58237318E+03  d E =-.169308E-27
  in kB      -7.80100     0.30506     0.27314     0.00000    -0.00000    -0.20888
  largest force 87.7 meV/Å
point 4
DAV:  11    -0.582377252198E+03   -0.73420E-06   -0.83970E-06  3048   0.163E-02
   1 F= -.58237725E+03 E0= -.58237725E+03  d E =-.125060E-25
  in kB      -9.35422    -0.93311    -0.49835     0.00000     0.00000     0.18514
  largest force 57.4 meV/Å
point 5
DAV:  10    -0.582380489325E+03    0.36259E-06   -0.38866E-06  2424   0.115E-02
   1 F= -.58238049E+03 E0= -.58238049E+03  d E =-.224664E-25
  in kB      -9.02465    -0.78270    -0.80094     0.00000     0.00000     0.12899
  largest force 15.2 meV/Å
point 6
DAV:   9    -0.582380814921E+03    0.94648E-06   -0.99634E-06  3864   0.106E-02
   1 F= -.58238081E+03 E0= -.58238081E+03  d E =-.124611E-25
  in kB      -8.15387    -0.52563    -0.56323     0.00000     0.00000    -0.01512
  largest force 19.7 meV/Å
point 7
DAV:   9    -0.582381052205E+03   -0.36016E-08   -0.16676E-06  2000   0.111E-02
   1 F= -.58238105E+03 E0= -.58238105E+03  d E =-.511479E-25
  in kB      -8.56388    -0.60852    -0.57912     0.00000     0.00000     0.10052
  largest force 7.5 meV/Å
```

The last point's cell, positions and forces are:

```
  volume of cell :      774.25
      direct lattice vectors                 reciprocal lattice vectors
     8.405814558 -5.475962368 -0.261526019     0.057374037 -0.091308151 -0.067773297
     8.405814558  5.475962368 -0.261526019     0.061073371  0.091308151  0.051128499
     1.176711258 -5.475962368  8.373691475     0.003699334  0.000000000  0.118901796

 POSITION                                       TOTAL-FORCE (eV/Angst)
 -----------------------------------------------------------------------------------
     11.88650      1.79485      0.29989         0.003084      0.000766     -0.000537
     10.77677     -0.75466      6.55981        -0.000113      0.000199     -0.000726
      9.03655     -6.99004      6.43582         0.001997     -0.004049     -0.001148
     12.65111     -3.96188      2.11821         0.001997      0.004049     -0.001148
      4.18567     -4.05514      5.15536        -0.006183      0.001387      0.000803
      6.50337     -2.46579      7.27768         0.004293     -0.000925     -0.000619
      5.98551     -4.72130      2.50372        -0.000113     -0.000199     -0.000726
      7.80022      4.05514      0.83775        -0.006183     -0.001387      0.000803
      9.50688     -3.73073      6.91670        -0.000239     -0.002372      0.004242
      4.71562     -1.74523      2.86061        -0.000239      0.002372      0.004242
     11.36062     -0.57336      2.49747         0.001068      0.004305      0.000123
     16.15189     -4.90261      6.55355         0.001068     -0.004305      0.000123
     14.26318     -2.13962      4.60385        -0.000866     -0.000253     -0.000714
      9.47192     -3.33634      0.54777        -0.000866      0.000253     -0.000714
      8.27195     -1.79485      4.61750         0.003084     -0.000766     -0.000537
     10.11792      2.46579      2.96008         0.004293      0.000925     -0.000619
      5.83291     -5.89710      7.86921        -0.002126      0.001459      0.000853
      9.44746     -5.05482      3.55160        -0.002126     -0.001459      0.000853
      7.84818     -0.25911      1.45602         0.003656     -0.001666     -0.003609
     12.63944     -5.21685      5.51211         0.003656      0.001666     -0.003609
      8.62764     -1.57913      6.92470        -0.002311      0.000496     -0.000189
      3.83638     -3.89684      2.86862        -0.002311     -0.000496     -0.000189
      6.98303     -4.98199      5.49861        -0.000259      0.000633     -0.002076
      2.19177     -0.49398      1.44253        -0.000259     -0.000633     -0.002076
      6.39889      0.77473      4.10265        -0.006079      0.000272      0.004302
     10.01344     -0.77473     -0.21496        -0.006079     -0.000272      0.004302
     11.26663     -3.07187      4.38441         0.004079      0.000421     -0.000704
      6.47536     -2.40409      0.32833         0.004079     -0.000421     -0.000704
 -----------------------------------------------------------------------------------
    total drift:                                0.009617      0.000590      0.000211
```

The levels, in eV, are:

```
on the mesh  k = 0.0000 0.3333 0.0000  highest filled 0.5139  lowest empty 2.6671
on the mesh  k = 0.0000 0.0000 0.5000  highest filled 0.4426  lowest empty 2.5493
```

The gap is 2.5493 − 0.5139 = 2.0354 eV.

The table follows the longest of each kind of bond that the unstrained crystal has, which are the contacts within 1.2 times an atom's nearest distance and under 1 Å longer than the sum of the covalent radii, or else under 1.1 times that sum, counting only a cation's distances to anions. Together, the steps are:

| strain (%) | stress (GPa) | energy (meV/atom) | volume (Å³/atom) | space group | gap on the mesh (eV) | longest Pb–Cl (Å) | longest Pt–Cl (Å) |
| --- | --- | --- | --- | --- | --- | --- | --- |
| 0.00 | -0.011 | 0.00 | 26.614 | Cc | 2.041 | 3.284 | 2.355 |
| 3.00 | 0.784 | 2.01 | 26.858 | Cc | 2.065 | 3.333 | 2.352 |
| 6.09 | 0.972 | 6.91 | 27.193 | Cc | 2.059 | 3.649 | 2.348 |
| 9.30 | 0.780 | 11.12 | 27.652 | Cc | 2.035 | 4.242 | 2.344 |

In the relaxed steps the other five stresses stay within 0.009 GPa of the unstrained cell's. The first step's rise in stress over its strain is 26.5 GPa, where the elastic tensor, calculated separately, gives 29.0 for a very small one. The work of a step is the mean of stress times volume at its two ends, times its logarithmic strain, summed over the components. Up to step 2 that comes to 6.4 meV per atom, against a rise in energy of 6.9.

The highest stress is 0.97 GPa, at step 2, so the peak lies at a strain between 3.0 and 9.3%. If the curve bends downwards, no step rises by more than the one before it, so the peak is at most 2 × 0.784 − (-0.011) = 1.58 GPa. The strength is then 0.97 to 1.58 GPa. At step 3 the bond that has stretched most in proportion, which need not be the longest, is Pb–Cl, from 3.04 Å at rest to 4.24. By the last relaxed step a new bond has formed, Pb–Cl, from 3.52 Å at rest to 3.12, so the structure is rearranging and not only stretching. A contact that was no bond at rest counts as a new one once it comes from beyond 1.25 to within 1.15 times its atom's nearest distance at rest, or from beyond 1.5 to within 1.2, if it is then under 1 Å longer than the sum of the covalent radii.

### The shear on (0 0 1) along [1 1 0]

In Cartesian axes the plane's normal is (0.00, 0.00, 1.00), and the side that it faces slides along (0.81, 0.59, 0.00). Each step adds a strain of 4% to the last cell.

Step 1:

```
point 1
DAV:  11    -0.582652679711E+03    0.94207E-06   -0.53224E-06  2728   0.801E-03
   1 F= -.58265268E+03 E0= -.58265268E+03  d E =-.294944E-63
  in kB      -0.76025    -0.59988    -0.76680     0.09344    -2.30074    -3.06330
  largest force 18.5 meV/Å
point 2
DAV:  10    -0.582653360625E+03   -0.16287E-06   -0.28575E-06  2336   0.858E-03
   1 F= -.58265336E+03 E0= -.58265336E+03  d E =-.124915E-50
  in kB      -0.69527    -0.73936    -0.67469    -0.02466    -2.39929    -3.21665
  largest force 5.4 meV/Å
```

The last point's cell, positions and forces are:

```
  volume of cell :      745.05
      direct lattice vectors                 reciprocal lattice vectors
     7.656358655 -5.597154843 -0.007316564     0.065476230 -0.089008176 -0.068058570
     7.712658777  5.674020905 -0.000564606     0.064646494  0.088372680  0.043895903
     1.570126716 -5.419376039  8.598105391     0.000059962 -0.000069938  0.116249660

 POSITION                                       TOTAL-FORCE (eV/Angst)
 -----------------------------------------------------------------------------------
     10.76559      2.01022      0.82650         0.001455     -0.000883     -0.000718
     10.34371     -0.83373      7.08443        -0.000669     -0.001204      0.000329
      8.97036     -6.85709      6.84156         0.001176     -0.000343      0.000413
     12.05854     -3.98137      2.56485        -0.000922     -0.000190     -0.000137
      3.89748     -3.91392      5.41255        -0.000828     -0.000800      0.000102
      5.97089     -2.25313      7.84100        -0.001061     -0.000345      0.000207
      5.68159     -4.53608      2.77912         0.002339     -0.000162     -0.000264
      6.94068      4.09160      1.12006        -0.001540     -0.000115      0.000549
      8.87281     -3.68955      7.45006         0.000671     -0.001214     -0.000945
      4.26587     -1.64015      3.09319        -0.001198     -0.000410      0.000585
     10.49487     -0.37796      3.05186        -0.001845     -0.000255     -0.002333
     15.13233     -4.84597      7.29296         0.000049      0.001798      0.000562
     13.55085     -1.94372      5.05609        -0.000658      0.000999     -0.001789
      8.90997     -3.47953      0.58801        -0.002465      0.002064     -0.004031
      7.71784     -1.73522      5.14040         0.000260     -0.001028     -0.001939
      9.05788      2.65465      3.54416        -0.000041      0.000297     -0.000554
      5.81280     -5.85780      8.23495         0.000932      0.000856      0.000099
      8.87834     -4.94340      3.85777         0.000826     -0.000427      0.001079
      7.35439     -0.41591      1.72137         0.001645     -0.000506      0.000949
     11.98700     -5.07801      5.96074        -0.001146      0.000673     -0.000696
      8.14361     -1.48655      7.44002         0.001975     -0.000361      0.001522
      3.50165     -3.83037      3.13670         0.001317      0.001280     -0.000157
      6.70184     -4.98041      5.71861        -0.000592     -0.000224     -0.002185
      2.00151     -0.49915      1.40738        -0.000909     -0.000138      0.002710
      6.60195      1.00917      4.22507        -0.001652      0.001069      0.000002
     11.19163     -6.22071      8.54213         0.000625      0.000848      0.001139
     10.73057     -2.95315      4.74639         0.001857     -0.002424      0.004500
      6.07089     -2.48294      0.43437         0.000401      0.001143      0.001001
 -----------------------------------------------------------------------------------
    total drift:                               -0.000488     -0.000431      0.003217
```

The levels, in eV, are:

```
on the mesh  k = 0.0000 0.0000 0.0000  highest filled 0.8597  lowest empty 2.9740
on the mesh  k = 0.0000 0.0000 0.5000  highest filled 0.7546  lowest empty 2.9089
```

The gap is 2.9089 − 0.8597 = 2.0492 eV.

Step 2:

```
point 1
DAV:  10    -0.582545595106E+03   -0.29823E-06   -0.17622E-06  2000   0.104E-02
   1 F= -.58254560E+03 E0= -.58254560E+03  d E =-.213841E-34
  in kB      -0.77247    -0.53327    -0.59911     0.13666    -4.41506    -6.03888
  largest force 16.2 meV/Å
point 2
DAV:  10    -0.582545821817E+03   -0.39374E-06   -0.47065E-06  2712   0.919E-03
   1 F= -.58254582E+03 E0= -.58254582E+03  d E =-.151016E-26
  in kB      -0.61172    -0.72251    -0.80459    -0.05112    -4.41176    -5.95540
  largest force 24.4 meV/Å
point 3
DAV:   8    -0.582546241282E+03    0.28631E-06   -0.10706E-06  2016   0.635E-03
   1 F= -.58254624E+03 E0= -.58254624E+03  d E =-.408614E-25
  in kB      -0.70044    -0.68874    -0.67885    -0.01809    -4.45202    -6.06449
  largest force 5.7 meV/Å
```

The last point's cell, positions and forces are:

```
  volume of cell :      745.68
      direct lattice vectors                 reciprocal lattice vectors
     7.607721621 -5.538637672 -0.006810543     0.066207170 -0.089525907 -0.067941919
     7.748901277  5.730991244 -0.000579422     0.064036423  0.087909933  0.039646154
     1.807084684 -5.201564129  8.614956960     0.000056647 -0.000064862  0.116026146

 POSITION                                       TOTAL-FORCE (eV/Angst)
 -----------------------------------------------------------------------------------
     10.79243      2.12768      0.85634         0.000112      0.000552      0.003219
     10.55703     -0.62368      7.08615        -0.003257     -0.001129      0.000873
      9.16694     -6.58309      6.83557         0.001446      0.000761      0.001697
     12.21045     -3.76590      2.58711        -0.002239      0.000704     -0.000837
      4.03079     -3.72562      5.42539         0.000610     -0.000669     -0.003414
      6.19026     -2.03021      7.89778        -0.002343      0.000813      0.003045
      5.71715     -4.46044      2.77361        -0.000743     -0.000337     -0.001867
      6.95743      4.11441      1.12486        -0.000574      0.000470     -0.003528
      9.06194     -3.47641      7.47452        -0.000383     -0.001665     -0.002316
      4.33879     -1.52090      3.04396        -0.001476     -0.004876      0.000371
     10.51959     -0.17064      3.14098         0.001679      0.005360     -0.001022
     15.29650     -4.56480      7.31454        -0.000099     -0.000053      0.001716
     13.70348     -1.71394      5.12399         0.000673     -0.000163      0.001221
      8.90406     -3.43722      0.47184        -0.001973     -0.000317      0.000137
      7.88160     -1.54624      5.18474         0.000878     -0.002487     -0.000273
      9.18260      2.89177      3.60587         0.001653     -0.000937     -0.001733
      6.03041     -5.58461      8.27245         0.003861      0.000110      0.000775
      8.99306     -4.69430      3.80242        -0.000207     -0.001525      0.001285
      7.39323     -0.42889      1.76278         0.000286      0.002198     -0.000561
     12.15585     -4.90493      5.93451        -0.002940     -0.000840     -0.002200
      8.35532     -1.26674      7.46898         0.003203     -0.000310      0.001092
      3.55926     -3.70234      3.16083         0.002573      0.002184     -0.002331
      6.85751     -4.79592      5.70501        -0.000800     -0.002741     -0.000958
      1.96581     -0.51129      1.37576         0.000972     -0.000689      0.001938
      6.78815      1.17215      4.21595        -0.002111      0.001796     -0.001751
     11.39940     -5.92889      8.54411        -0.001241      0.003678      0.003390
     10.88720     -2.75304      4.75489         0.000808     -0.003241      0.001020
      6.06003     -2.44712      0.41901         0.001633      0.003354      0.001012
 -----------------------------------------------------------------------------------
    total drift:                                0.001961      0.003309      0.003868
```

The levels, in eV, are:

```
on the mesh  k = 0.0000 0.0000 0.0000  highest filled 0.8744  lowest empty 2.9820
on the mesh  k = 0.0000 0.0000 0.5000  highest filled 0.7637  lowest empty 2.9138
```

The gap is 2.9138 − 0.8744 = 2.0394 eV.

Step 3:

```
point 1
DAV:  10    -0.582373072616E+03   -0.12925E-06   -0.16734E-06  2000   0.864E-03
   1 F= -.58237307E+03 E0= -.58237307E+03  d E =-.384909E-27
  in kB      -0.52141    -0.55483    -0.57499    -0.00835    -6.19648    -8.55188
  largest force 20.7 meV/Å
point 2
DAV:  11    -0.582374486280E+03   -0.64967E-07   -0.73771E-07  2024   0.543E-03
   1 F= -.58237449E+03 E0= -.58237449E+03  d E =-.436225E-21
  in kB      -0.66577    -0.70387    -0.72278    -0.02138    -6.37208    -8.60456
  largest force 6.0 meV/Å
```

The last point's cell, positions and forces are:

```
  volume of cell :      747.44
      direct lattice vectors                 reciprocal lattice vectors
     7.541060399 -5.473958222 -0.006161889     0.067117367 -0.090144603 -0.067526844
     7.769641457  5.785343668 -0.000586937     0.063549626  0.087507833  0.035272838
     2.040118662 -4.977003356  8.671771840     0.000051993 -0.000058131  0.115271092

 POSITION                                       TOTAL-FORCE (eV/Angst)
 -----------------------------------------------------------------------------------
     10.77354      2.24518      0.93430         0.001298     -0.000170     -0.001231
     10.75878     -0.41153      7.10290        -0.002422     -0.001548      0.001613
      9.31653     -6.31708      6.85487        -0.001088      0.000187      0.000402
     12.34009     -3.55579      2.61783        -0.001854      0.000813      0.000300
      4.16709     -3.50487      5.46926         0.001524     -0.000853     -0.003193
      6.40572     -1.78576      8.03448        -0.000626      0.001912      0.003457
      5.71193     -4.40541      2.79031         0.000635      0.001220      0.000298
      6.99592      4.17009      1.11641        -0.001478      0.000013      0.000907
      9.24312     -3.25494      7.54886         0.000289      0.002630      0.000032
      4.41640     -1.39853      3.00121        -0.002415     -0.005479      0.000210
     10.47535      0.07814      3.32431         0.000927      0.001023      0.000473
     15.43127     -4.27083      7.35035         0.000065      0.000355      0.001208
     13.82351     -1.50033      5.19880        -0.000315      0.000801     -0.001060
      8.85751     -3.38522      0.34203         0.000343      0.000672     -0.000421
      8.00646     -1.38271      5.27850         0.002162     -0.000079      0.002334
      9.28810      3.17235      3.71430         0.001746     -0.004172     -0.001968
      6.24524     -5.31617      8.32323        -0.000142      0.001494     -0.000315
      9.07741     -4.42780      3.74074         0.000791     -0.002999      0.002738
      7.43410     -0.45596      1.81043         0.001331      0.001993     -0.001460
     12.30228     -4.74808      5.89782        -0.000650      0.002451      0.000128
      8.55915     -1.03689      7.53578         0.002928     -0.003233     -0.000122
      3.59647     -3.55550      3.22624         0.000885      0.001092     -0.000784
      7.00009     -4.63342      5.69813        -0.001181     -0.001474     -0.001038
      1.96231     -0.48393      1.34971         0.001745      0.001484      0.000552
      6.99534      1.31197      4.20493        -0.002691     -0.000170      0.000014
     11.56094     -5.62181      8.52925        -0.003198      0.000163     -0.001295
     11.02094     -2.55558      4.77961        -0.000317     -0.001600     -0.000108
      6.02909     -2.42224      0.42496         0.001709      0.003475     -0.001672
 -----------------------------------------------------------------------------------
    total drift:                                0.000852      0.001094     -0.001095
```

The levels, in eV, are:

```
on the mesh  k = 0.0000 0.0000 0.0000  highest filled 0.8891  lowest empty 2.9755
on the mesh  k = 0.0000 0.3333 0.5000  highest filled 0.7965  lowest empty 2.9069
```

The gap is 2.9069 − 0.8891 = 2.0178 eV.

Step 4:

```
point 1
DAV:  10    -0.582144863357E+03   -0.17802E-06   -0.12009E-06  2000   0.949E-03
   1 F= -.58214486E+03 E0= -.58214486E+03  d E =-.289791E-16
  in kB      -0.42940    -0.60865    -0.69612    -0.11569    -7.65825   -10.61517
  largest force 24.2 meV/Å
point 2
DAV:  11    -0.582146916379E+03   -0.10935E-06   -0.11449E-06  2176   0.531E-03
   1 F= -.58214692E+03 E0= -.58214692E+03  d E =-.221575E-38
  in kB      -0.67009    -0.70710    -0.68297     0.00486    -7.97126   -10.74407
  largest force 7.1 meV/Å
```

The last point's cell, positions and forces are:

```
  volume of cell :      750.49
      direct lattice vectors                 reciprocal lattice vectors
     7.502885365 -5.408466042  0.004901963     0.067721464 -0.091009553 -0.067005666
     7.789148445  5.796515411 -0.000682656     0.063160864  0.087647784  0.030873681
     2.298810697 -4.745279584  8.768580871    -0.000032942  0.000057701  0.114083402

 POSITION                                       TOTAL-FORCE (eV/Angst)
 -----------------------------------------------------------------------------------
     10.79631      2.31411      1.02180         0.002733     -0.000445     -0.001672
     10.99624     -0.23015      7.16103        -0.001724     -0.000816      0.001152
      9.48186     -6.06379      6.90656        -0.000924     -0.000017      0.000005
     12.48749     -3.38920      2.67776        -0.002649      0.000612     -0.001437
      4.31112     -3.29688      5.51955         0.001253     -0.002273     -0.003188
      6.65153     -1.52095      8.23417        -0.001973     -0.000998      0.001104
      5.75963     -4.30467      2.83802        -0.004392      0.000224      0.001886
      7.03034      4.25094      1.10838        -0.001629     -0.000113     -0.000118
      9.45913     -3.03506      7.70937         0.000189      0.001047      0.001445
      4.47882     -1.27161      2.98119        -0.000531     -0.007062      0.000574
     10.52459      0.25230      3.49666        -0.000226      0.006531      0.002828
     15.63063     -3.98322      7.40275         0.000848      0.000387      0.001326
     13.96280     -1.32636      5.27169        -0.000522      0.001640     -0.000276
      8.81800     -3.33579      0.24181         0.001200      0.000433      0.000806
      8.17376     -1.25046      5.42494         0.002059      0.001522      0.001346
      1.60989     -2.43905      3.80988         0.004658     -0.003955     -0.001145
      6.47683     -5.05521      8.39732         0.000309      0.001474     -0.000246
      9.17989     -4.19450      3.71636        -0.000090     -0.001747      0.000376
      7.51587     -0.48761      1.87917         0.001885     -0.000603     -0.000992
     12.48479     -4.62690      5.89722        -0.002542      0.002419      0.003816
      8.79671     -0.81062      7.64990         0.003440     -0.001885     -0.002922
      3.66316     -3.41634      3.29914        -0.000258     -0.000578     -0.003364
      7.14736     -4.48957      5.71622        -0.002282     -0.001781     -0.001345
      1.97523     -0.43976      1.34888         0.001671      0.000538      0.000818
      7.20088      1.38836      4.20635         0.000527     -0.001034     -0.000117
     11.75865     -5.32372      8.55375        -0.001419      0.001890      0.003073
     11.17782     -2.40160      4.84446        -0.000564      0.001507     -0.002176
      6.01507     -2.38866      0.43594         0.000953      0.003082     -0.001557
 -----------------------------------------------------------------------------------
    total drift:                               -0.001184     -0.000236     -0.001309
```

The levels, in eV, are:

```
on the mesh  k = 0.0000 0.0000 0.0000  highest filled 0.8766  lowest empty 2.9465
on the mesh  k = 0.0000 0.3333 0.5000  highest filled 0.7889  lowest empty 2.8737
```

The gap is 2.8737 − 0.8766 = 1.9971 eV.

Step 5:

```
point 1
DAV:  10    -0.581808011260E+03   -0.88425E-07   -0.17698E-06  2000   0.925E-03
   1 F= -.58180801E+03 E0= -.58180801E+03  d E =-.163091E-17
  in kB       3.42383     0.94791    -0.73880     0.08110   -13.37792   -18.48238
  largest force 323.3 meV/Å
point 2
DAV:  13    -0.581879789138E+03   -0.20923E-06   -0.27583E-06  2440   0.101E-02
   1 F= -.58187979E+03 E0= -.58187979E+03  d E =-.567392E-48
  in kB      -0.53539    -0.69022     0.10671     0.23069    -8.64989   -11.98248
  largest force 47.7 meV/Å
point 3
DAV:  11    -0.581883291898E+03   -0.57532E-06   -0.88631E-07  2080   0.617E-03
   1 F= -.58188329E+03 E0= -.58188329E+03  d E =-.110339E-36
  in kB      -0.91965    -1.16563    -0.87380    -0.03495    -8.48213   -11.64789
  largest force 25.1 meV/Å
point 4
DAV:  10    -0.581884284823E+03    0.21271E-07   -0.20293E-06  2240   0.672E-03
   1 F= -.58188428E+03 E0= -.58188428E+03  d E =-.200308E-34
  in kB      -0.79124    -0.84106    -1.01391     0.01999    -8.47146   -11.68715
  largest force 25.8 meV/Å
point 5
DAV:   8    -0.581884662125E+03   -0.47102E-06   -0.16946E-06  2320   0.141E-02
   1 F= -.58188466E+03 E0= -.58188466E+03  d E =-.101213E-32
  in kB      -0.62574    -0.59010    -0.71996    -0.00604    -8.44238   -11.56426
  largest force 5.6 meV/Å
```

The last point's cell, positions and forces are:

```
  volume of cell :      752.81
      direct lattice vectors                 reciprocal lattice vectors
     7.495146525 -5.333614597  0.008042684     0.067955120 -0.092095167 -0.066359354
     7.820148360  5.770837653 -0.000710347     0.062762495  0.088237934  0.026488319
     2.571568679 -4.490424670  8.865331414    -0.000056620  0.000090619  0.112861266

 POSITION                                       TOTAL-FORCE (eV/Angst)
 -----------------------------------------------------------------------------------
     10.85829      2.35503      1.07897         0.001267      0.000829      0.000399
     11.26678     -0.06835      7.21930         0.000125     -0.000279      0.000127
      9.65783     -5.76951      6.92699        -0.003486      0.000964      0.000820
     12.68059     -3.24203      2.74054         0.001303      0.000460     -0.001990
      4.44477     -3.09728      5.54151        -0.002323     -0.001884     -0.004224
      6.93185     -1.19985      8.48766         0.002448     -0.001568      0.000450
      5.83259     -4.16833      2.86937         0.001532     -0.000507     -0.002179
      7.08554      4.37636      1.11256        -0.002213     -0.001410     -0.004225
      9.72243     -2.78632      7.98765        -0.000078      0.001481      0.004498
      4.53377     -1.13990      2.95118         0.000605      0.003401     -0.001378
     10.63881      0.36955      3.62207        -0.002353     -0.003833      0.002513
     15.90479     -3.68103      7.41674        -0.000266     -0.002384     -0.002641
     14.12501     -1.19218      5.33757        -0.001302     -0.003570     -0.000368
      8.79602     -3.27181      0.10985         0.000976      0.000106     -0.002106
      8.38948     -1.15570      5.61668         0.001485      0.002172      0.004985
      1.69480     -2.29717      3.86719        -0.000279      0.000346      0.001292
      6.72356     -4.75630      8.43892         0.000254      0.001171     -0.000834
      9.29852     -3.95177      3.66947        -0.001887     -0.001875     -0.001400
      7.63079     -0.54770      1.95981        -0.001601     -0.001467      0.001394
     12.70838     -4.53461      5.91520         0.000400      0.000300     -0.001797
      9.07300     -0.56940      7.79415         0.000370     -0.001271      0.002236
      3.74135     -3.27796      3.34317         0.002975      0.000849      0.001558
      7.28739     -4.35478      5.70057         0.002602      0.000423      0.002261
      2.01358     -0.36555      1.35398        -0.002258     -0.003603      0.001378
      7.41664      1.39881      4.21493         0.000228      0.003349      0.000887
     12.00696     -4.99832      8.60878        -0.000095      0.004482     -0.000876
     11.37215     -2.28356      4.91422         0.001865      0.001533      0.001515
      6.01607     -2.34000      0.40001        -0.000295      0.001784     -0.002293
 -----------------------------------------------------------------------------------
    total drift:                                0.001372     -0.001382      0.004272
```

The levels, in eV, are:

```
on the mesh  k = 0.0000 0.0000 0.0000  highest filled 0.8559  lowest empty 2.9261
on the mesh  k = 0.0000 0.3333 0.5000  highest filled 0.7923  lowest empty 2.8451
```

The gap is 2.8451 − 0.8559 = 1.9892 eV.

Step 6:

```
point 1
DAV:  10    -0.581527723487E+03    0.27361E-06   -0.18131E-06  2000   0.104E-02
   1 F= -.58152772E+03 E0= -.58152772E+03  d E =-.109999E-21
  in kB       3.61578     1.26690    -0.95485     0.01255   -13.81752   -19.22300
  largest force 383.8 meV/Å
point 2
DAV:  13    -0.581618128443E+03    0.54966E-07   -0.12668E-06  2000   0.808E-03
   1 F= -.58161813E+03 E0= -.58161813E+03  d E =-.264517E-29
  in kB      -0.40776    -1.20760     0.34430     0.11446    -8.53328   -11.80485
  largest force 55.0 meV/Å
point 3
DAV:  11    -0.581639918808E+03   -0.24429E-06   -0.41664E-06  2624   0.995E-03
   1 F= -.58163992E+03 E0= -.58163992E+03  d E =-.204717E-34
  in kB      -0.76248    -1.75016    -0.97797     0.05396    -7.44153   -10.26933
  largest force 63.9 meV/Å
point 4
DAV:  11    -0.581663920748E+03   -0.29809E-06   -0.39288E-06  2544   0.921E-03
   1 F= -.58166392E+03 E0= -.58166392E+03  d E =-.437400E-33
  in kB      -0.67199    -1.59043    -1.66408    -0.05370    -6.75529    -9.38312
  largest force 85.8 meV/Å
point 5
DAV:  11    -0.581690929441E+03   -0.58593E-06   -0.53734E-06  2576   0.859E-03
   1 F= -.58169093E+03 E0= -.58169093E+03  d E =-.175785E-37
  in kB      -0.30420    -0.54076    -1.85672    -0.18728    -6.17456    -8.47967
  largest force 107.9 meV/Å
point 6
DAV:  11    -0.581708672214E+03   -0.50313E-08   -0.50700E-06  2752   0.795E-03
   1 F= -.58170867E+03 E0= -.58170867E+03  d E =-.175460E-43
  in kB      -0.10180    -0.63285    -1.73129    -0.41738    -5.44527    -7.00464
  largest force 130.3 meV/Å
point 7
DAV:  11    -0.581699375777E+03   -0.63132E-06   -0.82314E-06  3760   0.148E-02
   1 F= -.58169938E+03 E0= -.58169938E+03  d E =-.646845E-47
  in kB      -2.24600    -0.66846    -0.73437    -0.37729    -4.17988    -6.27622
  largest force 289.2 meV/Å
point 8
DAV:  11    -0.581719569524E+03   -0.39675E-06   -0.61124E-06  2872   0.120E-02
   1 F= -.58171957E+03 E0= -.58171957E+03  d E =-.811651E-40
  in kB      -0.25272    -0.03821    -0.81927     0.00471    -4.85801    -6.78354
  largest force 64.3 meV/Å
point 9
DAV:  11    -0.581727698035E+03   -0.56559E-06   -0.74593E-07  2000   0.616E-03
   1 F= -.58172770E+03 E0= -.58172770E+03  d E =-.116503E-39
  in kB      -0.59825    -0.47039    -0.52598    -0.05015    -4.54818    -6.20566
  largest force 70.2 meV/Å
point 10
DAV:  10    -0.581735807883E+03   -0.82310E-06   -0.11347E-05  3832   0.161E-02
   1 F= -.58173581E+03 E0= -.58173581E+03  d E =-.434353E-40
  in kB      -0.54020    -0.19045    -0.41274    -0.09286    -4.38302    -5.78860
  largest force 84.1 meV/Å
point 11
DAV:  11    -0.581746777948E+03   -0.66043E-06   -0.13644E-06  2000   0.826E-03
   1 F= -.58174678E+03 E0= -.58174678E+03  d E =-.255728E-21
  in kB      -0.62256    -1.28216    -0.04688    -0.47816    -4.21202    -5.40139
  largest force 85.8 meV/Å
point 12
DAV:  11    -0.581752405561E+03   -0.59037E-06   -0.82960E-07  2000   0.596E-03
   1 F= -.58175241E+03 E0= -.58175241E+03  d E =-.281216E-26
  in kB      -1.49576    -1.64990    -0.44590    -0.19193    -3.81358    -5.06789
  largest force 94.7 meV/Å
point 13
DAV:  12    -0.581763070414E+03   -0.24778E-06   -0.16723E-06  2192   0.753E-03
   1 F= -.58176307E+03 E0= -.58176307E+03  d E =-.151772E-32
  in kB      -0.53222    -0.75760    -0.97968     0.00354    -3.97857    -5.04870
  largest force 92.6 meV/Å
point 14
DAV:  13    -0.581772551987E+03    0.57654E-06   -0.76205E-06  3184   0.110E-02
   1 F= -.58177255E+03 E0= -.58177255E+03  d E =-.429276E-31
  in kB      -0.62835    -0.37951    -1.33003     0.41027    -3.27965    -5.39909
  largest force 90.7 meV/Å
point 15
DAV:  11    -0.581769679460E+03   -0.24781E-06   -0.21894E-06  2208   0.905E-03
   1 F= -.58176968E+03 E0= -.58176968E+03  d E =-.769478E-32
  in kB      -0.54908    -0.33065     0.55980     0.12904    -3.01279    -4.26956
  largest force 176.2 meV/Å
point 16
DAV:  11    -0.581778043169E+03   -0.22992E-07   -0.25468E-06  2272   0.934E-03
   1 F= -.58177804E+03 E0= -.58177804E+03  d E =-.203628E-30
  in kB      -0.34772    -0.04203    -0.42445    -0.22318    -3.60125    -4.59125
  largest force 112.7 meV/Å
point 17
DAV:  11    -0.581782542962E+03   -0.47901E-07   -0.14446E-06  2104   0.729E-03
   1 F= -.58178254E+03 E0= -.58178254E+03  d E =-.312363E-32
  in kB      -1.02545    -1.32985    -0.96239    -0.14754    -3.15217    -4.30794
  largest force 36.4 meV/Å
point 18
DAV:  10    -0.581784025578E+03   -0.28657E-06   -0.45469E-06  2432   0.971E-03
   1 F= -.58178403E+03 E0= -.58178403E+03  d E =-.156713E-33
  in kB      -0.97186    -1.06488    -0.72756     0.06065    -2.65307    -4.09403
  largest force 45.8 meV/Å
```

The last point's cell, positions and forces are:

```
  volume of cell :      744.90
      direct lattice vectors                 reciprocal lattice vectors
     7.795367994 -5.233893372 -0.032371663     0.064838139 -0.094078576 -0.066898377
     8.052822157  5.550352959 -0.000587545     0.061324559  0.091197351  0.022559768
     2.963631148 -4.145550870  8.702211877     0.000245334 -0.000343809  0.114665979

 POSITION                                       TOTAL-FORCE (eV/Angst)
 -----------------------------------------------------------------------------------
     11.26750      2.38452      0.73932        -0.008013     -0.010773     -0.001113
     11.85460      0.00689      7.09050        -0.002940     -0.010801     -0.003159
      9.95819     -5.30385      6.20952         0.010396      0.030246     -0.012691
     13.32418     -3.28957      2.95894        -0.005984     -0.000131     -0.001568
      4.65215     -3.00980      5.18585        -0.004222      0.002343     -0.002883
      4.66719      3.12448      0.04613        -0.003542      0.016120      0.010158
      5.99188     -3.94547      2.39468        -0.007757      0.009915      0.018299
      7.50912      4.19859      1.30533         0.000448      0.007685     -0.013324
     10.50800     -2.65635      8.24956        -0.020376      0.040830      0.004051
      4.60733     -0.97258      2.71206         0.007383      0.003049      0.005769
     11.19350      0.17900      3.28185         0.005182      0.018375      0.002295
     16.81294     -3.52976      7.39228         0.006652     -0.033905     -0.001474
     14.67941     -1.25062      5.34862         0.008615      0.003648      0.003446
     11.95651     -7.15254      8.45655         0.004644      0.009571      0.012408
      8.97676     -1.19303      5.77910         0.000166     -0.006299      0.004241
      9.87609      3.27140      3.59491        -0.002096     -0.002435     -0.002806
      7.14850     -4.20223      7.92834         0.007665     -0.013576     -0.006610
      9.79396     -3.49001      3.21470         0.007666      0.006158      0.005583
      7.90928     -0.62582      2.12985         0.000655      0.002823     -0.016930
     13.42368     -4.52055      6.25356        -0.012327      0.003741      0.004036
      9.73895     -0.48721      7.89180         0.017165     -0.011976      0.007760
      3.91035     -3.14699      3.00893         0.002312     -0.008366     -0.002665
      7.63044     -4.19168      5.20518         0.006926     -0.007104     -0.010821
      2.09950     -0.13661      1.10414        -0.013787      0.011234     -0.007072
      7.75651      1.36495      4.46452        -0.002873     -0.000548      0.002334
     10.20852     -0.44545      0.45019        -0.012604     -0.033212     -0.005873
     11.84085     -2.53689      5.09850        -0.013010     -0.027311     -0.002074
      6.30542     -1.94383      0.11030         0.023657      0.000699      0.010681
 -----------------------------------------------------------------------------------
    total drift:                               -0.000500      0.000674      0.003371
```

The levels, in eV, are:

```
on the mesh  k = 0.0000 0.0000 0.0000  highest filled 0.9587  lowest empty 3.0003
on the mesh  k = 0.0000 0.3333 0.5000  highest filled 0.9261  lowest empty 2.8801
```

The gap is 2.8801 − 0.9587 = 1.9214 eV.

The table follows the longest of each kind of bond that the unstrained crystal has, which are the contacts within 1.2 times an atom's nearest distance and under 1 Å longer than the sum of the covalent radii, or else under 1.1 times that sum, counting only a cation's distances to anions. Together, the steps are:

| strain (%) | stress (GPa) | energy (meV/atom) | volume (Å³/atom) | space group | gap on the mesh (eV) | longest Pb–Cl (Å) | longest Pt–Cl (Å) |
| --- | --- | --- | --- | --- | --- | --- | --- |
| 0.00 | -0.001 | 0.00 | 26.614 | Cc | 2.041 | 3.284 | 2.355 |
| 4.02 | 0.401 | 1.39 | 26.609 | P1 | 2.049 | 3.405 | 2.359 |
| 8.07 | 0.752 | 5.22 | 26.631 | P1 | 2.039 | 3.695 | 2.363 |
| 12.15 | 1.071 | 11.35 | 26.694 | P1 | 2.018 | 3.929 | 2.367 |
| 16.22 | 1.338 | 19.48 | 26.803 | P1 | 1.997 | 4.106 | 2.370 |
| 20.33 | 1.432 | 28.84 | 26.886 | P1 | 1.989 | 4.242 | 2.374 |
| 24.60 | 0.487 | 32.44 | 26.604 | P1 | 1.921 | 4.462 | 2.373 |

At step 6 the atoms were still moving when the relaxation stopped, with a force of 46 meV/Å, so that row is no relaxed state. In the relaxed steps the other five stresses stay within 0.007 GPa of the unstrained cell's. The first step's rise in stress over its strain is 10.0 GPa, where the elastic tensor, calculated separately, gives 11.4 for a very small one. The work of a step is the mean of stress times volume at its two ends, times its logarithmic strain, summed over the components. Up to step 5 that comes to 28.5 meV per atom, against a rise in energy of 28.8.

The stress was at its highest in the last relaxed step, and the next step did not settle, so that stress, 1.43 GPa at a strain of 20.3%, is only a lower bound on this path's strength. By the last relaxed step a new bond has formed, Pb–Cl, from 3.52 Å at rest to 3.19, so the structure is rearranging and not only stretching. A contact that was no bond at rest counts as a new one once it comes from beyond 1.25 to within 1.15 times its atom's nearest distance at rest, or from beyond 1.5 to within 1.2, if it is then under 1 Å longer than the sum of the covalent radii.

### All the loads

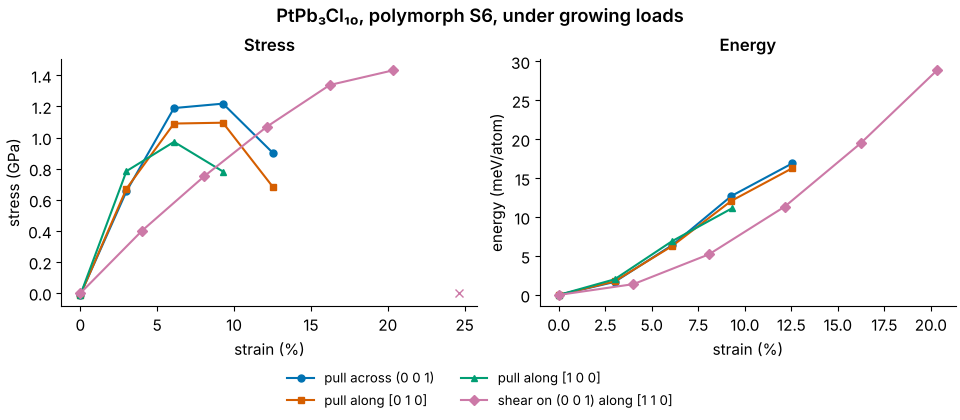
The stress (left) and the energy (right) of polymorph S6 along each load, with the other strains and the atoms relaxed at every step. A curve's peak, which lies near its highest point, is its ideal strength. A curve that ends without a peak gives only a lower bound on its strength. A cross at zero stress marks the strain of a further step, which isn't drawn since its atoms didn't settle.

In the shear on (0 0 1) along [1 1 0], the atoms were still moving when the last step stopped, with a force of 46 meV/Å. These strengths are for a perfect crystal at 0 K, with its symmetry kept, and along these loads alone. The weakest direction may be another, and vibrations and flaws would lower them all. Their ranges come from the steps' size alone, and leave out the k-mesh and the functional's error.

## Vibrations at the zone centre, in DFT: polymorph S6 of PtPb3Cl10

### The relaxed cell

Frequencies are curvatures of the energy at its minimum, and a low one moves a lot with a small error in the structure. So the cell and the atoms were relaxed again with the settings that give the forces: r²SCAN+rVV10 in our DFT code, with projector-augmented waves up to 500 eV and a mesh of 3×3×3 k-points through Γ. All the runs here are without spin polarisation or spin–orbit coupling. Our DFT code's steps follow, between which the energy can also shift slightly as the basis follows the cell. The aim was forces under 0.004 eV/Å and stresses under 0.01 GPa.

| Step | Energy above the lowest (meV/atom) | Largest force component (eV/Å) | Pressure (GPa) |
| --- | --- | --- | --- |
| 1 | 0.039 | 0.0116 | -0.017 |
| 2 | 0.015 | 0.0088 | 0.017 |
| 3 | 0.007 | 0.0079 | 0.006 |
| 4 | 0.003 | 0.0061 | -0.002 |
| 5 | 0.000 | 0.0017 | 0.000 |
| 6 | 0.001 | 0.0017 | 0.000 |

The volume went from 26.601 to 26.589 Å³ per atom. The total energy at rest is -4223.6341 eV per atom, which compares only with runs of the same build and settings. The space group is Cc and the point group m. The gap on this mesh is 2.01 eV. The primitive cell that it returned, averaged over that symmetry, has these vectors, as rows in Å. They fix the Cartesian axes x, y and z of every tensor below:

```
 7.6891  -5.6367   0.0005
 7.6891   5.6367   0.0005
 1.3260   5.6367   8.5890
```

The conventional cell, to whose axes a, b and c the modes' labels refer, is:

```
-15.3781    0.0000   -0.0010
  0.0000   11.2734    0.0000
  6.3630    0.0000   -8.5885
```

| Atom | Fractional coordinates in the primitive cell |
| --- | --- |
| Cl1 | 0.56602 0.81195 0.09544 |
| Cl2 | 0.09092 0.08438 0.82428 |
| Cl3 | 0.52992 0.46987 0.79774 |
| Cl4 | 0.26761 0.23218 0.29774 |
| Cl5 | 0.86871 0.51266 0.62998 |
| Cl6 | 0.96892 0.62272 0.91009 |
| Cl7 | 0.90866 0.76664 0.32428 |
| Cl8 | 0.14263 0.73873 0.12998 |
| Cl9 | 0.26811 0.71184 0.86642 |
| Cl10 | 0.57826 0.90169 0.36642 |
| Cl11 | 0.87183 0.42684 0.34847 |
| Cl12 | 0.77531 0.02336 0.84847 |
| Cl13 | 0.30193 0.34055 0.58062 |
| Cl14 | 0.92117 0.22132 0.08062 |
| Cl15 | 0.90739 0.97058 0.59544 |
| Cl16 | 0.53281 0.55884 0.41009 |
| Cl17 | 0.30015 0.26163 0.95362 |
| Cl18 | 0.21524 0.84653 0.45362 |
| Cl19 | 0.59334 0.32346 0.19739 |
| Cl20 | 0.52085 0.89595 0.69739 |
| Pt1 | 0.02362 0.85916 0.86443 |
| Pt2 | 0.72358 0.65919 0.36443 |
| Pb1 | 0.16025 0.57674 0.66619 |
| Pb2 | 0.24293 0.99405 0.16619 |
| Pb3 | 0.54836 0.20572 0.49366 |
| Pb4 | 0.69938 0.55471 0.99366 |
| Pb5 | 0.19423 0.08529 0.55318 |
| Pb6 | 0.63847 0.14105 0.05318 |

### Displaced cells and force constants

Each atom that symmetry doesn't relate to an earlier one was moved by 0.015 Å, in as many directions as its site's symmetry needs, and in both senses unless symmetry turns one into the other. That takes 84 cells, where there would be 168 without symmetry. Our DFT code returned these energies in eV (at zero smearing) and forces along x, y and z in eV/Å, with the shifts in Å:

```
at rest; energy -118261.754486
Cl1 0.00102 0.00136 0.00091
Cl2 0.00123 0.00047 -0.00088
Cl3 -0.00054 -0.00110 0.00090
Cl4 -0.00054 0.00110 0.00090
Cl5 -0.00115 -0.00028 -0.00005
Cl6 0.00037 0.00094 0.00033
Cl7 0.00123 -0.00047 -0.00088
Cl8 -0.00115 0.00028 -0.00005
Cl9 -0.00038 0.00104 -0.00028
Cl10 -0.00038 -0.00104 -0.00028
Cl11 0.00003 -0.00091 0.00014
Cl12 0.00003 0.00091 0.00014
Cl13 -0.00022 -0.00013 -0.00054
Cl14 -0.00022 0.00013 -0.00054
Cl15 0.00102 -0.00136 0.00091
Cl16 0.00037 -0.00094 0.00033
Cl17 -0.00006 -0.00062 -0.00014
Cl18 -0.00006 0.00062 -0.00014
Cl19 0.00055 -0.00132 -0.00121
Cl20 0.00055 0.00132 -0.00121
Pt1 -0.00169 -0.00167 0.00025
Pt2 -0.00169 0.00167 0.00025
Pb1 0.00139 0.00007 -0.00006
Pb2 0.00139 -0.00007 -0.00006
Pb3 0.00049 -0.00162 0.00061
Pb4 0.00049 0.00162 0.00061
Pb5 -0.00103 -0.00075 0.00002
Pb6 -0.00103 0.00075 0.00002

Cl1 moved by 0.01210 -0.00887 0.00000; energy -118261.754209
Cl1 -0.02810 0.02399 -0.01936
Cl2 0.00143 0.00028 -0.00068
Cl3 -0.00154 -0.00056 -0.00119
Cl4 -0.00115 0.00082 0.00051
Cl5 -0.00607 0.00370 0.00524
Cl6 0.00037 0.00124 0.00035
Cl7 0.00464 -0.00166 0.00623
Cl8 -0.00091 0.00033 0.00003
Cl9 0.00038 0.00086 0.00024
Cl10 -0.00173 -0.00070 -0.00255
Cl11 -0.00072 -0.00327 0.00423
Cl12 0.00149 0.00045 -0.00120
Cl13 -0.00042 -0.00023 -0.00056
Cl14 0.00135 -0.00428 0.00095
Cl15 0.00105 -0.00140 0.00105
Cl16 0.00169 -0.00035 -0.00897
Cl17 -0.00112 -0.00170 0.00073
Cl18 0.00060 0.00012 -0.00181
Cl19 0.00118 0.00068 0.00030
Cl20 0.00068 0.00157 -0.00058
Pt1 -0.00210 -0.00131 0.00002
Pt2 0.02508 -0.01817 0.01713
Pb1 0.00068 0.00015 -0.00040
Pb2 0.00064 0.00301 0.00033
Pb3 0.00100 -0.00192 0.00051
Pb4 0.00017 -0.00210 -0.00044
Pb5 -0.00107 0.00000 0.00007
Pb6 0.00251 0.00045 -0.00020

Cl1 moved by -0.01210 0.00887 0.00000; energy -118261.754208
Cl1 0.03015 -0.02157 0.02096
Cl2 0.00102 0.00067 -0.00108
Cl3 0.00048 -0.00163 0.00298
Cl4 0.00009 0.00138 0.00130
Cl5 0.00368 -0.00421 -0.00537
Cl6 0.00035 0.00065 0.00032
Cl7 -0.00200 0.00067 -0.00775
Cl8 -0.00142 0.00024 -0.00014
Cl9 -0.00118 0.00123 -0.00082
Cl10 0.00096 -0.00142 0.00194
Cl11 0.00075 0.00145 -0.00390
Cl12 -0.00138 0.00136 0.00145
Cl13 -0.00002 -0.00003 -0.00052
Cl14 -0.00179 0.00465 -0.00207
Cl15 0.00098 -0.00133 0.00077
Cl16 -0.00104 -0.00155 0.00982
Cl17 0.00102 0.00046 -0.00101
Cl18 -0.00073 0.00114 0.00157
Cl19 -0.00009 -0.00331 -0.00271
Cl20 0.00042 0.00105 -0.00184
Pt1 -0.00127 -0.00203 0.00049
Pt2 -0.02853 0.02162 -0.01676
Pb1 0.00215 -0.00004 0.00027
Pb2 0.00214 -0.00309 -0.00043
Pb3 -0.00002 -0.00131 0.00071
Pb4 0.00073 0.00533 0.00166
Pb5 -0.00098 -0.00152 -0.00003
Pb6 -0.00445 0.00113 0.00022

Cl1 moved by 0.01210 0.00887 0.00000; energy -118261.754127
Cl1 -0.03704 -0.03318 -0.00945
Cl2 0.00077 0.00028 -0.00083
Cl3 0.00496 0.00080 -0.00019
Cl4 -0.00039 0.00116 0.00113
Cl5 -0.00647 -0.00502 0.00283
Cl6 -0.00151 0.00084 0.00067
Cl7 0.00291 -0.00165 0.00314
Cl8 -0.00121 0.00023 -0.00009
Cl9 0.00055 0.00101 0.00040
Cl10 0.00214 0.00268 0.00964
Cl11 -0.00082 0.00266 -0.00705
Cl12 0.00053 0.00069 -0.00007
Cl13 -0.00014 -0.00009 -0.00034
Cl14 0.00364 0.00581 -0.00264
Cl15 0.00110 -0.00140 0.00097
Cl16 0.00092 -0.00161 -0.00560
Cl17 0.00123 0.00212 -0.00198
Cl18 -0.00006 0.00094 0.00015
Cl19 0.00260 0.00217 0.00049
Cl20 0.00053 0.00123 -0.00081
Pt1 -0.00127 -0.00092 0.00002
Pt2 0.02432 0.02029 0.00608
Pb1 0.00054 0.00018 0.00004
Pb2 0.00335 -0.00129 -0.00003
Pb3 0.00063 -0.00202 0.00001
Pb4 -0.00109 0.00538 0.00215
Pb5 -0.00118 -0.00125 -0.00006
Pb6 0.00043 -0.00006 0.00142

Cl1 moved by -0.01210 -0.00887 0.00000; energy -118261.754079
Cl1 0.03864 0.03616 0.01151
Cl2 0.00169 0.00068 -0.00093
Cl3 -0.00606 -0.00294 0.00188
Cl4 -0.00070 0.00104 0.00066
Cl5 0.00408 0.00448 -0.00306
Cl6 0.00228 0.00104 -0.00002
Cl7 -0.00043 0.00065 -0.00484
Cl8 -0.00110 0.00033 -0.00001
Cl9 -0.00135 0.00107 -0.00098
Cl10 -0.00286 -0.00463 -0.00992
Cl11 0.00092 -0.00459 0.00746
Cl12 -0.00047 0.00112 0.00036
Cl13 -0.00029 -0.00016 -0.00074
Cl14 -0.00402 -0.00569 0.00160
Cl15 0.00093 -0.00133 0.00085
Cl16 -0.00017 -0.00022 0.00630
Cl17 -0.00133 -0.00329 0.00164
Cl18 -0.00006 0.00030 -0.00045
Cl19 -0.00150 -0.00475 -0.00284
Cl20 0.00056 0.00141 -0.00164
Pt1 -0.00212 -0.00244 0.00048
Pt2 -0.02772 -0.01696 -0.00593
Pb1 0.00232 -0.00009 -0.00013
Pb2 -0.00061 0.00128 -0.00007
Pb3 0.00034 -0.00123 0.00120
Pb4 0.00195 -0.00262 -0.00108
Pb5 -0.00086 -0.00027 0.00010
Pb6 -0.00204 0.00166 -0.00139

Cl1 moved by 0.00192 0.00816 0.01244; energy -118261.753611
Cl1 -0.02454 -0.01873 -0.12756
Cl2 0.00101 0.00003 -0.00071
Cl3 0.00403 -0.00058 0.00251
Cl4 -0.00018 0.00121 0.00117
Cl5 0.00524 -0.00818 0.01880
Cl6 -0.00091 0.00115 0.00077
Cl7 0.00407 -0.00142 -0.00202
Cl8 -0.00124 0.00015 -0.00019
Cl9 0.00103 0.00149 0.00084
Cl10 0.00392 0.00490 0.00971
Cl11 -0.00071 -0.00218 -0.00347
Cl12 -0.00095 0.00163 0.00113
Cl13 -0.00008 -0.00073 -0.00054
Cl14 0.00116 0.00835 -0.00281
Cl15 0.00115 -0.00131 0.00088
Cl16 -0.00392 -0.00038 0.00633
Cl17 0.00064 -0.00112 -0.00033
Cl18 0.00034 0.00105 0.00002
Cl19 0.00130 -0.00113 -0.00160
Cl20 0.00064 0.00189 0.00092
Pt1 -0.00143 -0.00168 0.00095
Pt2 0.01360 0.01253 0.09283
Pb1 -0.00429 0.00210 -0.00059
Pb2 0.00275 -0.00075 0.00078
Pb3 0.00051 -0.00139 0.00035
Pb4 -0.00158 0.00196 0.00152
Pb5 -0.00135 -0.00070 -0.00060
Pb6 -0.00023 0.00182 0.00094

Cl1 moved by -0.00192 -0.00816 -0.01244; energy -118261.753588
Cl1 0.02561 0.02242 0.12273
Cl2 0.00145 0.00092 -0.00106
Cl3 -0.00521 -0.00162 -0.00075
Cl4 -0.00089 0.00098 0.00063
Cl5 -0.00745 0.00741 -0.01851
Cl6 0.00167 0.00074 -0.00011
Cl7 -0.00163 0.00045 0.00017
Cl8 -0.00107 0.00041 0.00009
Cl9 -0.00184 0.00061 -0.00142
Cl10 -0.00448 -0.00677 -0.00981
Cl11 0.00075 0.00042 0.00362
Cl12 0.00103 0.00018 -0.00086
Cl13 -0.00036 0.00046 -0.00055
Cl14 -0.00166 -0.00822 0.00178
Cl15 0.00088 -0.00142 0.00094
Cl16 0.00459 -0.00153 -0.00555
Cl17 -0.00077 -0.00017 0.00006
Cl18 -0.00046 0.00019 -0.00030
Cl19 -0.00024 -0.00152 -0.00080
Cl20 0.00045 0.00072 -0.00346
Pt1 -0.00195 -0.00169 -0.00045
Pt2 -0.01597 -0.00984 -0.08620
Pb1 0.00707 -0.00198 0.00052
Pb2 -0.00004 0.00079 -0.00092
Pb3 0.00044 -0.00186 0.00090
Pb4 0.00253 0.00104 -0.00038
Pb5 -0.00071 -0.00082 0.00067
Pb6 -0.00174 -0.00030 -0.00098

Cl2 moved by 0.01210 -0.00887 0.00000; energy -118261.753868
Cl1 0.00104 0.00091 0.00132
Cl2 -0.10547 -0.00412 0.01980
Cl3 -0.00007 -0.00081 0.00114
Cl4 0.00195 -0.00060 -0.00174
Cl5 -0.00234 -0.00024 -0.00010
Cl6 0.01334 0.01019 -0.00155
Cl7 0.00130 -0.00043 -0.00084
Cl8 0.00013 0.00159 -0.00263
Cl9 -0.00743 -0.00178 0.00041
Cl10 -0.00044 -0.00092 -0.00052
Cl11 0.00001 -0.00089 0.00022
Cl12 0.01108 -0.00200 -0.00093
Cl13 0.00015 -0.00014 -0.00059
Cl14 0.00026 -0.00047 -0.00178
Cl15 0.00266 -0.00026 0.00348
Cl16 0.00037 -0.00098 0.00029
Cl17 0.00448 0.00047 0.00113
Cl18 -0.00222 -0.00085 0.00012
Cl19 0.00122 -0.00146 -0.00180
Cl20 0.00087 0.00052 -0.00020
Pt1 0.08192 -0.00070 -0.01441
Pt2 -0.00123 0.00227 -0.00010
Pb1 0.00232 -0.00097 -0.00173
Pb2 0.00203 -0.00108 0.00114
Pb3 -0.00016 -0.00099 0.00020
Pb4 -0.00223 0.00396 0.00133
Pb5 -0.00199 -0.00094 -0.00186
Pb6 -0.00154 0.00070 0.00019

Cl2 moved by -0.01210 0.00887 0.00000; energy -118261.753835
Cl1 0.00101 0.00181 0.00053
Cl2 0.11202 0.00659 -0.02221
Cl3 -0.00101 -0.00139 0.00066
Cl4 -0.00301 0.00278 0.00351
Cl5 0.00002 -0.00036 0.00004
Cl6 -0.01279 -0.00853 0.00227
Cl7 0.00115 -0.00052 -0.00092
Cl8 -0.00239 -0.00105 0.00249
Cl9 0.00674 0.00389 -0.00098
Cl10 -0.00034 -0.00116 -0.00004
Cl11 0.00005 -0.00091 0.00007
Cl12 -0.01153 0.00395 0.00128
Cl13 -0.00056 -0.00014 -0.00051
Cl14 -0.00069 0.00075 0.00071
Cl15 -0.00063 -0.00248 -0.00168
Cl16 0.00036 -0.00091 0.00037
Cl17 -0.00443 -0.00170 -0.00136
Cl18 0.00209 0.00206 -0.00044
Cl19 -0.00013 -0.00118 -0.00063
Cl20 0.00023 0.00212 -0.00222
Pt1 -0.08893 -0.00402 0.01555
Pt2 -0.00216 0.00105 0.00059
Pb1 0.00045 0.00108 0.00162
Pb2 0.00075 0.00096 -0.00128
Pb3 0.00112 -0.00223 0.00101
Pb4 0.00322 -0.00072 -0.00011
Pb5 -0.00008 -0.00055 0.00186
Pb6 -0.00052 0.00082 -0.00015

Cl2 moved by 0.01210 0.00887 0.00000; energy -118261.753201
Cl1 0.00074 0.00091 0.00070
Cl2 -0.15984 -0.07106 0.01950
Cl3 0.00019 -0.00098 0.00126
Cl4 -0.00115 0.00221 0.00190
Cl5 0.00142 0.00519 -0.00414
Cl6 0.02161 0.00299 -0.00327
Cl7 0.00128 -0.00049 -0.00091
Cl8 0.00089 0.00042 -0.00381
Cl9 0.00546 0.00981 -0.00148
Cl10 0.00048 -0.00176 0.00016
Cl11 -0.00015 -0.00134 -0.00028
Cl12 0.00099 -0.00273 0.00028
Cl13 0.00063 -0.00052 -0.00103
Cl14 0.00097 0.00254 -0.00032
Cl15 0.00432 -0.00024 0.00453
Cl16 0.00021 -0.00119 0.00056
Cl17 0.00730 0.00109 0.00199
Cl18 -0.00090 0.00196 0.00223
Cl19 0.00164 -0.00123 -0.00206
Cl20 0.00044 0.00085 -0.00109
Pt1 0.11777 0.04765 -0.01774
Pt2 -0.00069 0.00324 0.00031
Pb1 0.00225 -0.00137 -0.00172
Pb2 0.00002 -0.00223 -0.00308
Pb3 0.00125 -0.00118 0.00123
Pb4 -0.00419 0.00413 0.00218
Pb5 -0.00129 0.00282 0.00415
Pb6 -0.00162 0.00050 -0.00005

Cl2 moved by -0.01210 -0.00887 0.00000; energy -118261.753113
Cl1 0.00129 0.00182 0.00108
Cl2 0.17260 0.07488 -0.02289
Cl3 -0.00128 -0.00122 0.00053
Cl4 0.00008 -0.00001 -0.00010
Cl5 -0.00367 -0.00558 0.00385
Cl6 -0.02163 -0.00121 0.00410
Cl7 0.00118 -0.00045 -0.00085
Cl8 -0.00315 0.00017 0.00370
Cl9 -0.00642 -0.00802 0.00099
Cl10 -0.00124 -0.00033 -0.00072
Cl11 0.00021 -0.00048 0.00057
Cl12 -0.00080 0.00458 0.00000
Cl13 -0.00103 0.00024 -0.00007
Cl14 -0.00143 -0.00224 -0.00073
Cl15 -0.00236 -0.00250 -0.00280
Cl16 0.00052 -0.00070 0.00010
Cl17 -0.00712 -0.00230 -0.00218
Cl18 0.00078 -0.00069 -0.00248
Cl19 -0.00057 -0.00140 -0.00034
Cl20 0.00065 0.00179 -0.00133
Pt1 -0.13108 -0.05378 0.01994
Pt2 -0.00265 0.00014 0.00023
Pb1 0.00050 0.00148 0.00161
Pb2 0.00279 0.00211 0.00284
Pb3 -0.00029 -0.00203 -0.00003
Pb4 0.00526 -0.00097 -0.00098
Pb5 -0.00070 -0.00431 -0.00414
Pb6 -0.00043 0.00102 0.00009

Cl2 moved by 0.00192 0.00816 0.01244; energy -118261.754053
Cl1 0.00099 0.00118 0.00087
Cl2 -0.02540 -0.03650 -0.04138
Cl3 -0.00045 -0.00101 0.00095
Cl4 -0.00362 0.00556 0.00674
Cl5 -0.00155 -0.00026 -0.00101
Cl6 0.00343 -0.00294 -0.00670
Cl7 0.00124 -0.00045 -0.00093
Cl8 -0.00985 -0.00294 0.00437
Cl9 0.00517 0.00610 -0.00196
Cl10 0.00176 -0.00293 0.00120
Cl11 -0.00037 -0.00150 0.00020
Cl12 -0.00407 0.00017 -0.00034
Cl13 0.00011 -0.00069 -0.00081
Cl14 0.00013 0.00361 0.00063
Cl15 0.00771 0.00090 0.00127
Cl16 0.00003 -0.00126 0.00062
Cl17 0.00154 0.00024 0.00035
Cl18 0.00060 0.00596 0.00559
Cl19 0.00060 -0.00097 -0.00137
Cl20 -0.00032 0.00258 -0.00277
Pt1 0.02007 0.02396 0.02634
Pt2 -0.00078 0.00299 0.00047
Pb1 0.00136 0.00013 -0.00071
Pb2 0.00096 -0.00192 0.00115
Pb3 0.00173 -0.00161 0.00106
Pb4 -0.00089 0.00126 0.00130
Pb5 0.00060 0.00029 0.00449
Pb6 -0.00072 0.00008 0.00038

Cl2 moved by -0.00192 -0.00816 -0.01244; energy -118261.754062
Cl1 0.00104 0.00153 0.00094
Cl2 0.02768 0.03791 0.03931
Cl3 -0.00063 -0.00118 0.00085
Cl4 0.00269 -0.00343 -0.00504
Cl5 -0.00079 -0.00034 0.00091
Cl6 -0.00256 0.00487 0.00739
Cl7 0.00122 -0.00050 -0.00083
Cl8 0.00743 0.00342 -0.00433
Cl9 -0.00601 -0.00410 0.00150
Cl10 -0.00248 0.00082 -0.00173
Cl11 0.00043 -0.00032 0.00007
Cl12 0.00414 0.00163 0.00060
Cl13 -0.00055 0.00045 -0.00024
Cl14 -0.00055 -0.00323 -0.00167
Cl15 -0.00593 -0.00369 0.00046
Cl16 0.00070 -0.00063 0.00004
Cl17 -0.00162 -0.00146 -0.00061
Cl18 -0.00083 -0.00472 -0.00579
Cl19 0.00051 -0.00167 -0.00107
Cl20 0.00143 0.00002 0.00041
Pt1 -0.02320 -0.02718 -0.02579
Pt2 -0.00260 0.00039 0.00003
Pb1 0.00146 -0.00003 0.00055
Pb2 0.00200 0.00185 -0.00066
Pb3 -0.00081 -0.00161 0.00012
Pb4 0.00182 0.00198 -0.00005
Pb5 -0.00266 -0.00224 -0.00500
Pb6 -0.00134 0.00144 -0.00033

Cl3 moved by 0.01210 -0.00887 0.00000; energy -118261.754230
Cl1 0.00240 0.00516 0.00234
Cl2 0.00168 0.00074 -0.00110
Cl3 -0.03213 0.01408 -0.00156
Cl4 -0.00012 0.00126 0.00115
Cl5 0.00341 -0.00213 0.00043
Cl6 0.00231 -0.00039 -0.00107
Cl7 0.00194 0.00026 -0.00044
Cl8 -0.00114 0.00034 -0.00009
Cl9 0.00180 -0.00522 -0.00057
Cl10 0.00027 -0.00063 -0.00025
Cl11 0.00062 -0.00036 0.00409
Cl12 0.00076 -0.00160 0.00060
Cl13 0.00327 0.00204 0.00158
Cl14 0.00254 -0.00746 0.00680
Cl15 0.00071 -0.00205 0.00092
Cl16 0.00071 -0.00137 -0.00059
Cl17 0.00755 -0.00142 -0.00511
Cl18 -0.00099 -0.00052 0.00175
Cl19 -0.00140 -0.00179 -0.00209
Cl20 0.00225 0.00339 -0.00304
Pt1 -0.00469 -0.00080 0.00003
Pt2 -0.00243 0.00086 -0.00038
Pb1 -0.00029 -0.00018 -0.00225
Pb2 -0.00058 0.00196 0.00059
Pb3 -0.00021 -0.00257 0.00038
Pb4 0.00598 -0.00080 0.00207
Pb5 -0.00105 -0.00123 -0.00026
Pb6 0.00683 0.00041 -0.00392

Cl3 moved by -0.01210 0.00887 0.00000; energy -118261.754221
Cl1 -0.00033 -0.00239 -0.00053
Cl2 0.00078 0.00021 -0.00066
Cl3 0.03129 -0.01681 0.00310
Cl4 -0.00096 0.00094 0.00065
Cl5 -0.00577 0.00157 -0.00058
Cl6 -0.00162 0.00229 0.00175
Cl7 0.00050 -0.00116 -0.00142
Cl8 -0.00116 0.00022 -0.00002
Cl9 -0.00257 0.00745 0.00003
Cl10 -0.00102 -0.00147 -0.00033
Cl11 -0.00056 -0.00144 -0.00379
Cl12 -0.00071 0.00345 -0.00032
Cl13 -0.00375 -0.00235 -0.00270
Cl14 -0.00292 0.00761 -0.00771
Cl15 0.00133 -0.00066 0.00089
Cl16 0.00002 -0.00052 0.00125
Cl17 -0.00788 0.00022 0.00497
Cl18 0.00088 0.00177 -0.00202
Cl19 0.00248 -0.00089 -0.00038
Cl20 -0.00114 -0.00075 0.00062
Pt1 0.00134 -0.00254 0.00049
Pt2 -0.00096 0.00246 0.00092
Pb1 0.00275 0.00063 0.00196
Pb2 0.00338 -0.00206 -0.00072
Pb3 0.00117 -0.00065 0.00087
Pb4 -0.00464 0.00414 -0.00062
Pb5 -0.00100 -0.00027 0.00029
Pb6 -0.00891 0.00100 0.00402

Cl3 moved by 0.01210 0.00887 0.00000; energy -118261.754143
Cl1 0.00416 0.00649 0.00194
Cl2 0.00198 0.00057 -0.00091
Cl3 -0.03778 -0.02396 0.00742
Cl4 -0.00026 0.00113 0.00068
Cl5 0.00039 -0.00080 0.00007
Cl6 0.00361 -0.00093 -0.00158
Cl7 0.00237 0.00303 -0.00501
Cl8 -0.00074 0.00028 0.00008
Cl9 -0.00306 0.00707 -0.00073
Cl10 0.00176 -0.00092 -0.00205
Cl11 0.00099 0.00046 0.00557
Cl12 -0.00132 0.00573 -0.00007
Cl13 0.00505 0.00197 0.00247
Cl14 -0.00270 -0.00258 0.00025
Cl15 0.00086 -0.00173 0.00096
Cl16 0.00104 -0.00094 0.00069
Cl17 0.00588 -0.00272 -0.00278
Cl18 -0.00065 0.00144 -0.00265
Cl19 -0.00320 -0.00397 0.00062
Cl20 0.00468 0.00465 -0.00412
Pt1 -0.00033 -0.00602 0.00123
Pt2 -0.00402 -0.00005 0.00103
Pb1 0.00161 0.00389 -0.00054
Pb2 -0.00103 0.00055 0.00068
Pb3 -0.00080 -0.00347 0.00123
Pb4 0.01307 0.00495 0.00532
Pb5 -0.00192 -0.00181 0.00080
Pb6 0.01034 0.00768 -0.01058

Cl3 moved by -0.01210 -0.00887 0.00000; energy -118261.754177
Cl1 -0.00210 -0.00374 -0.00011
Cl2 0.00048 0.00038 -0.00085
Cl3 0.03646 0.02167 -0.00711
Cl4 -0.00082 0.00107 0.00112
Cl5 -0.00266 0.00022 -0.00016
Cl6 -0.00285 0.00279 0.00222
Cl7 0.00007 -0.00400 0.00328
Cl8 -0.00156 0.00028 -0.00019
Cl9 0.00229 -0.00491 0.00018
Cl10 -0.00254 -0.00116 0.00150
Cl11 -0.00092 -0.00226 -0.00522
Cl12 0.00139 -0.00393 0.00036
Cl13 -0.00562 -0.00224 -0.00364
Cl14 0.00223 0.00285 -0.00136
Cl15 0.00117 -0.00101 0.00086
Cl16 -0.00030 -0.00093 -0.00001
Cl17 -0.00606 0.00152 0.00253
Cl18 0.00050 -0.00022 0.00237
Cl19 0.00430 0.00135 -0.00308
Cl20 -0.00343 -0.00191 0.00164
Pt1 -0.00309 0.00266 -0.00071
Pt2 0.00066 0.00337 -0.00054
Pb1 0.00100 -0.00369 0.00036
Pb2 0.00382 -0.00068 -0.00082
Pb3 0.00175 0.00024 0.00002
Pb4 -0.01121 -0.00153 -0.00338
Pb5 -0.00011 0.00032 -0.00077
Pb6 -0.01285 -0.00653 0.01151

Cl3 moved by 0.00192 0.00816 0.01244; energy -118261.754111
Cl1 0.00059 0.00343 0.00231
Cl2 0.00177 0.00051 -0.00087
Cl3 -0.00628 -0.01253 -0.05123
Cl4 -0.00054 0.00138 0.00123
Cl5 0.00011 -0.00034 0.00097
Cl6 0.00312 -0.00073 -0.00118
Cl7 0.00075 -0.00138 0.00103
Cl8 -0.00103 0.00021 0.00001
Cl9 -0.00275 0.00820 0.00035
Cl10 -0.00034 -0.00063 -0.00006
Cl11 0.00054 -0.00051 0.00334
Cl12 -0.00098 0.00384 -0.00010
Cl13 0.00460 0.00200 0.00216
Cl14 0.00007 -0.00322 0.00071
Cl15 0.00097 -0.00174 0.00092
Cl16 -0.00024 0.00033 0.00293
Cl17 -0.00142 -0.00020 -0.00065
Cl18 -0.00082 -0.00149 0.00343
Cl19 -0.00117 0.00021 0.00715
Cl20 0.00023 0.00152 -0.00178
Pt1 -0.00013 -0.00449 -0.00017
Pt2 -0.00080 0.00094 -0.00102
Pb1 -0.00505 0.00685 -0.00132
Pb2 0.00157 -0.00032 -0.00164
Pb3 0.00099 -0.00473 -0.00168
Pb4 0.01705 0.00723 0.01594
Pb5 -0.00170 -0.00019 -0.00003
Pb6 -0.00912 -0.00417 0.01924

Cl3 moved by -0.00192 -0.00816 -0.01244; energy -118261.754112
Cl1 0.00146 -0.00068 -0.00049
Cl2 0.00068 0.00044 -0.00090
Cl3 0.00455 0.01039 0.05230
Cl4 -0.00055 0.00081 0.00056
Cl5 -0.00238 -0.00024 -0.00108
Cl6 -0.00235 0.00260 0.00182
Cl7 0.00173 0.00045 -0.00282
Cl8 -0.00127 0.00036 -0.00012
Cl9 0.00197 -0.00595 -0.00089
Cl10 -0.00041 -0.00146 -0.00052
Cl11 -0.00047 -0.00130 -0.00302
Cl12 0.00104 -0.00203 0.00039
Cl13 -0.00516 -0.00227 -0.00328
Cl14 -0.00052 0.00347 -0.00180
Cl15 0.00106 -0.00100 0.00090
Cl16 0.00100 -0.00228 -0.00240
Cl17 0.00134 -0.00106 0.00034
Cl18 0.00071 0.00277 -0.00375
Cl19 0.00222 -0.00280 -0.00929
Cl20 0.00084 0.00110 -0.00063
Pt1 -0.00326 0.00115 0.00066
Pt2 -0.00262 0.00239 0.00152
Pb1 0.00782 -0.00678 0.00112
Pb2 0.00119 0.00020 0.00155
Pb3 0.00002 0.00151 0.00291
Pb4 -0.01510 -0.00386 -0.01416
Pb5 -0.00033 -0.00130 0.00006
Pb6 0.00681 0.00536 -0.01899

Cl5 moved by 0.01210 -0.00887 0.00000; energy -118261.754056
Cl1 -0.00374 0.00542 0.01072
Cl2 -0.00008 0.00036 -0.00100
Cl3 0.00340 -0.00387 0.00339
Cl4 -0.00031 0.00085 0.00077
Cl5 -0.05051 0.02703 -0.02291
Cl6 0.00051 0.00155 0.00112
Cl7 0.00347 -0.00039 -0.01193
Cl8 -0.00115 0.00035 0.00007
Cl9 0.00200 0.00296 0.00165
Cl10 -0.00083 -0.00222 0.00339
Cl11 -0.00083 -0.00009 -0.00210
Cl12 -0.00021 0.00155 0.00010
Cl13 -0.00091 -0.00240 -0.00108
Cl14 -0.00023 0.00039 -0.00020
Cl15 0.00112 -0.00110 0.00089
Cl16 0.00505 -0.00273 0.00891
Cl17 -0.00097 -0.00083 0.00078
Cl18 0.00395 0.00091 -0.00470
Cl19 0.00063 -0.00141 -0.00124
Cl20 0.00062 0.00119 -0.00070
Pt1 -0.00131 -0.00291 0.00064
Pt2 0.02688 -0.01931 0.01296
Pb1 0.01504 -0.00599 -0.00003
Pb2 0.00048 0.00176 0.00102
Pb3 -0.00002 -0.00076 0.00085
Pb4 -0.00141 -0.00043 -0.00012
Pb5 -0.00142 -0.00130 -0.00016
Pb6 0.00079 0.00142 -0.00108

Cl5 moved by -0.01210 0.00887 0.00000; energy -118261.754085
Cl1 0.00582 -0.00273 -0.00886
Cl2 0.00255 0.00062 -0.00078
Cl3 -0.00445 0.00165 -0.00152
Cl4 -0.00077 0.00134 0.00103
Cl5 0.04695 -0.02725 0.02289
Cl6 0.00024 0.00035 -0.00046
Cl7 -0.00087 -0.00056 0.00997
Cl8 -0.00116 0.00021 -0.00018
Cl9 -0.00273 -0.00084 -0.00217
Cl10 0.00009 0.00012 -0.00398
Cl11 0.00089 -0.00171 0.00242
Cl12 0.00027 0.00028 0.00018
Cl13 0.00048 0.00210 -0.00001
Cl14 -0.00021 -0.00012 -0.00088
Cl15 0.00092 -0.00162 0.00093
Cl16 -0.00454 0.00091 -0.00855
Cl17 0.00085 -0.00042 -0.00104
Cl18 -0.00400 0.00034 0.00434
Cl19 0.00047 -0.00123 -0.00118
Cl20 0.00048 0.00146 -0.00171
Pt1 -0.00208 -0.00044 -0.00013
Pt2 -0.03023 0.02263 -0.01220
Pb1 -0.01114 0.00572 0.00003
Pb2 0.00229 -0.00186 -0.00112
Pb3 0.00100 -0.00246 0.00038
Pb4 0.00236 0.00363 0.00132
Pb5 -0.00065 -0.00022 0.00019
Pb6 -0.00281 0.00010 0.00109

Cl5 moved by 0.01210 0.00887 0.00000; energy -118261.754182
Cl1 -0.00434 -0.00325 0.00537
Cl2 0.00389 0.00560 -0.00497
Cl3 0.00166 -0.00252 0.00267
Cl4 -0.00035 0.00080 0.00084
Cl5 -0.03946 -0.01285 -0.00804
Cl6 0.00206 0.00208 0.00337
Cl7 0.00235 -0.00162 -0.00795
Cl8 -0.00119 0.00027 0.00009
Cl9 0.00049 0.00182 0.00053
Cl10 -0.00158 0.00147 -0.00759
Cl11 0.00124 0.00053 0.00693
Cl12 -0.00016 0.00108 0.00014
Cl13 -0.00125 -0.00126 -0.00091
Cl14 -0.00013 0.00033 -0.00031
Cl15 0.00113 -0.00119 0.00101
Cl16 0.00279 -0.00284 0.00550
Cl17 -0.00077 -0.00098 0.00073
Cl18 0.00208 0.00088 -0.00253
Cl19 0.00062 -0.00133 -0.00119
Cl20 0.00066 0.00102 -0.00102
Pt1 -0.00182 -0.00185 -0.00082
Pt2 0.02309 0.01594 0.00820
Pb1 0.00992 -0.00270 -0.00014
Pb2 0.00129 0.00104 0.00046
Pb3 0.00019 -0.00133 0.00073
Pb4 -0.00081 0.00088 -0.00034
Pb5 -0.00148 -0.00131 -0.00019
Pb6 -0.00010 0.00130 -0.00058

Cl5 moved by -0.01210 -0.00887 0.00000; energy -118261.754215
Cl1 0.00639 0.00600 -0.00358
Cl2 -0.00147 -0.00480 0.00337
Cl3 -0.00273 0.00032 -0.00087
Cl4 -0.00073 0.00141 0.00096
Cl5 0.03686 0.01263 0.00740
Cl6 -0.00131 -0.00020 -0.00265
Cl7 0.00012 0.00061 0.00613
Cl8 -0.00112 0.00029 -0.00020
Cl9 -0.00126 0.00026 -0.00109
Cl10 0.00077 -0.00347 0.00691
Cl11 -0.00119 -0.00242 -0.00683
Cl12 0.00022 0.00073 0.00015
Cl13 0.00081 0.00098 -0.00017
Cl14 -0.00031 -0.00005 -0.00076
Cl15 0.00092 -0.00152 0.00081
Cl16 -0.00208 0.00103 -0.00493
Cl17 0.00066 -0.00029 -0.00100
Cl18 -0.00219 0.00037 0.00224
Cl19 0.00048 -0.00131 -0.00123
Cl20 0.00043 0.00161 -0.00139
Pt1 -0.00156 -0.00147 0.00132
Pt2 -0.02638 -0.01261 -0.00696
Pb1 -0.00689 0.00261 0.00007
Pb2 0.00152 -0.00115 -0.00056
Pb3 0.00080 -0.00190 0.00049
Pb4 0.00176 0.00233 0.00159
Pb5 -0.00057 -0.00019 0.00020
Pb6 -0.00195 0.00021 0.00061

Cl5 moved by 0.00192 0.00816 0.01244; energy -118261.753496
Cl1 0.00414 -0.00425 0.01846
Cl2 0.00111 0.00060 -0.00194
Cl3 -0.00055 -0.00108 0.00208
Cl4 -0.00048 0.00091 0.00090
Cl5 -0.01832 -0.00740 -0.14984
Cl6 0.00280 0.00331 0.00375
Cl7 -0.00221 -0.00026 0.00483
Cl8 -0.00104 0.00024 -0.00005
Cl9 -0.00042 0.00102 -0.00020
Cl10 -0.00174 -0.00303 -0.00338
Cl11 0.00228 0.00273 0.00641
Cl12 -0.00001 0.00107 0.00023
Cl13 -0.00081 -0.00074 -0.00062
Cl14 -0.00015 0.00076 -0.00039
Cl15 0.00106 -0.00128 0.00088
Cl16 0.00388 -0.00258 0.00042
Cl17 0.00073 -0.00196 0.00097
Cl18 0.00138 0.00077 -0.00139
Cl19 0.00055 -0.00156 -0.00144
Cl20 0.00054 0.00139 -0.00036
Pt1 -0.00146 -0.00213 0.00097
Pt2 0.01143 0.01181 0.11930
Pb1 -0.00317 0.00222 0.00123
Pb2 0.00110 0.00179 0.00056
Pb3 0.00080 -0.00160 0.00057
Pb4 -0.00080 -0.00257 -0.00104
Pb5 -0.00160 -0.00052 -0.00052
Pb6 0.00098 0.00235 -0.00040

Cl5 moved by -0.00192 -0.00816 -0.01244; energy -118261.753474
Cl1 -0.00219 0.00716 -0.01708
Cl2 0.00140 0.00040 0.00014
Cl3 -0.00057 -0.00110 -0.00028
Cl4 -0.00060 0.00129 0.00090
Cl5 0.01724 0.00568 0.15801
Cl6 -0.00193 -0.00133 -0.00297
Cl7 0.00474 -0.00066 -0.00670
Cl8 -0.00127 0.00033 -0.00006
Cl9 -0.00037 0.00106 -0.00037
Cl10 0.00101 0.00094 0.00299
Cl11 -0.00233 -0.00470 -0.00641
Cl12 0.00007 0.00074 0.00006
Cl13 0.00038 0.00046 -0.00046
Cl14 -0.00029 -0.00050 -0.00065
Cl15 0.00098 -0.00144 0.00093
Cl16 -0.00316 0.00071 0.00030
Cl17 -0.00081 0.00069 -0.00124
Cl18 -0.00152 0.00048 0.00112
Cl19 0.00055 -0.00107 -0.00097
Cl20 0.00055 0.00126 -0.00207
Pt1 -0.00194 -0.00120 -0.00045
Pt2 -0.01591 -0.00759 -0.12661
Pb1 0.00583 -0.00202 -0.00128
Pb2 0.00170 -0.00191 -0.00073
Pb3 0.00016 -0.00165 0.00067
Pb4 0.00179 0.00581 0.00223
Pb5 -0.00045 -0.00100 0.00057
Pb6 -0.00306 -0.00084 0.00040

Cl6 moved by 0.01210 -0.00887 0.00000; energy -118261.753839
Cl1 0.00001 0.00027 0.00039
Cl2 0.01443 0.01005 -0.00344
Cl3 0.00320 0.00001 0.00340
Cl4 -0.00020 0.00068 0.00088
Cl5 -0.00088 0.00051 0.00004
Cl6 -0.10418 0.00355 0.01433
Cl7 0.00105 -0.00026 -0.00127
Cl8 0.00107 0.00196 0.00295
Cl9 0.01159 -0.00110 -0.00228
Cl10 -0.00021 -0.00133 -0.00033
Cl11 -0.00022 -0.00120 -0.00060
Cl12 -0.00495 0.00028 0.00090
Cl13 -0.00032 -0.00241 -0.00103
Cl14 0.00164 0.00208 -0.00131
Cl15 0.00191 -0.00015 -0.00215
Cl16 0.00013 -0.00101 0.00042
Cl17 0.00127 -0.00324 0.00109
Cl18 0.00043 0.00070 -0.00049
Cl19 0.00607 -0.00126 -0.00564
Cl20 0.00154 -0.00213 0.00096
Pt1 0.06834 -0.00528 -0.00942
Pt2 -0.00081 0.00265 0.00090
Pb1 0.00023 0.00260 0.00167
Pb2 0.00057 -0.00154 -0.00307
Pb3 0.00068 -0.00036 0.00185
Pb4 0.00322 -0.00633 -0.00035
Pb5 -0.00231 0.00217 0.00198
Pb6 -0.00329 0.00010 -0.00038

Cl6 moved by -0.01210 0.00887 0.00000; energy -118261.753854
Cl1 0.00204 0.00248 0.00143
Cl2 -0.01185 -0.00888 0.00165
Cl3 -0.00435 -0.00223 -0.00165
Cl4 -0.00089 0.00153 0.00090
Cl5 -0.00142 -0.00107 -0.00013
Cl6 0.10211 -0.00333 -0.01312
Cl7 0.00140 -0.00068 -0.00049
Cl8 -0.00340 -0.00137 -0.00305
Cl9 -0.01181 0.00310 0.00164
Cl10 -0.00056 -0.00076 -0.00022
Cl11 0.00028 -0.00061 0.00090
Cl12 0.00495 0.00155 -0.00060
Cl13 -0.00013 0.00212 -0.00006
Cl14 -0.00218 -0.00187 0.00028
Cl15 0.00007 -0.00256 0.00400
Cl16 0.00061 -0.00088 0.00024
Cl17 -0.00143 0.00201 -0.00139
Cl18 -0.00054 0.00055 0.00019
Cl19 -0.00510 -0.00137 0.00333
Cl20 -0.00047 0.00486 -0.00344
Pt1 -0.06867 0.00302 0.00928
Pt2 -0.00257 0.00068 -0.00041
Pb1 0.00260 -0.00254 -0.00184
Pb2 0.00223 0.00146 0.00298
Pb3 0.00029 -0.00287 -0.00064
Pb4 -0.00278 0.00996 0.00175
Pb5 0.00028 -0.00371 -0.00195
Pb6 0.00129 0.00141 0.00042

Cl6 moved by 0.01210 0.00887 0.00000; energy -118261.753330
Cl1 0.00015 -0.00012 0.00090
Cl2 0.02310 0.00272 -0.00560
Cl3 0.00089 -0.00050 0.00176
Cl4 0.00013 0.00109 -0.00074
Cl5 0.00038 0.00104 0.00274
Cl6 -0.14950 -0.06096 0.02217
Cl7 0.00125 -0.00047 -0.00098
Cl8 0.00388 0.00184 0.00484
Cl9 0.00151 -0.00252 -0.00059
Cl10 -0.00013 -0.00132 -0.00032
Cl11 -0.00019 -0.00097 -0.00050
Cl12 0.00226 0.00608 -0.00087
Cl13 0.00044 -0.00027 -0.00070
Cl14 0.00262 0.00203 -0.00159
Cl15 0.00197 -0.00148 -0.00386
Cl16 0.00023 -0.00102 0.00038
Cl17 0.00229 0.00202 0.00033
Cl18 -0.00104 0.00039 0.00050
Cl19 0.00393 -0.00122 -0.00370
Cl20 0.00017 0.00069 -0.00064
Pt1 0.11052 0.04708 -0.01520
Pt2 -0.00055 0.00329 0.00006
Pb1 0.00161 -0.00121 -0.00056
Pb2 0.00014 -0.00179 -0.00450
Pb3 0.00075 -0.00097 0.00158
Pb4 -0.00249 0.00306 0.00240
Pb5 -0.00202 0.00293 0.00321
Pb6 -0.00228 0.00057 -0.00049

Cl6 moved by -0.01210 -0.00887 0.00000; energy -118261.753353
Cl1 0.00189 0.00288 0.00088
Cl2 -0.01999 -0.00169 0.00370
Cl3 -0.00196 -0.00170 0.00004
Cl4 -0.00120 0.00111 0.00254
Cl5 -0.00272 -0.00162 -0.00296
Cl6 0.14037 0.05977 -0.01962
Cl7 0.00120 -0.00048 -0.00077
Cl8 -0.00610 -0.00126 -0.00485
Cl9 -0.00236 0.00456 0.00006
Cl10 -0.00063 -0.00076 -0.00024
Cl11 0.00025 -0.00084 0.00080
Cl12 -0.00213 -0.00416 0.00113
Cl13 -0.00087 0.00000 -0.00038
Cl14 -0.00321 -0.00180 0.00058
Cl15 -0.00001 -0.00129 0.00566
Cl16 0.00050 -0.00086 0.00029
Cl17 -0.00236 -0.00335 -0.00059
Cl18 0.00093 0.00086 -0.00078
Cl19 -0.00285 -0.00142 0.00129
Cl20 0.00094 0.00195 -0.00178
Pt1 -0.10459 -0.04728 0.01397
Pt2 -0.00284 0.00000 0.00048
Pb1 0.00112 0.00131 0.00047
Pb2 0.00269 0.00168 0.00433
Pb3 0.00021 -0.00224 -0.00039
Pb4 0.00354 0.00008 -0.00122
Pb5 -0.00001 -0.00440 -0.00316
Pb6 0.00022 0.00096 0.00053

Cl6 moved by 0.00192 0.00816 0.01244; energy -118261.754220
Cl1 0.00111 0.00120 0.00137
Cl2 0.00496 -0.00319 -0.00822
Cl3 -0.00290 -0.00155 -0.00061
Cl4 -0.00061 0.00036 0.00215
Cl5 0.00147 0.00165 0.00344
Cl6 -0.02070 -0.02776 -0.02218
Cl7 0.00141 -0.00074 -0.00064
Cl8 0.00800 0.00298 0.00204
Cl9 -0.00477 0.00027 -0.00026
Cl10 -0.00043 -0.00105 -0.00039
Cl11 -0.00006 -0.00091 0.00032
Cl12 0.00306 0.00308 -0.00107
Cl13 0.00036 0.00180 -0.00023
Cl14 0.00043 -0.00013 -0.00044
Cl15 -0.00662 -0.00424 0.00503
Cl16 0.00046 -0.00093 0.00032
Cl17 0.00014 0.00160 -0.00079
Cl18 -0.00123 0.00041 0.00068
Cl19 -0.00117 -0.00125 0.00036
Cl20 0.00081 0.00117 -0.00128
Pt1 0.01603 0.02241 0.02065
Pt2 -0.00128 0.00230 -0.00034
Pb1 0.00251 -0.00295 -0.00141
Pb2 0.00075 -0.00042 -0.00053
Pb3 0.00065 -0.00208 0.00009
Pb4 -0.00130 0.00703 0.00176
Pb5 -0.00075 -0.00019 0.00032
Pb6 -0.00034 0.00112 -0.00012

Cl6 moved by -0.00192 -0.00816 -0.01244; energy -118261.754193
Cl1 0.00091 0.00152 0.00044
Cl2 -0.00253 0.00412 0.00642
Cl3 0.00184 -0.00065 0.00242
Cl4 -0.00048 0.00182 -0.00034
Cl5 -0.00390 -0.00230 -0.00364
Cl6 0.02147 0.02995 0.02315
Cl7 0.00104 -0.00021 -0.00113
Cl8 -0.01001 -0.00236 -0.00205
Cl9 0.00401 0.00183 -0.00027
Cl10 -0.00034 -0.00103 -0.00017
Cl11 0.00011 -0.00090 -0.00002
Cl12 -0.00296 -0.00124 0.00132
Cl13 -0.00081 -0.00213 -0.00086
Cl14 -0.00090 0.00039 -0.00061
Cl15 0.00878 0.00160 -0.00333
Cl16 0.00028 -0.00096 0.00034
Cl17 -0.00026 -0.00287 0.00051
Cl18 0.00115 0.00084 -0.00099
Cl19 0.00229 -0.00139 -0.00280
Cl20 0.00029 0.00144 -0.00112
Pt1 -0.01967 -0.02597 -0.02023
Pt2 -0.00211 0.00103 0.00084
Pb1 0.00031 0.00304 0.00126
Pb2 0.00202 0.00032 0.00045
Pb3 0.00034 -0.00114 0.00115
Pb4 0.00215 -0.00383 -0.00059
Pb5 -0.00131 -0.00132 -0.00031
Pb6 -0.00171 0.00037 0.00014

Cl9 moved by 0.01210 -0.00887 0.00000; energy -118261.753439
Cl1 0.00198 0.00140 0.00185
Cl2 -0.00156 0.00340 -0.00062
Cl3 -0.00068 -0.01070 -0.00022
Cl4 0.00106 0.00023 0.00041
Cl5 -0.00050 -0.00075 0.00015
Cl6 0.00910 -0.00488 -0.00084
Cl7 0.00142 -0.00068 -0.00031
Cl8 -0.00149 -0.00107 -0.00362
Cl9 -0.07232 0.13401 -0.01232
Cl10 -0.00017 -0.00104 -0.00043
Cl11 0.00010 -0.00035 0.00010
Cl12 0.00205 -0.01894 0.00164
Cl13 0.00135 0.00278 0.00036
Cl14 -0.00095 -0.00045 -0.00043
Cl15 0.00307 -0.00561 0.00599
Cl16 0.00038 -0.00100 0.00024
Cl17 0.00096 -0.00073 -0.00050
Cl18 -0.00063 0.00001 -0.00116
Cl19 -0.00120 -0.00425 0.00074
Cl20 0.00537 -0.00011 -0.00354
Pt1 0.05109 -0.09934 0.00560
Pt2 -0.00157 0.00167 -0.00044
Pb1 0.00770 0.00229 0.00444
Pb2 0.00064 -0.00023 0.00013
Pb3 -0.00140 -0.00255 -0.00276
Pb4 0.00004 0.00357 0.00052
Pb5 -0.00399 -0.00151 0.00342
Pb6 0.00017 0.00481 0.00160

Cl9 moved by -0.01210 0.00887 0.00000; energy -118261.753434
Cl1 0.00008 0.00133 0.00002
Cl2 0.00404 -0.00262 -0.00115
Cl3 -0.00045 0.00825 0.00198
Cl4 -0.00214 0.00197 0.00138
Cl5 -0.00178 0.00017 -0.00023
Cl6 -0.00867 0.00700 0.00154
Cl7 0.00104 -0.00027 -0.00144
Cl8 -0.00081 0.00159 0.00352
Cl9 0.07406 -0.13969 0.01194
Cl10 -0.00060 -0.00105 -0.00013
Cl11 -0.00004 -0.00146 0.00019
Cl12 -0.00198 0.02127 -0.00139
Cl13 -0.00179 -0.00304 -0.00145
Cl14 0.00050 0.00067 -0.00064
Cl15 -0.00103 0.00293 -0.00427
Cl16 0.00037 -0.00089 0.00041
Cl17 -0.00107 -0.00050 0.00021
Cl18 0.00051 0.00124 0.00086
Cl19 0.00227 0.00160 -0.00312
Cl20 -0.00410 0.00270 0.00101
Pt1 -0.05681 0.10357 -0.00510
Pt2 -0.00181 0.00168 0.00091
Pb1 -0.00493 -0.00226 -0.00463
Pb2 0.00217 0.00012 -0.00023
Pb3 0.00236 -0.00067 0.00402
Pb4 0.00088 -0.00024 0.00069
Pb5 0.00194 -0.00005 -0.00332
Pb6 -0.00221 -0.00334 -0.00161

Cl9 moved by 0.01210 0.00887 0.00000; energy -118261.754015
Cl1 0.00181 0.00155 0.00237
Cl2 0.00295 0.01554 -0.00177
Cl3 -0.00092 0.00169 0.00182
Cl4 0.00067 -0.00009 -0.00033
Cl5 0.00143 -0.00184 0.00054
Cl6 0.00505 -0.00640 -0.00037
Cl7 0.00185 -0.00150 0.00172
Cl8 -0.00246 0.00258 0.00174
Cl9 -0.02568 -0.07145 -0.00915
Cl10 -0.00036 -0.00078 -0.00023
Cl11 0.00017 -0.00031 0.00005
Cl12 -0.00882 0.00619 -0.00092
Cl13 0.00182 0.00713 0.00081
Cl14 -0.00008 0.00015 -0.00038
Cl15 0.00014 -0.00237 0.00035
Cl16 0.00078 -0.00098 0.00020
Cl17 0.00101 0.00082 -0.00151
Cl18 -0.00109 0.00033 0.00061
Cl19 0.00071 0.00028 -0.00253
Cl20 0.00137 0.00076 -0.00215
Pt1 0.01381 0.04732 0.00131
Pt2 -0.00195 0.00169 -0.00103
Pb1 0.00907 0.00154 0.00629
Pb2 0.00124 0.00010 -0.00023
Pb3 0.00083 -0.00300 0.00132
Pb4 0.00006 0.00084 0.00102
Pb5 -0.00300 0.00033 0.00174
Pb6 -0.00038 -0.00011 -0.00128

Cl9 moved by -0.01210 -0.00887 0.00000; energy -118261.754003
Cl1 0.00024 0.00117 -0.00055
Cl2 -0.00037 -0.01399 -0.00005
Cl3 -0.00018 -0.00401 -0.00005
Cl4 -0.00173 0.00227 0.00211
Cl5 -0.00378 0.00131 -0.00065
Cl6 -0.00445 0.00836 0.00107
Cl7 0.00059 0.00058 -0.00353
Cl8 0.00012 -0.00204 -0.00186
Cl9 0.02603 0.07300 0.00921
Cl10 -0.00041 -0.00131 -0.00033
Cl11 -0.00010 -0.00150 0.00023
Cl12 0.00882 -0.00435 0.00121
Cl13 -0.00227 -0.00752 -0.00191
Cl14 -0.00036 0.00013 -0.00070
Cl15 0.00192 -0.00043 0.00150
Cl16 -0.00006 -0.00090 0.00046
Cl17 -0.00119 -0.00213 0.00125
Cl18 0.00099 0.00093 -0.00089
Cl19 0.00039 -0.00292 0.00013
Cl20 -0.00031 0.00186 -0.00023
Pt1 -0.01761 -0.05031 -0.00082
Pt2 -0.00141 0.00165 0.00154
Pb1 -0.00679 -0.00165 -0.00690
Pb2 0.00157 -0.00022 0.00012
Pb3 0.00014 -0.00019 -0.00011
Pb4 0.00091 0.00236 0.00022
Pb5 0.00100 -0.00176 -0.00180
Pb6 -0.00170 0.00161 0.00133

Cl9 moved by 0.00192 0.00816 0.01244; energy -118261.753890
Cl1 0.00172 0.00156 0.00231
Cl2 0.00290 0.00595 -0.00228
Cl3 -0.00108 0.00383 0.00255
Cl4 -0.00140 0.00208 0.00163
Cl5 0.00138 -0.00171 0.00056
Cl6 -0.00161 0.00034 -0.00018
Cl7 0.00159 -0.00143 0.00143
Cl8 -0.00362 0.00991 0.00451
Cl9 0.00332 -0.08899 -0.03831
Cl10 -0.00051 -0.00105 -0.00015
Cl11 0.00004 -0.00130 0.00036
Cl12 -0.00624 0.01254 -0.00797
Cl13 0.00012 0.00588 0.00028
Cl14 0.00021 0.00011 -0.00030
Cl15 0.00363 -0.00871 0.00224
Cl16 0.00054 -0.00095 0.00019
Cl17 -0.00045 -0.00001 -0.00104
Cl18 -0.00061 0.00167 0.00304
Cl19 0.00097 -0.00179 -0.00013
Cl20 -0.00121 0.00217 -0.00123
Pt1 -0.01064 0.06035 0.02450
Pt2 -0.00155 0.00192 -0.00069
Pb1 0.00941 0.00268 0.00811
Pb2 0.00128 -0.00045 -0.00154
Pb3 0.00225 -0.00286 0.00290
Pb4 0.00083 0.00058 0.00013
Pb5 -0.00066 -0.00121 0.00104
Pb6 -0.00060 -0.00111 -0.00197

Cl9 moved by -0.00192 -0.00816 -0.01244; energy -118261.753882
Cl1 0.00034 0.00116 -0.00049
Cl2 -0.00046 -0.00497 0.00045
Cl3 0.00001 -0.00624 -0.00080
Cl4 0.00031 0.00013 0.00016
Cl5 -0.00374 0.00118 -0.00068
Cl6 0.00238 0.00149 0.00083
Cl7 0.00085 0.00050 -0.00324
Cl8 0.00119 -0.00894 -0.00442
Cl9 -0.00262 0.08900 0.03876
Cl10 -0.00026 -0.00104 -0.00041
Cl11 0.00003 -0.00051 -0.00008
Cl12 0.00622 -0.01057 0.00813
Cl13 -0.00057 -0.00625 -0.00138
Cl14 -0.00065 0.00018 -0.00078
Cl15 -0.00159 0.00596 -0.00047
Cl16 0.00019 -0.00093 0.00047
Cl17 0.00035 -0.00124 0.00077
Cl18 0.00051 -0.00048 -0.00346
Cl19 0.00014 -0.00083 -0.00235
Cl20 0.00232 0.00046 -0.00118
Pt1 0.00648 -0.06161 -0.02424
Pt2 -0.00181 0.00142 0.00121
Pb1 -0.00718 -0.00279 -0.00860
Pb2 0.00151 0.00033 0.00146
Pb3 -0.00128 -0.00034 -0.00164
Pb4 0.00016 0.00264 0.00108
Pb5 -0.00133 -0.00027 -0.00108
Pb6 -0.00148 0.00259 0.00200

Cl11 moved by 0.01210 -0.00887 0.00000; energy -118261.754153
Cl1 -0.00023 -0.00171 0.00333
Cl2 0.00128 0.00059 -0.00093
Cl3 -0.00044 -0.00126 0.00121
Cl4 0.00000 -0.00117 0.00045
Cl5 -0.00182 0.00078 -0.00108
Cl6 0.00026 0.00085 0.00033
Cl7 0.00493 0.00699 -0.00109
Cl8 -0.00107 0.00048 0.00013
Cl9 -0.00071 0.00106 0.00005
Cl10 -0.00916 -0.00632 -0.00021
Cl11 -0.01318 0.05795 -0.01056
Cl12 0.00000 0.00115 0.00013
Cl13 0.00150 -0.00138 0.00053
Cl14 -0.00040 -0.00045 -0.00103
Cl15 0.00174 -0.00085 0.00068
Cl16 0.00062 -0.00854 -0.00032
Cl17 0.00003 -0.00073 0.00024
Cl18 -0.00089 -0.00040 -0.00092
Cl19 0.00774 0.00032 0.00294
Cl20 0.00224 -0.00141 -0.00005
Pt1 -0.00190 -0.00174 0.00034
Pt2 0.00899 -0.04422 0.00081
Pb1 0.00151 -0.00032 -0.00044
Pb2 -0.00027 0.00104 -0.00087
Pb3 0.00034 0.00007 0.00191
Pb4 0.00179 0.00086 0.00251
Pb5 -0.00271 -0.00102 0.00307
Pb6 -0.00018 -0.00061 -0.00114

Cl11 moved by -0.01210 0.00887 0.00000; energy -118261.754135
Cl1 0.00230 0.00445 -0.00153
Cl2 0.00117 0.00037 -0.00083
Cl3 -0.00060 -0.00094 0.00061
Cl4 -0.00107 0.00332 0.00134
Cl5 -0.00050 -0.00138 0.00094
Cl6 0.00047 0.00104 0.00033
Cl7 -0.00241 -0.00789 -0.00069
Cl8 -0.00124 0.00009 -0.00025
Cl9 -0.00007 0.00103 -0.00060
Cl10 0.00852 0.00427 -0.00035
Cl11 0.01288 -0.06051 0.01078
Cl12 0.00006 0.00066 0.00016
Cl13 -0.00186 0.00108 -0.00157
Cl14 -0.00005 0.00071 -0.00006
Cl15 0.00030 -0.00188 0.00112
Cl16 0.00008 0.00698 0.00102
Cl17 -0.00015 -0.00051 -0.00053
Cl18 0.00076 0.00164 0.00062
Cl19 -0.00683 -0.00303 -0.00545
Cl20 -0.00110 0.00397 -0.00233
Pt1 -0.00146 -0.00160 0.00018
Pt2 -0.01202 0.04818 -0.00022
Pb1 0.00128 0.00044 0.00032
Pb2 0.00304 -0.00115 0.00075
Pb3 0.00062 -0.00329 -0.00066
Pb4 -0.00078 0.00235 -0.00129
Pb5 0.00054 -0.00046 -0.00300
Pb6 -0.00188 0.00210 0.00117

Cl11 moved by 0.01210 0.00887 0.00000; energy -118261.753535
Cl1 0.00066 0.00426 -0.00260
Cl2 0.00097 0.00015 -0.00143
Cl3 0.00093 -0.00044 0.00101
Cl4 -0.00168 0.00620 0.00135
Cl5 -0.00016 0.00147 0.00354
Cl6 0.00000 0.00108 0.00021
Cl7 0.00993 0.00644 -0.00125
Cl8 -0.00166 0.00002 -0.00030
Cl9 0.00013 0.00111 -0.00068
Cl10 0.00165 0.01929 -0.00173
Cl11 -0.06243 -0.13012 -0.00668
Cl12 0.00002 0.00064 0.00020
Cl13 0.00021 -0.00074 0.00010
Cl14 0.00017 0.00163 -0.00031
Cl15 0.00221 -0.00062 -0.00023
Cl16 -0.00268 -0.00301 0.00087
Cl17 0.00033 -0.00051 -0.00052
Cl18 0.00058 0.00166 0.00094
Cl19 0.00956 -0.00094 0.00228
Cl20 -0.00285 0.00485 -0.00120
Pt1 -0.00121 -0.00125 0.00073
Pt2 0.04279 0.09399 0.00345
Pb1 0.00060 0.00000 -0.00021
Pb2 0.00535 -0.00213 0.00256
Pb3 -0.00074 -0.00206 -0.00064
Pb4 0.00009 0.00211 -0.00047
Pb5 0.00057 -0.00318 -0.00117
Pb6 -0.00332 0.00011 0.00217

Cl11 moved by -0.01210 -0.00887 0.00000; energy -118261.753579
Cl1 0.00134 -0.00154 0.00439
Cl2 0.00148 0.00081 -0.00033
Cl3 -0.00201 -0.00176 0.00079
Cl4 0.00062 -0.00400 0.00045
Cl5 -0.00219 -0.00203 -0.00363
Cl6 0.00073 0.00080 0.00045
Cl7 -0.00713 -0.00708 -0.00054
Cl8 -0.00064 0.00055 0.00021
Cl9 -0.00092 0.00098 0.00013
Cl10 -0.00241 -0.02086 0.00114
Cl11 0.06073 0.12090 0.00652
Cl12 0.00005 0.00118 0.00009
Cl13 -0.00063 0.00048 -0.00118
Cl14 -0.00063 -0.00140 -0.00081
Cl15 -0.00022 -0.00214 0.00211
Cl16 0.00337 0.00099 -0.00021
Cl17 -0.00045 -0.00073 0.00022
Cl18 -0.00071 -0.00042 -0.00124
Cl19 -0.00869 -0.00166 -0.00482
Cl20 0.00400 -0.00229 -0.00117
Pt1 -0.00218 -0.00209 -0.00025
Pt2 -0.04440 -0.08386 -0.00245
Pb1 0.00224 0.00012 0.00013
Pb2 -0.00253 0.00203 -0.00265
Pb3 0.00168 -0.00120 0.00187
Pb4 0.00090 0.00110 0.00174
Pb5 -0.00268 0.00173 0.00118
Pb6 0.00128 0.00143 -0.00213

Cl11 moved by 0.00192 0.00816 0.01244; energy -118261.753868
Cl1 -0.00034 -0.00389 0.00001
Cl2 0.00089 -0.00009 -0.00082
Cl3 0.00495 0.00032 0.00258
Cl4 -0.00124 0.00516 0.00136
Cl5 0.00208 0.00682 0.00419
Cl6 -0.00050 0.00112 0.00050
Cl7 0.00392 -0.00056 -0.00196
Cl8 -0.00148 0.00004 -0.00019
Cl9 -0.00005 0.00104 -0.00037
Cl10 0.00434 0.01370 -0.00806
Cl11 -0.03765 -0.09041 -0.03414
Cl12 0.00006 0.00062 0.00020
Cl13 0.00038 -0.00090 0.00014
Cl14 -0.00014 0.00188 -0.00091
Cl15 0.00061 -0.00192 0.00096
Cl16 -0.00149 0.00218 0.00049
Cl17 0.00037 -0.00065 -0.00056
Cl18 -0.00003 0.00097 0.00041
Cl19 0.00692 -0.00140 -0.00032
Cl20 -0.00219 0.00137 0.00154
Pt1 -0.00087 -0.00100 0.00019
Pt2 0.02024 0.07175 0.02825
Pb1 0.00004 0.00062 -0.00097
Pb2 0.00458 -0.00191 0.00232
Pb3 0.00075 -0.00233 -0.00071
Pb4 -0.00121 0.00106 0.00241
Pb5 0.00051 -0.00362 0.00066
Pb6 -0.00345 0.00004 0.00281

Cl11 moved by -0.00192 -0.00816 -0.01244; energy -118261.753889
Cl1 0.00233 0.00652 0.00179
Cl2 0.00157 0.00104 -0.00090
Cl3 -0.00617 -0.00256 -0.00084
Cl4 0.00017 -0.00301 0.00045
Cl5 -0.00428 -0.00707 -0.00413
Cl6 0.00126 0.00076 0.00015
Cl7 -0.00150 -0.00045 0.00019
Cl8 -0.00083 0.00053 0.00009
Cl9 -0.00072 0.00105 -0.00019
Cl10 -0.00505 -0.01562 0.00734
Cl11 0.03663 0.08440 0.03500
Cl12 0.00001 0.00120 0.00009
Cl13 -0.00082 0.00064 -0.00122
Cl14 -0.00031 -0.00165 -0.00018
Cl15 0.00143 -0.00080 0.00084
Cl16 0.00223 -0.00402 0.00015
Cl17 -0.00049 -0.00059 0.00027
Cl18 -0.00006 0.00030 -0.00068
Cl19 -0.00590 -0.00120 -0.00208
Cl20 0.00329 0.00138 -0.00408
Pt1 -0.00251 -0.00235 0.00032
Pt2 -0.02247 -0.06458 -0.02768
Pb1 0.00279 -0.00053 0.00089
Pb2 -0.00179 0.00180 -0.00246
Pb3 0.00021 -0.00092 0.00194
Pb4 0.00212 0.00216 -0.00151
Pb5 -0.00255 0.00207 -0.00072
Pb6 0.00142 0.00149 -0.00281

Cl13 moved by 0.01210 -0.00887 0.00000; energy -118261.754228
Cl1 0.00097 0.00148 0.00140
Cl2 0.00194 0.00099 -0.00061
Cl3 0.00232 0.00020 0.00285
Cl4 -0.00416 0.00226 0.00011
Cl5 -0.00077 -0.00106 0.00026
Cl6 0.00153 0.00038 -0.00032
Cl7 0.00274 -0.00246 0.00035
Cl8 -0.00095 0.00025 0.00041
Cl9 -0.00234 -0.00085 -0.00273
Cl10 -0.00088 -0.00192 -0.00039
Cl11 0.00172 -0.00206 0.00175
Cl12 0.00049 -0.00055 0.00047
Cl13 -0.02003 0.03072 0.00626
Cl14 -0.00024 -0.00060 -0.00040
Cl15 0.00420 -0.00805 0.00335
Cl16 0.00426 -0.00162 -0.00024
Cl17 -0.00059 -0.00082 -0.00367
Cl18 0.00264 0.00571 0.00324
Cl19 0.00283 -0.00434 -0.00766
Cl20 -0.00286 0.00154 0.00001
Pt1 -0.00279 -0.00045 -0.00045
Pt2 -0.00472 0.00449 -0.00088
Pb1 0.00470 -0.00464 -0.00019
Pb2 0.00163 -0.00024 -0.00026
Pb3 0.00501 -0.01528 -0.00114
Pb4 -0.00186 0.00194 0.00012
Pb5 0.00431 -0.00651 -0.00129
Pb6 0.00089 0.00151 -0.00035

Cl13 moved by -0.01210 0.00887 0.00000; energy -118261.754234
Cl1 0.00106 0.00124 0.00042
Cl2 0.00048 -0.00004 -0.00115
Cl3 -0.00337 -0.00238 -0.00104
Cl4 0.00308 0.00000 0.00170
Cl5 -0.00152 0.00053 -0.00036
Cl6 -0.00079 0.00149 0.00097
Cl7 -0.00024 0.00152 -0.00212
Cl8 -0.00135 0.00032 -0.00051
Cl9 0.00155 0.00292 0.00216
Cl10 0.00011 -0.00017 -0.00017
Cl11 -0.00172 0.00027 -0.00151
Cl12 -0.00041 0.00233 -0.00018
Cl13 0.01962 -0.02992 -0.00703
Cl14 -0.00020 0.00086 -0.00068
Cl15 -0.00214 0.00526 -0.00150
Cl16 -0.00342 -0.00031 0.00088
Cl17 0.00050 -0.00043 0.00336
Cl18 -0.00278 -0.00449 -0.00354
Cl19 -0.00171 0.00167 0.00517
Cl20 0.00394 0.00113 -0.00241
Pt1 -0.00059 -0.00288 0.00096
Pt2 0.00131 -0.00113 0.00137
Pb1 -0.00183 0.00496 0.00014
Pb2 0.00114 0.00011 0.00015
Pb3 -0.00387 0.01097 0.00206
Pb4 0.00282 0.00131 0.00112
Pb5 -0.00674 0.00486 0.00131
Pb6 -0.00292 -0.00001 0.00043

Cl13 moved by 0.01210 0.00887 0.00000; energy -118261.754105
Cl1 0.00093 0.00162 0.00046
Cl2 0.00168 0.00061 -0.00113
Cl3 0.00552 0.00010 0.00551
Cl4 0.00334 0.00700 0.00680
Cl5 -0.00327 0.00005 -0.00097
Cl6 -0.00023 0.00253 0.00137
Cl7 0.00141 0.00054 -0.00237
Cl8 -0.00128 0.00018 -0.00048
Cl9 0.00519 0.00359 0.00189
Cl10 -0.00047 -0.00135 -0.00003
Cl11 0.00041 -0.00146 0.00049
Cl12 -0.00020 0.00158 -0.00056
Cl13 -0.02995 -0.04456 -0.01584
Cl14 0.00034 0.00008 -0.00014
Cl15 0.00321 0.00226 -0.00164
Cl16 0.00135 -0.00166 0.00054
Cl17 -0.00159 -0.00098 0.00362
Cl18 0.00756 0.00821 0.00173
Cl19 -0.00028 0.00071 0.00258
Cl20 0.00350 0.00825 -0.00448
Pt1 -0.00189 -0.00316 0.00162
Pt2 -0.00194 0.00190 0.00130
Pb1 0.00246 0.01286 0.00211
Pb2 0.00101 -0.00174 -0.00229
Pb3 0.00416 0.00450 0.00110
Pb4 -0.00068 0.00038 0.00036
Pb5 0.00172 -0.00257 0.00007
Pb6 -0.00198 0.00053 -0.00164

Cl13 moved by -0.01210 -0.00887 0.00000; energy -118261.754110
Cl1 0.00110 0.00111 0.00135
Cl2 0.00078 0.00034 -0.00063
Cl3 -0.00647 -0.00229 -0.00360
Cl4 -0.00444 -0.00491 -0.00516
Cl5 0.00093 -0.00062 0.00084
Cl6 0.00096 -0.00063 -0.00069
Cl7 0.00104 -0.00147 0.00059
Cl8 -0.00103 0.00038 0.00038
Cl9 -0.00593 -0.00147 -0.00240
Cl10 -0.00029 -0.00073 -0.00053
Cl11 -0.00034 -0.00035 -0.00018
Cl12 0.00026 0.00027 0.00085
Cl13 0.03023 0.04407 0.01463
Cl14 -0.00077 0.00019 -0.00094
Cl15 -0.00124 -0.00488 0.00344
Cl16 -0.00061 -0.00023 0.00012
Cl17 0.00147 -0.00030 -0.00392
Cl18 -0.00773 -0.00706 -0.00207
Cl19 0.00134 -0.00332 -0.00493
Cl20 -0.00246 -0.00581 0.00213
Pt1 -0.00150 -0.00024 -0.00115
Pt2 -0.00143 0.00143 -0.00080
Pb1 0.00061 -0.01157 -0.00195
Pb2 0.00176 0.00163 0.00222
Pb3 -0.00304 -0.00812 0.00001
Pb4 0.00168 0.00284 0.00082
Pb5 -0.00482 0.00079 -0.00012
Pb6 -0.00007 0.00097 0.00170

Cl13 moved by 0.00192 0.00816 0.01244; energy -118261.754098
Cl1 0.00108 0.00161 0.00036
Cl2 0.00093 0.00005 -0.00116
Cl3 0.00433 -0.00030 0.00452
Cl4 0.00697 0.00829 0.00789
Cl5 -0.00290 0.00032 -0.00075
Cl6 -0.00073 0.00224 0.00135
Cl7 0.00022 -0.00020 -0.00158
Cl8 -0.00101 0.00032 -0.00033
Cl9 0.00454 0.00346 0.00227
Cl10 -0.00011 -0.00092 0.00009
Cl11 0.00045 -0.00105 0.00045
Cl12 -0.00039 0.00131 -0.00104
Cl13 -0.01348 -0.05090 -0.02623
Cl14 0.00037 0.00019 -0.00018
Cl15 0.00072 0.00563 -0.00195
Cl16 -0.00153 -0.00088 0.00102
Cl17 -0.00121 0.00206 0.00852
Cl18 0.00364 0.00269 -0.00090
Cl19 -0.00103 0.00172 0.00484
Cl20 0.00317 0.00357 -0.00431
Pt1 -0.00166 -0.00268 0.00140
Pt2 -0.00011 0.00057 0.00119
Pb1 0.00059 0.01263 0.00363
Pb2 0.00131 -0.00135 -0.00272
Pb3 0.00040 0.00920 0.00411
Pb4 0.00047 0.00062 -0.00049
Pb5 -0.00149 0.00094 0.00301
Pb6 -0.00352 0.00086 -0.00305

Cl13 moved by -0.00192 -0.00816 -0.01244; energy -118261.754115
Cl1 0.00095 0.00111 0.00145
Cl2 0.00153 0.00091 -0.00060
Cl3 -0.00531 -0.00190 -0.00268
Cl4 -0.00827 -0.00633 -0.00634
Cl5 0.00057 -0.00088 0.00063
Cl6 0.00146 -0.00034 -0.00068
Cl7 0.00222 -0.00077 -0.00018
Cl8 -0.00130 0.00024 0.00021
Cl9 -0.00526 -0.00134 -0.00280
Cl10 -0.00066 -0.00118 -0.00065
Cl11 -0.00038 -0.00078 -0.00014
Cl12 0.00045 0.00053 0.00134
Cl13 0.01272 0.05071 0.02505
Cl14 -0.00080 0.00007 -0.00090
Cl15 0.00136 -0.00838 0.00379
Cl16 0.00226 -0.00101 -0.00037
Cl17 0.00107 -0.00319 -0.00855
Cl18 -0.00369 -0.00140 0.00062
Cl19 0.00213 -0.00436 -0.00728
Cl20 -0.00207 -0.00090 0.00191
Pt1 -0.00173 -0.00070 -0.00092
Pt2 -0.00326 0.00279 -0.00066
Pb1 0.00247 -0.01145 -0.00355
Pb2 0.00154 0.00125 0.00259
Pb3 0.00088 -0.01340 -0.00308
Pb4 0.00050 0.00260 0.00171
Pb5 -0.00083 -0.00258 -0.00300
Pb6 0.00147 0.00067 0.00309

Cl17 moved by 0.01210 -0.00887 0.00000; energy -118261.754093
Cl1 0.00053 0.00108 0.00218
Cl2 0.00598 0.00203 -0.00173
Cl3 0.00749 -0.00167 -0.00167
Cl4 -0.00140 -0.00014 -0.00204
Cl5 -0.00176 -0.00008 0.00158
Cl6 0.00218 -0.00103 -0.00004
Cl7 -0.00032 -0.00279 0.00242
Cl8 0.00210 0.00156 0.00179
Cl9 0.00017 0.00030 -0.00071
Cl10 -0.00151 -0.00088 0.00023
Cl11 0.00027 -0.00081 0.00049
Cl12 -0.00005 -0.00114 -0.00093
Cl13 -0.00107 -0.00070 -0.00299
Cl14 0.00967 -0.00451 -0.00007
Cl15 0.00127 -0.00134 0.00159
Cl16 0.00005 0.00021 -0.00016
Cl17 -0.04691 0.02558 0.00700
Cl18 0.00154 -0.00320 -0.00661
Cl19 0.00425 0.00108 0.00170
Cl20 0.00043 0.00186 -0.00177
Pt1 -0.00297 -0.00217 -0.00021
Pt2 -0.00041 0.00017 -0.00085
Pb1 0.00424 -0.00046 -0.00312
Pb2 0.00805 0.00388 -0.00316
Pb3 0.00162 -0.00220 0.00031
Pb4 -0.00331 0.00078 0.00077
Pb5 0.00028 0.00004 0.00041
Pb6 0.00957 -0.01545 0.00558

Cl17 moved by -0.01210 0.00887 0.00000; energy -118261.754091
Cl1 0.00151 0.00165 -0.00038
Cl2 -0.00364 -0.00112 -0.00004
Cl3 -0.00835 -0.00058 0.00337
Cl4 0.00034 0.00233 0.00384
Cl5 -0.00054 -0.00048 -0.00173
Cl6 -0.00145 0.00294 0.00071
Cl7 0.00277 0.00179 -0.00406
Cl8 -0.00441 -0.00099 -0.00191
Cl9 -0.00095 0.00177 0.00014
Cl10 0.00076 -0.00121 -0.00078
Cl11 -0.00021 -0.00100 -0.00020
Cl12 0.00011 0.00293 0.00121
Cl13 0.00062 0.00049 0.00193
Cl14 -0.01002 0.00476 -0.00099
Cl15 0.00075 -0.00141 0.00022
Cl16 0.00067 -0.00211 0.00083
Cl17 0.04594 -0.02530 -0.00833
Cl18 -0.00178 0.00448 0.00646
Cl19 -0.00310 -0.00367 -0.00405
Cl20 0.00067 0.00079 -0.00066
Pt1 -0.00042 -0.00115 0.00067
Pt2 -0.00297 0.00318 0.00137
Pb1 -0.00138 0.00061 0.00288
Pb2 -0.00570 -0.00409 0.00342
Pb3 -0.00061 -0.00107 0.00090
Pb4 0.00426 0.00241 0.00045
Pb5 -0.00236 -0.00153 -0.00037
Pb6 -0.01049 0.01556 -0.00492

Cl17 moved by 0.01210 0.00887 0.00000; energy -118261.754199
Cl1 0.00171 0.00480 -0.00112
Cl2 0.00795 0.00263 -0.00125
Cl3 0.00526 -0.00297 0.00017
Cl4 -0.00118 0.00183 0.00224
Cl5 -0.00217 -0.00022 -0.00014
Cl6 0.00219 0.00429 -0.00034
Cl7 -0.00023 0.00003 -0.00348
Cl8 0.00171 0.00152 0.00162
Cl9 0.00121 0.00193 -0.00105
Cl10 -0.00085 -0.00057 -0.00121
Cl11 0.00027 -0.00059 0.00030
Cl12 -0.00007 0.00095 -0.00005
Cl13 -0.00145 -0.00087 0.00092
Cl14 0.00026 -0.00194 0.00011
Cl15 0.00142 -0.00049 0.00150
Cl16 0.00018 -0.00010 -0.00009
Cl17 -0.03694 -0.01352 0.02515
Cl18 0.00713 -0.00308 -0.01153
Cl19 0.00348 -0.00207 0.00088
Cl20 0.00054 0.00133 -0.00120
Pt1 -0.00309 -0.00340 0.00069
Pt2 -0.00017 0.00141 0.00090
Pb1 0.00294 0.00403 -0.00676
Pb2 0.01030 0.00378 -0.00464
Pb3 0.00060 -0.00179 0.00052
Pb4 -0.00111 0.00151 -0.00045
Pb5 -0.00046 -0.00099 -0.00028
Pb6 0.00060 0.00257 -0.00140

Cl17 moved by -0.01210 -0.00887 0.00000; energy -118261.754209
Cl1 0.00030 -0.00220 0.00300
Cl2 -0.00576 -0.00173 -0.00056
Cl3 -0.00627 0.00071 0.00160
Cl4 0.00010 0.00036 -0.00047
Cl5 -0.00014 -0.00034 0.00003
Cl6 -0.00152 -0.00235 0.00102
Cl7 0.00268 -0.00095 0.00166
Cl8 -0.00401 -0.00096 -0.00173
Cl9 -0.00190 0.00022 0.00045
Cl10 0.00009 -0.00152 0.00065
Cl11 -0.00021 -0.00122 -0.00001
Cl12 0.00013 0.00089 0.00034
Cl13 0.00102 0.00061 -0.00196
Cl14 -0.00077 0.00225 -0.00120
Cl15 0.00062 -0.00223 0.00032
Cl16 0.00056 -0.00179 0.00075
Cl17 0.03741 0.01212 -0.02548
Cl18 -0.00728 0.00436 0.01134
Cl19 -0.00234 -0.00059 -0.00324
Cl20 0.00056 0.00131 -0.00122
Pt1 -0.00027 0.00008 -0.00024
Pt2 -0.00322 0.00191 -0.00040
Pb1 -0.00006 -0.00383 0.00627
Pb2 -0.00793 -0.00384 0.00497
Pb3 0.00040 -0.00145 0.00072
Pb4 0.00212 0.00173 0.00167
Pb5 -0.00163 -0.00052 0.00033
Pb6 -0.00264 -0.00104 0.00141

Cl17 moved by 0.00192 0.00816 0.01244; energy -118261.754240
Cl1 0.00110 0.00149 0.00042
Cl2 0.00478 0.00164 -0.00092
Cl3 -0.00439 -0.00022 0.00050
Cl4 -0.00089 0.00514 0.00855
Cl5 -0.00056 -0.00036 0.00025
Cl6 0.00154 0.00296 -0.00033
Cl7 0.00239 -0.00078 0.00101
Cl8 -0.00441 -0.00103 -0.00155
Cl9 -0.00065 0.00107 -0.00081
Cl10 -0.00034 -0.00210 0.00151
Cl11 0.00008 -0.00131 0.00003
Cl12 0.00017 0.00040 0.00012
Cl13 -0.00041 0.00474 0.00622
Cl14 -0.00101 0.00183 -0.00085
Cl15 0.00042 -0.00230 0.00032
Cl16 0.00054 -0.00162 0.00066
Cl17 0.01452 -0.00506 -0.03786
Cl18 -0.00604 0.00350 0.00858
Cl19 0.00308 -0.00246 0.00003
Cl20 0.00065 0.00136 -0.00111
Pt1 -0.00295 -0.00222 0.00236
Pt2 -0.00233 0.00272 0.00049
Pb1 -0.00020 -0.00524 0.01007
Pb2 -0.00160 -0.00290 0.00138
Pb3 0.00013 -0.00321 -0.00082
Pb4 0.00072 0.00156 0.00189
Pb5 -0.00132 -0.00183 -0.00158
Pb6 -0.00303 0.00424 0.00143

Cl17 moved by -0.00192 -0.00816 -0.01244; energy -118261.754254
Cl1 0.00094 0.00125 0.00139
Cl2 -0.00236 -0.00069 -0.00085
Cl3 0.00333 -0.00199 0.00132
Cl4 -0.00022 -0.00277 -0.00648
Cl5 -0.00175 -0.00020 -0.00037
Cl6 -0.00082 -0.00105 0.00098
Cl7 0.00007 -0.00015 -0.00281
Cl8 0.00208 0.00159 0.00143
Cl9 -0.00011 0.00102 0.00026
Cl10 -0.00043 -0.00002 -0.00203
Cl11 -0.00002 -0.00051 0.00026
Cl12 -0.00011 0.00143 0.00018
Cl13 0.00002 -0.00513 -0.00754
Cl14 0.00050 -0.00154 -0.00023
Cl15 0.00162 -0.00042 0.00149
Cl16 0.00020 -0.00027 0.00000
Cl17 -0.01463 0.00340 0.03778
Cl18 0.00593 -0.00227 -0.00889
Cl19 -0.00193 -0.00020 -0.00244
Cl20 0.00044 0.00127 -0.00130
Pt1 -0.00042 -0.00112 -0.00184
Pt2 -0.00105 0.00063 0.00004
Pb1 0.00318 0.00564 -0.01049
Pb2 0.00424 0.00272 -0.00141
Pb3 0.00082 0.00001 0.00204
Pb4 0.00027 0.00168 -0.00067
Pb5 -0.00071 0.00033 0.00159
Pb6 0.00094 -0.00266 -0.00140

Cl19 moved by 0.01210 -0.00887 0.00000; energy -118261.754243
Cl1 0.00037 0.00160 0.00147
Cl2 0.00214 0.00066 -0.00135
Cl3 -0.00227 -0.00123 -0.00146
Cl4 0.00421 -0.00106 -0.00141
Cl5 -0.00105 -0.00033 0.00014
Cl6 0.00483 -0.00058 -0.00110
Cl7 0.00087 -0.00035 -0.00069
Cl8 -0.00122 0.00033 0.00002
Cl9 -0.00068 0.00008 0.00114
Cl10 0.00169 0.00117 -0.00024
Cl11 0.00759 0.00103 0.00410
Cl12 -0.00053 0.00127 -0.00219
Cl13 0.00087 -0.00474 -0.00138
Cl14 0.00226 -0.00773 -0.00190
Cl15 0.00114 -0.00110 0.00158
Cl16 -0.00083 -0.00143 0.00035
Cl17 0.00261 0.00040 0.00198
Cl18 0.00007 0.00081 0.00009
Cl19 -0.02957 0.01652 0.01384
Cl20 0.00427 0.00473 -0.00754
Pt1 -0.00300 -0.00365 0.00031
Pt2 -0.00004 -0.00099 -0.00045
Pb1 0.00230 0.00111 0.00036
Pb2 -0.00035 0.00149 -0.00156
Pb3 -0.00150 -0.00073 0.00111
Pb4 0.00744 -0.00253 -0.00246
Pb5 -0.00202 -0.00045 0.00098
Pb6 0.00039 -0.00430 -0.00369

Cl19 moved by -0.01210 0.00887 0.00000; energy -118261.754209
Cl1 0.00168 0.00114 0.00034
Cl2 0.00032 0.00030 -0.00041
Cl3 0.00114 -0.00097 0.00328
Cl4 -0.00546 0.00336 0.00328
Cl5 -0.00126 -0.00024 -0.00024
Cl6 -0.00404 0.00245 0.00175
Cl7 0.00159 -0.00060 -0.00109
Cl8 -0.00109 0.00024 -0.00014
Cl9 -0.00008 0.00202 -0.00171
Cl10 -0.00246 -0.00328 -0.00031
Cl11 -0.00733 -0.00280 -0.00370
Cl12 0.00059 0.00058 0.00252
Cl13 -0.00131 0.00449 0.00030
Cl14 -0.00262 0.00779 0.00076
Cl15 0.00089 -0.00164 0.00024
Cl16 0.00157 -0.00046 0.00031
Cl17 -0.00277 -0.00167 -0.00232
Cl18 -0.00020 0.00043 -0.00037
Cl19 0.02998 -0.01921 -0.01600
Cl20 -0.00317 -0.00205 0.00507
Pt1 -0.00037 0.00030 0.00024
Pt2 -0.00333 0.00433 0.00099
Pb1 0.00048 -0.00099 -0.00048
Pb2 0.00313 -0.00159 0.00144
Pb3 0.00245 -0.00245 0.00026
Pb4 -0.00590 0.00568 0.00322
Pb5 -0.00001 -0.00108 -0.00097
Pb6 -0.00242 0.00590 0.00376

Cl19 moved by 0.01210 0.00887 0.00000; energy -118261.754077
Cl1 0.00437 0.00307 0.00017
Cl2 0.00210 0.00088 -0.00099
Cl3 -0.00451 -0.00342 0.00248
Cl4 0.00038 0.00010 -0.00035
Cl5 -0.00111 -0.00025 -0.00026
Cl6 0.00492 -0.00053 -0.00104
Cl7 0.00179 -0.00002 -0.00243
Cl8 -0.00090 0.00017 -0.00022
Cl9 -0.00166 0.00459 -0.00236
Cl10 0.00306 0.00200 -0.00110
Cl11 0.00910 -0.00034 0.00460
Cl12 -0.00117 0.00749 0.00198
Cl13 0.00016 0.00023 -0.00024
Cl14 -0.00308 -0.00079 0.00026
Cl15 0.00101 -0.00144 0.00052
Cl16 0.00221 0.00148 0.00199
Cl17 0.00380 -0.00269 0.00223
Cl18 -0.00032 0.00028 -0.00026
Cl19 -0.04118 -0.03495 -0.01732
Cl20 0.00023 0.00348 -0.00351
Pt1 -0.00133 -0.00611 0.00234
Pt2 -0.00284 -0.00138 0.00034
Pb1 0.00192 0.00100 -0.00070
Pb2 -0.00016 -0.00004 0.00079
Pb3 0.00229 -0.00172 -0.00287
Pb4 0.00413 0.00317 0.00164
Pb5 -0.00051 -0.00081 0.00041
Pb6 0.01733 0.02655 0.01391

Cl19 moved by -0.01210 -0.00887 0.00000; energy -118261.754081
Cl1 -0.00232 -0.00034 0.00165
Cl2 0.00036 0.00007 -0.00077
Cl3 0.00345 0.00126 -0.00067
Cl4 -0.00145 0.00211 0.00214
Cl5 -0.00119 -0.00032 0.00015
Cl6 -0.00416 0.00241 0.00170
Cl7 0.00066 -0.00093 0.00068
Cl8 -0.00140 0.00040 0.00010
Cl9 0.00089 -0.00252 0.00179
Cl10 -0.00395 -0.00416 0.00059
Cl11 -0.00880 -0.00154 -0.00418
Cl12 0.00123 -0.00572 -0.00174
Cl13 -0.00057 -0.00059 -0.00086
Cl14 0.00264 0.00108 -0.00131
Cl15 0.00101 -0.00129 0.00128
Cl16 -0.00143 -0.00328 -0.00127
Cl17 -0.00398 0.00147 -0.00257
Cl18 0.00021 0.00097 -0.00003
Cl19 0.04274 0.03405 0.01611
Cl20 0.00091 -0.00082 0.00105
Pt1 -0.00206 0.00278 -0.00186
Pt2 -0.00057 0.00472 0.00017
Pb1 0.00087 -0.00086 0.00060
Pb2 0.00295 -0.00010 -0.00091
Pb3 -0.00134 -0.00143 0.00418
Pb4 -0.00288 -0.00001 -0.00064
Pb5 -0.00156 -0.00068 -0.00037
Pb6 -0.02024 -0.02674 -0.01501

Cl19 moved by 0.00192 0.00816 0.01244; energy -118261.753920
Cl1 0.00468 0.00230 -0.00043
Cl2 0.00060 0.00043 -0.00067
Cl3 -0.00152 -0.00046 0.00941
Cl4 -0.00435 0.00214 0.00139
Cl5 -0.00118 -0.00021 -0.00049
Cl6 -0.00248 0.00213 0.00136
Cl7 0.00226 0.00034 -0.00306
Cl8 -0.00064 0.00043 0.00078
Cl9 -0.00063 0.00103 0.00063
Cl10 -0.00093 -0.00115 -0.00112
Cl11 0.00603 -0.00179 0.00158
Cl12 0.00019 0.00513 0.00533
Cl13 -0.00182 0.00906 0.00155
Cl14 -0.00374 0.00573 -0.00048
Cl15 0.00151 -0.00137 0.00267
Cl16 0.00327 0.00173 0.00168
Cl17 0.00354 -0.00270 0.00156
Cl18 -0.00054 -0.00003 -0.00042
Cl19 -0.01119 -0.04803 -0.05545
Cl20 -0.00554 -0.00167 0.00585
Pt1 -0.00063 -0.00212 0.00177
Pt2 -0.00408 0.00151 0.00160
Pb1 -0.00022 -0.00059 -0.00309
Pb2 0.00161 -0.00149 0.00308
Pb3 0.00401 -0.00218 0.00232
Pb4 -0.00158 0.00633 0.00484
Pb5 0.00090 -0.00034 -0.00133
Pb6 0.01245 0.02585 0.01913

Cl19 moved by -0.00192 -0.00816 -0.01244; energy -118261.753961
Cl1 -0.00269 0.00042 0.00225
Cl2 0.00184 0.00051 -0.00109
Cl3 0.00046 -0.00183 -0.00788
Cl4 0.00320 0.00007 0.00038
Cl5 -0.00113 -0.00036 0.00039
Cl6 0.00317 -0.00023 -0.00068
Cl7 0.00021 -0.00130 0.00131
Cl8 -0.00166 0.00014 -0.00088
Cl9 -0.00011 0.00102 -0.00117
Cl10 0.00019 -0.00094 0.00056
Cl11 -0.00592 -0.00007 -0.00132
Cl12 -0.00010 -0.00336 -0.00498
Cl13 0.00135 -0.00916 -0.00261
Cl14 0.00336 -0.00551 -0.00060
Cl15 0.00053 -0.00138 -0.00082
Cl16 -0.00245 -0.00350 -0.00096
Cl17 -0.00367 0.00146 -0.00184
Cl18 0.00042 0.00127 0.00012
Cl19 0.01326 0.04718 0.05371
Cl20 0.00649 0.00424 -0.00813
Pt1 -0.00275 -0.00115 -0.00125
Pt2 0.00067 0.00186 -0.00112
Pb1 0.00298 0.00067 0.00293
Pb2 0.00116 0.00136 -0.00317
Pb3 -0.00322 -0.00073 -0.00035
Pb4 0.00307 -0.00314 -0.00401
Pb5 -0.00291 -0.00118 0.00137
Pb6 -0.01574 -0.02636 -0.02018

Pt1 moved by 0.01210 -0.00887 0.00000; energy -118261.751560
Cl1 0.00061 0.00175 0.00098
Cl2 0.08888 0.00329 -0.01297
Cl3 -0.00010 0.00449 0.00070
Cl4 -0.00302 0.00265 0.00267
Cl5 -0.00051 -0.00116 0.00100
Cl6 0.07111 0.00120 -0.01100
Cl7 0.00276 -0.00132 0.00014
Cl8 0.02291 -0.01474 0.00633
Cl9 0.05494 -0.10425 0.00591
Cl10 -0.00046 -0.00078 0.00021
Cl11 0.00003 -0.00067 0.00031
Cl12 0.04188 -0.08559 0.00347
Cl13 -0.00078 0.00180 -0.00101
Cl14 -0.00074 -0.00049 -0.00009
Cl15 0.02698 -0.02010 0.00708
Cl16 0.00234 -0.00144 0.00054
Cl17 -0.00057 -0.00008 -0.00123
Cl18 0.00071 -0.00016 -0.00067
Cl19 0.00243 0.00108 -0.00167
Cl20 -0.00127 0.00340 -0.00201
Pt1 -0.31638 0.22812 0.00112
Pt2 -0.00373 -0.00003 0.00033
Pb1 -0.00594 -0.00079 -0.00312
Pb2 0.00424 0.00263 0.00555
Pb3 0.00329 -0.00288 0.00964
Pb4 0.00748 -0.00246 0.00060
Pb5 0.00477 -0.00507 -0.00877
Pb6 -0.00186 -0.00839 -0.00403

Pt1 moved by -0.01210 0.00887 0.00000; energy -118261.751580
Cl1 0.00141 0.00100 0.00084
Cl2 -0.08249 -0.00078 0.01051
Cl3 -0.00100 -0.00672 0.00111
Cl4 0.00190 -0.00045 -0.00087
Cl5 -0.00182 0.00059 -0.00106
Cl6 -0.07333 -0.00065 0.01227
Cl7 -0.00027 0.00033 -0.00192
Cl8 -0.02546 0.01529 -0.00694
Cl9 -0.05326 0.09825 -0.00658
Cl10 -0.00032 -0.00129 -0.00076
Cl11 0.00003 -0.00115 -0.00001
Cl12 -0.04349 0.09473 -0.00381
Cl13 0.00034 -0.00211 -0.00011
Cl14 0.00030 0.00070 -0.00095
Cl15 -0.02491 0.01735 -0.00506
Cl16 -0.00161 -0.00042 0.00011
Cl17 0.00046 -0.00112 0.00097
Cl18 -0.00082 0.00143 0.00037
Cl19 -0.00132 -0.00368 -0.00072
Cl20 0.00241 -0.00078 -0.00045
Pt1 0.31129 -0.23083 0.00050
Pt2 0.00032 0.00336 0.00014
Pb1 0.00882 0.00088 0.00310
Pb2 -0.00132 -0.00266 -0.00568
Pb3 -0.00231 -0.00026 -0.00830
Pb4 -0.00659 0.00570 0.00057
Pb5 -0.00672 0.00350 0.00881
Pb6 -0.00021 0.00978 0.00393

Pt1 moved by 0.01210 0.00887 0.00000; energy -118261.751462
Cl1 0.00143 0.00214 0.00057
Cl2 0.13069 0.05292 -0.01510
Cl3 -0.00264 -0.00073 0.00047
Cl4 -0.00114 0.00173 0.00281
Cl5 -0.00153 -0.00010 -0.00023
Cl6 0.09927 0.05157 -0.01442
Cl7 0.00115 -0.00036 -0.00082
Cl8 0.02781 0.02042 0.01497
Cl9 0.01544 0.04981 0.00032
Cl10 -0.00047 -0.00077 -0.00014
Cl11 0.00029 -0.00018 0.00091
Cl12 0.01121 0.04630 0.00005
Cl13 -0.00095 -0.00084 -0.00062
Cl14 -0.00300 -0.00306 0.00014
Cl15 0.02790 0.01846 0.01603
Cl16 0.00042 -0.00079 0.00038
Cl17 -0.00219 -0.00134 -0.00095
Cl18 0.00198 0.00108 -0.00151
Cl19 -0.00230 -0.00139 0.00000
Cl20 0.00292 0.00303 -0.00263
Pt1 -0.32206 -0.23893 -0.00427
Pt2 -0.00167 0.00056 0.00006
Pb1 0.00306 0.00820 0.00454
Pb2 0.00567 0.00396 0.00973
Pb3 -0.00051 -0.00512 -0.00316
Pb4 0.00882 -0.00214 -0.00347
Pb5 -0.00132 -0.00847 -0.00503
Pb6 0.00171 0.00405 0.00137

Pt1 moved by -0.01210 -0.00887 0.00000; energy -118261.751535
Cl1 0.00060 0.00060 0.00120
Cl2 -0.11762 -0.04923 0.01169
Cl3 0.00154 -0.00151 0.00131
Cl4 0.00010 0.00046 -0.00102
Cl5 -0.00074 -0.00045 0.00008
Cl6 -0.10841 -0.05291 0.01698
Cl7 0.00130 -0.00060 -0.00092
Cl8 -0.03038 -0.02003 -0.01530
Cl9 -0.01566 -0.04823 -0.00085
Cl10 -0.00031 -0.00131 -0.00042
Cl11 -0.00023 -0.00164 -0.00061
Cl12 -0.01160 -0.04363 0.00019
Cl13 0.00053 0.00061 -0.00047
Cl14 0.00251 0.00327 -0.00120
Cl15 -0.02585 -0.02114 -0.01443
Cl16 0.00031 -0.00109 0.00029
Cl17 0.00215 0.00007 0.00071
Cl18 -0.00212 0.00016 0.00125
Cl19 0.00336 -0.00121 -0.00236
Cl20 -0.00178 -0.00038 0.00023
Pt1 0.31779 0.23597 0.00510
Pt2 -0.00171 0.00276 0.00050
Pb1 -0.00040 -0.00819 -0.00465
Pb2 -0.00270 -0.00403 -0.01001
Pb3 0.00146 0.00192 0.00432
Pb4 -0.00764 0.00520 0.00464
Pb5 -0.00069 0.00708 0.00513
Pb6 -0.00379 -0.00252 -0.00137

Pt1 moved by 0.00192 0.00816 0.01244; energy -118261.751474
Cl1 0.00116 0.00163 0.00145
Cl2 0.01806 0.02452 0.02683
Cl3 -0.00145 -0.00221 -0.00027
Cl4 0.00012 -0.00014 -0.00067
Cl5 -0.00196 -0.00088 0.00091
Cl6 0.01656 0.02518 0.02112
Cl7 0.00045 -0.00039 -0.00119
Cl8 0.01659 0.02050 0.13424
Cl9 -0.00883 0.06183 0.02362
Cl10 -0.00141 -0.00057 -0.00091
Cl11 0.00046 -0.00032 0.00020
Cl12 -0.00859 0.05865 0.02513
Cl13 -0.00005 0.00023 -0.00025
Cl14 -0.00155 -0.00288 -0.00041
Cl15 0.01674 0.02378 0.09527
Cl16 -0.00014 -0.00006 0.00004
Cl17 -0.00100 -0.00056 0.00149
Cl18 0.00055 -0.00006 -0.00124
Cl19 -0.00058 -0.00080 -0.00002
Cl20 0.00220 0.00087 -0.00063
Pt1 -0.05719 -0.21994 -0.33005
Pt2 -0.00096 0.00195 -0.00140
Pb1 0.00571 0.00906 0.00254
Pb2 0.01362 0.00475 0.00229
Pb3 0.00207 -0.01306 -0.00365
Pb4 -0.00035 0.00287 0.00031
Pb5 -0.01005 0.00073 0.00238
Pb6 -0.00017 0.00530 0.00288

Pt1 moved by -0.00192 -0.00816 -0.01244; energy -118261.751504
Cl1 0.00087 0.00108 0.00037
Cl2 -0.01579 -0.02365 -0.02872
Cl3 0.00039 -0.00005 0.00208
Cl4 -0.00122 0.00237 0.00249
Cl5 -0.00034 0.00030 -0.00099
Cl6 -0.01578 -0.02316 -0.02031
Cl7 0.00200 -0.00060 -0.00060
Cl8 -0.01712 -0.01974 -0.12441
Cl9 0.00900 -0.06213 -0.02389
Cl10 0.00062 -0.00152 0.00034
Cl11 -0.00040 -0.00149 0.00009
Cl12 0.00806 -0.05509 -0.02517
Cl13 -0.00038 -0.00043 -0.00080
Cl14 0.00109 0.00313 -0.00068
Cl15 -0.01612 -0.02718 -0.10207
Cl16 0.00085 -0.00183 0.00062
Cl17 0.00092 -0.00067 -0.00181
Cl18 -0.00061 0.00131 0.00096
Cl19 0.00171 -0.00179 -0.00243
Cl20 -0.00108 0.00175 -0.00177
Pt1 0.05336 0.21798 0.32934
Pt2 -0.00239 0.00141 0.00191
Pb1 -0.00290 -0.00903 -0.00275
Pb2 -0.01099 -0.00493 -0.00219
Pb3 -0.00101 0.00970 0.00482
Pb4 0.00123 0.00036 0.00090
Pb5 0.00794 -0.00228 -0.00245
Pb6 -0.00191 -0.00382 -0.00286

Pb1 moved by 0.01210 -0.00887 0.00000; energy -118261.754198
Cl1 0.00013 0.00123 -0.00581
Cl2 0.00302 0.00063 -0.00136
Cl3 -0.00220 -0.00211 -0.00936
Cl4 -0.00178 0.00210 0.00174
Cl5 0.01216 -0.00488 -0.00494
Cl6 -0.00061 0.00383 0.00180
Cl7 -0.00031 0.00149 -0.00126
Cl8 -0.00061 0.00010 0.00077
Cl9 0.00540 0.00254 0.00408
Cl10 -0.00085 -0.00162 -0.00097
Cl11 -0.00016 -0.00170 -0.00105
Cl12 0.00081 -0.00131 0.00034
Cl13 -0.00092 -0.01039 -0.00336
Cl14 -0.00096 0.00133 -0.00071
Cl15 0.00228 -0.00105 0.00172
Cl16 -0.00188 -0.00052 0.00007
Cl17 0.00083 -0.00376 0.00403
Cl18 0.01108 -0.00077 -0.00790
Cl19 0.00055 -0.00153 -0.00220
Cl20 -0.00053 0.00193 -0.00141
Pt1 -0.00719 0.00001 -0.00229
Pt2 0.00419 0.00005 0.01357
Pb1 -0.03521 0.01864 0.00544
Pb2 0.00679 -0.00507 -0.00886
Pb3 0.00305 -0.00547 -0.00008
Pb4 0.01124 0.00382 0.00667
Pb5 0.00141 0.00569 0.00130
Pb6 -0.00972 -0.00319 0.01005

Pb1 moved by -0.01210 0.00887 0.00000; energy -118261.754164
Cl1 0.00192 0.00147 0.00771
Cl2 -0.00059 0.00031 -0.00039
Cl3 0.00149 -0.00040 0.01118
Cl4 0.00069 0.00009 0.00004
Cl5 -0.01559 0.00470 0.00484
Cl6 0.00129 -0.00194 -0.00113
Cl7 0.00277 -0.00243 -0.00059
Cl8 -0.00172 0.00047 -0.00087
Cl9 -0.00601 -0.00034 -0.00451
Cl10 0.00009 -0.00047 0.00042
Cl11 0.00022 -0.00011 0.00133
Cl12 -0.00076 0.00315 -0.00005
Cl13 0.00033 0.00981 0.00219
Cl14 0.00053 -0.00103 -0.00040
Cl15 -0.00024 -0.00165 0.00010
Cl16 0.00260 -0.00136 0.00060
Cl17 -0.00100 0.00249 -0.00427
Cl18 -0.01063 0.00210 0.00702
Cl19 0.00057 -0.00113 -0.00026
Cl20 0.00161 0.00067 -0.00098
Pt1 0.00386 -0.00340 0.00276
Pt2 -0.00763 0.00332 -0.01331
Pb1 0.03833 -0.01859 -0.00493
Pb2 -0.00390 0.00494 0.00870
Pb3 -0.00212 0.00233 0.00133
Pb4 -0.01020 -0.00054 -0.00537
Pb5 -0.00341 -0.00716 -0.00125
Pb6 0.00752 0.00470 -0.00992

Pb1 moved by 0.01210 0.00887 0.00000; energy -118261.754082
Cl1 0.00028 0.00128 -0.00301
Cl2 0.00125 0.00024 -0.00072
Cl3 0.00012 0.00226 -0.00278
Cl4 -0.00371 0.00071 0.00151
Cl5 0.00628 -0.00180 -0.00307
Cl6 0.00037 0.00003 -0.00009
Cl7 0.00201 0.00036 0.00031
Cl8 -0.00274 -0.00062 -0.00203
Cl9 0.00844 0.00192 0.00815
Cl10 -0.00085 -0.00129 -0.00019
Cl11 -0.00048 -0.00139 -0.00038
Cl12 0.00154 -0.00451 0.00079
Cl13 0.00439 0.00610 0.00167
Cl14 0.00041 -0.00020 -0.00003
Cl15 0.00100 -0.00537 0.00015
Cl16 0.00047 -0.00075 0.00008
Cl17 0.00325 0.00065 -0.00681
Cl18 0.00530 -0.00101 -0.00302
Cl19 0.00199 -0.00163 -0.00321
Cl20 -0.00168 0.00044 -0.00021
Pt1 -0.00185 0.00912 0.00391
Pt2 -0.00062 0.00139 0.00842
Pb1 -0.04517 -0.03136 0.00783
Pb2 0.01274 -0.00318 -0.01196
Pb3 -0.00416 0.01270 0.00217
Pb4 0.00210 0.00180 0.00311
Pb5 0.01858 0.00950 -0.00090
Pb6 -0.00928 0.00462 0.00032

Pb1 moved by -0.01210 -0.00887 0.00000; energy -118261.754045
Cl1 0.00174 0.00144 0.00481
Cl2 0.00125 0.00073 -0.00105
Cl3 -0.00115 -0.00442 0.00460
Cl4 0.00262 0.00150 0.00030
Cl5 -0.00897 0.00140 0.00292
Cl6 0.00035 0.00191 0.00080
Cl7 0.00041 -0.00125 -0.00218
Cl8 0.00041 0.00117 0.00189
Cl9 -0.00865 0.00039 -0.00825
Cl10 0.00007 -0.00081 -0.00036
Cl11 0.00054 -0.00043 0.00069
Cl12 -0.00147 0.00629 -0.00050
Cl13 -0.00523 -0.00773 -0.00313
Cl14 -0.00083 0.00046 -0.00103
Cl15 0.00106 0.00269 0.00162
Cl16 0.00021 -0.00112 0.00059
Cl17 -0.00355 -0.00203 0.00705
Cl18 -0.00498 0.00222 0.00237
Cl19 -0.00090 -0.00099 0.00082
Cl20 0.00276 0.00220 -0.00221
Pt1 -0.00160 -0.01234 -0.00332
Pt2 -0.00272 0.00196 -0.00792
Pb1 0.04779 0.03239 -0.00800
Pb2 -0.00985 0.00305 0.01179
Pb3 0.00513 -0.01593 -0.00097
Pb4 -0.00112 0.00139 -0.00190
Pb5 -0.02053 -0.01101 0.00086
Pb6 0.00720 -0.00312 -0.00028

Pb1 moved by 0.00192 0.00816 0.01244; energy -118261.754123
Cl1 0.00083 0.00166 0.00062
Cl2 -0.00119 0.00029 -0.00099
Cl3 -0.00079 0.00220 0.00107
Cl4 -0.00105 0.00045 -0.00086
Cl5 -0.00242 0.00064 0.00147
Cl6 0.00137 -0.00226 -0.00084
Cl7 0.00130 0.00217 0.00269
Cl8 -0.00141 0.00026 -0.00063
Cl9 0.00806 0.00247 0.00925
Cl10 -0.00045 -0.00071 -0.00131
Cl11 -0.00045 -0.00072 -0.00067
Cl12 0.00147 -0.00357 0.00109
Cl13 0.00339 0.00834 0.00411
Cl14 -0.00086 0.00094 -0.00173
Cl15 0.00074 -0.00336 0.00119
Cl16 -0.00252 -0.00004 0.00103
Cl17 -0.00357 -0.00130 0.00739
Cl18 -0.00544 0.00138 0.00388
Cl19 0.00122 -0.00216 -0.00443
Cl20 -0.00058 -0.00104 0.00152
Pt1 0.00115 0.00895 0.00213
Pt2 0.00456 -0.00083 -0.00135
Pb1 -0.00302 -0.02181 -0.04368
Pb2 -0.00515 0.00234 0.01331
Pb3 -0.00327 0.01145 0.00306
Pb4 -0.00134 0.00223 0.00224
Pb5 0.00704 -0.00056 -0.00544
Pb6 0.00239 -0.00740 0.00586

Pb1 moved by -0.00192 -0.00816 -0.01244; energy -118261.754115
Cl1 0.00119 0.00107 0.00114
Cl2 0.00362 0.00065 -0.00079
Cl3 -0.00026 -0.00438 0.00080
Cl4 -0.00003 0.00176 0.00264
Cl5 0.00005 -0.00119 -0.00161
Cl6 -0.00065 0.00414 0.00153
Cl7 0.00107 -0.00306 -0.00483
Cl8 -0.00091 0.00030 0.00055
Cl9 -0.00826 -0.00014 -0.00938
Cl10 -0.00032 -0.00139 0.00075
Cl11 0.00052 -0.00111 0.00097
Cl12 -0.00140 0.00536 -0.00080
Cl13 -0.00420 -0.00989 -0.00545
Cl14 0.00043 -0.00067 0.00065
Cl15 0.00133 0.00072 0.00063
Cl16 0.00328 -0.00186 -0.00037
Cl17 0.00325 -0.00020 -0.00729
Cl18 0.00561 -0.00010 -0.00437
Cl19 -0.00011 -0.00046 0.00200
Cl20 0.00167 0.00368 -0.00392
Pt1 -0.00445 -0.01214 -0.00165
Pt2 -0.00799 0.00420 0.00196
Pb1 0.00567 0.02293 0.04353
Pb2 0.00798 -0.00244 -0.01337
Pb3 0.00425 -0.01471 -0.00184
Pb4 0.00224 0.00098 -0.00104
Pb5 -0.00913 -0.00097 0.00544
Pb6 -0.00444 0.00893 -0.00586

Pb3 moved by 0.01210 -0.00887 0.00000; energy -118261.754081
Cl1 0.00160 0.00115 0.00082
Cl2 0.00091 0.00153 -0.00030
Cl3 -0.00050 -0.00105 0.00355
Cl4 0.00797 -0.00629 0.01377
Cl5 -0.00197 0.00013 0.00010
Cl6 -0.00009 0.00130 0.00065
Cl7 -0.00068 0.00078 -0.00133
Cl8 -0.00376 -0.00079 -0.00462
Cl9 -0.00029 0.00278 0.00117
Cl10 -0.00038 0.00028 0.00019
Cl11 -0.00112 -0.00060 0.00089
Cl12 0.00040 0.00142 -0.00151
Cl13 0.00615 -0.00981 -0.00290
Cl14 -0.00231 0.00011 -0.00095
Cl15 0.00030 -0.00460 -0.00259
Cl16 -0.00201 -0.00168 0.00241
Cl17 0.00082 -0.00151 0.00112
Cl18 -0.00309 -0.00120 -0.00070
Cl19 0.00025 0.00171 0.00074
Cl20 0.00454 0.00061 -0.00106
Pt1 0.00099 -0.00312 0.01052
Pt2 0.00308 0.00073 -0.00103
Pb1 -0.00347 -0.01398 -0.00308
Pb2 0.00843 0.00713 0.00229
Pb3 -0.04218 0.03548 0.00130
Pb4 0.00767 0.00294 -0.00894
Pb5 0.02394 -0.01113 -0.00610
Pb6 -0.00521 -0.00234 -0.00439

Pb3 moved by -0.01210 0.00887 0.00000; energy -118261.754032
Cl1 0.00043 0.00157 0.00100
Cl2 0.00155 -0.00059 -0.00148
Cl3 -0.00059 -0.00114 -0.00176
Cl4 -0.01005 0.00874 -0.01277
Cl5 -0.00033 -0.00070 -0.00020
Cl6 0.00084 0.00058 0.00001
Cl7 0.00318 -0.00175 -0.00043
Cl8 0.00144 0.00134 0.00446
Cl9 -0.00047 -0.00072 -0.00174
Cl10 -0.00038 -0.00238 -0.00074
Cl11 0.00115 -0.00125 -0.00057
Cl12 -0.00030 0.00035 0.00191
Cl13 -0.00689 0.01079 0.00218
Cl14 0.00188 0.00015 -0.00013
Cl15 0.00189 0.00143 0.00446
Cl16 0.00290 -0.00025 -0.00179
Cl17 -0.00094 0.00027 -0.00141
Cl18 0.00299 0.00247 0.00042
Cl19 0.00093 -0.00446 -0.00339
Cl20 -0.00378 0.00199 -0.00111
Pt1 -0.00436 -0.00016 -0.00984
Pt2 -0.00650 0.00277 0.00152
Pb1 0.00623 0.01410 0.00297
Pb2 -0.00565 -0.00727 -0.00240
Pb3 0.04468 -0.03967 0.00003
Pb4 -0.00673 0.00030 0.01016
Pb5 -0.02627 0.00969 0.00621
Pb6 0.00316 0.00381 0.00442

Pb3 moved by 0.01210 0.00887 0.00000; energy -118261.754181
Cl1 0.00109 0.00107 0.00130
Cl2 0.00168 0.00134 -0.00028
Cl3 -0.00256 -0.00196 0.00000
Cl4 0.00767 -0.00060 0.00991
Cl5 -0.00115 -0.00043 0.00037
Cl6 0.00129 0.00069 0.00017
Cl7 -0.00433 0.00100 -0.00012
Cl8 -0.00173 0.00053 0.00195
Cl9 -0.00200 0.00232 -0.00005
Cl10 -0.00122 -0.00235 0.00003
Cl11 -0.00018 -0.00267 0.00112
Cl12 0.00056 0.00269 0.00000
Cl13 0.00126 0.00906 0.00106
Cl14 -0.00164 -0.00145 -0.00065
Cl15 0.00006 0.00329 0.00186
Cl16 0.00313 0.00824 0.00014
Cl17 0.00028 -0.00112 -0.00135
Cl18 -0.00242 -0.00052 -0.00026
Cl19 0.00075 0.00073 0.00036
Cl20 0.00620 0.00627 -0.00420
Pt1 -0.00256 -0.00535 -0.00385
Pt2 0.00889 0.00100 -0.00343
Pb1 0.00419 0.00423 0.00246
Pb2 0.00668 0.00522 0.00034
Pb3 -0.03170 -0.02447 -0.00111
Pb4 0.00430 0.00486 -0.00554
Pb5 0.00466 -0.01380 -0.00183
Pb6 -0.00117 0.00216 0.00159

Pb3 moved by -0.01210 -0.00887 0.00000; energy -118261.754199
Cl1 0.00094 0.00166 0.00052
Cl2 0.00078 -0.00039 -0.00148
Cl3 0.00147 -0.00026 0.00176
Cl4 -0.00921 0.00299 -0.00847
Cl5 -0.00117 -0.00013 -0.00047
Cl6 -0.00055 0.00120 0.00048
Cl7 0.00671 -0.00194 -0.00163
Cl8 -0.00057 0.00004 -0.00201
Cl9 0.00125 -0.00025 -0.00051
Cl10 0.00046 0.00032 -0.00059
Cl11 0.00025 0.00090 -0.00082
Cl12 -0.00050 -0.00087 0.00028
Cl13 -0.00179 -0.00922 -0.00211
Cl14 0.00121 0.00168 -0.00043
Cl15 0.00207 -0.00611 0.00003
Cl16 -0.00174 -0.00960 0.00030
Cl17 -0.00040 -0.00013 0.00107
Cl18 0.00230 0.00174 -0.00004
Cl19 0.00039 -0.00342 -0.00286
Cl20 -0.00582 -0.00374 0.00237
Pt1 -0.00084 0.00201 0.00428
Pt2 -0.01207 0.00222 0.00393
Pb1 -0.00139 -0.00412 -0.00255
Pb2 -0.00390 -0.00524 -0.00052
Pb3 0.03308 0.02054 0.00238
Pb4 -0.00340 -0.00164 0.00680
Pb5 -0.00674 0.01236 0.00185
Pb6 -0.00081 -0.00060 -0.00157

Pb3 moved by 0.00192 0.00816 0.01244; energy -118261.754151
Cl1 0.00048 0.00093 0.00116
Cl2 0.00171 0.00126 -0.00080
Cl3 -0.00147 -0.00100 -0.00330
Cl4 0.00329 0.00095 0.01388
Cl5 -0.00065 -0.00060 0.00009
Cl6 0.00218 0.00049 -0.00046
Cl7 0.00019 -0.00077 -0.00021
Cl8 -0.00134 0.00099 0.00136
Cl9 -0.00267 0.00396 -0.00010
Cl10 -0.00067 -0.00259 -0.00101
Cl11 0.00036 -0.00376 0.00023
Cl12 0.00063 0.00380 0.00422
Cl13 -0.00257 0.01074 0.00408
Cl14 -0.00058 -0.00089 -0.00162
Cl15 0.00109 0.00038 0.00244
Cl16 0.00304 0.00212 -0.00075
Cl17 -0.00040 -0.00042 -0.00275
Cl18 -0.00063 0.00157 0.00193
Cl19 -0.00067 -0.00431 0.00185
Cl20 0.00123 0.00148 -0.00017
Pt1 -0.00048 -0.01205 -0.00465
Pt2 0.00004 0.00459 0.00066
Pb1 0.00518 0.00928 0.00377
Pb2 0.00595 0.00249 0.00189
Pb3 -0.00081 -0.03002 -0.03365
Pb4 -0.00819 0.00051 0.01223
Pb5 -0.00912 -0.00264 -0.01086
Pb6 0.00491 0.01350 0.01055

Pb3 moved by -0.00192 -0.00816 -0.01244; energy -118261.754159
Cl1 0.00156 0.00179 0.00065
Cl2 0.00074 -0.00031 -0.00096
Cl3 0.00036 -0.00123 0.00510
Cl4 -0.00481 0.00139 -0.01237
Cl5 -0.00166 0.00003 -0.00020
Cl6 -0.00146 0.00141 0.00113
Cl7 0.00231 -0.00019 -0.00157
Cl8 -0.00096 -0.00043 -0.00145
Cl9 0.00190 -0.00184 -0.00043
Cl10 -0.00008 0.00054 0.00046
Cl11 -0.00030 0.00197 0.00006
Cl12 -0.00049 -0.00193 -0.00350
Cl13 0.00184 -0.00998 -0.00494
Cl14 0.00011 0.00117 0.00053
Cl15 0.00099 -0.00325 -0.00059
Cl16 -0.00223 -0.00404 0.00133
Cl17 0.00031 -0.00084 0.00248
Cl18 0.00052 -0.00033 -0.00222
Cl19 0.00207 0.00132 -0.00511
Cl20 -0.00033 0.00113 -0.00207
Pt1 -0.00289 0.00862 0.00509
Pt2 -0.00346 -0.00123 -0.00013
Pb1 -0.00241 -0.00910 -0.00392
Pb2 -0.00317 -0.00260 -0.00196
Pb3 0.00219 0.02622 0.03541
Pb4 0.00930 0.00275 -0.01114
Pb5 0.00707 0.00105 0.01088
Pb6 -0.00701 -0.01211 -0.01057

Pb5 moved by 0.01210 -0.00887 0.00000; energy -118261.753893
Cl1 0.00082 0.00191 0.00022
Cl2 -0.00064 -0.00093 0.00105
Cl3 -0.00043 -0.00141 0.00003
Cl4 0.01197 -0.00537 -0.01671
Cl5 -0.00117 -0.00032 -0.00076
Cl6 -0.00320 0.00077 0.00086
Cl7 0.00056 -0.00032 -0.00086
Cl8 0.00064 0.00093 0.00316
Cl9 -0.00299 0.00082 0.00093
Cl10 0.00173 0.00181 0.00036
Cl11 0.00105 0.00242 0.00131
Cl12 -0.00143 0.00272 -0.00134
Cl13 0.00711 -0.00361 -0.00087
Cl14 0.00045 0.00258 -0.00141
Cl15 0.00280 0.00048 0.00326
Cl16 -0.00173 -0.00188 0.00098
Cl17 0.00070 -0.00062 0.00020
Cl18 0.00071 -0.00231 -0.00167
Cl19 0.00022 -0.00009 -0.00039
Cl20 0.01904 -0.02738 0.01071
Pt1 0.00544 -0.00405 -0.00900
Pt2 -0.00287 -0.00694 -0.00114
Pb1 0.00630 0.00980 0.00047
Pb2 -0.00707 -0.00420 -0.00393
Pb3 0.02460 -0.01352 -0.00190
Pb4 -0.00231 -0.00336 0.01272
Pb5 -0.05968 0.05244 0.00218
Pb6 -0.00060 -0.00036 0.00151

Pb5 moved by -0.01210 0.00887 0.00000; energy -118261.753918
Cl1 0.00122 0.00081 0.00159
Cl2 0.00308 0.00193 -0.00277
Cl3 -0.00064 -0.00079 0.00179
Cl4 -0.01249 0.00711 0.01756
Cl5 -0.00114 -0.00025 0.00066
Cl6 0.00395 0.00110 -0.00020
Cl7 0.00190 -0.00063 -0.00090
Cl8 -0.00297 -0.00038 -0.00334
Cl9 0.00220 0.00128 -0.00148
Cl10 -0.00248 -0.00386 -0.00092
Cl11 -0.00096 -0.00418 -0.00109
Cl12 0.00149 -0.00089 0.00162
Cl13 -0.00708 0.00348 -0.00018
Cl14 -0.00089 -0.00230 0.00032
Cl15 -0.00104 -0.00311 -0.00149
Cl16 0.00244 -0.00001 -0.00031
Cl17 -0.00081 -0.00064 -0.00050
Cl18 -0.00090 0.00352 0.00135
Cl19 0.00088 -0.00255 -0.00200
Cl20 -0.01694 0.02809 -0.01198
Pt1 -0.00883 0.00071 0.00972
Pt2 -0.00055 0.01030 0.00163
Pb1 -0.00345 -0.00976 -0.00063
Pb2 0.00984 0.00414 0.00392
Pb3 -0.02343 0.01029 0.00302
Pb4 0.00329 0.00656 -0.01149
Pb5 0.05576 -0.05189 -0.00240
Pb6 -0.00146 0.00187 -0.00149

Pb5 moved by 0.01210 0.00887 0.00000; energy -118261.754119
Cl1 0.00101 0.00066 0.00111
Cl2 0.00182 0.00285 0.00005
Cl3 -0.00159 -0.00199 0.00135
Cl4 0.00670 0.00222 -0.00380
Cl5 -0.00196 -0.00035 -0.00027
Cl6 0.00164 0.00149 0.00045
Cl7 0.00081 -0.00052 -0.00005
Cl8 -0.00023 0.00082 0.00098
Cl9 -0.00279 0.00256 -0.00091
Cl10 -0.00064 -0.00314 0.00012
Cl11 -0.00097 0.00028 -0.00100
Cl12 0.00005 0.00340 -0.00006
Cl13 0.00195 0.00052 -0.00013
Cl14 0.00005 0.00158 -0.00211
Cl15 0.00374 -0.00006 0.00130
Cl16 -0.00109 -0.00142 0.00064
Cl17 0.00109 -0.00164 -0.00074
Cl18 0.01018 0.01429 0.00295
Cl19 0.00039 -0.00047 0.00041
Cl20 0.00274 0.00534 -0.00382
Pt1 -0.00338 -0.00753 -0.00332
Pt2 0.00139 0.00542 -0.00019
Pb1 0.01845 0.01371 -0.00356
Pb2 -0.00697 0.00358 0.01271
Pb3 0.00723 -0.01628 -0.00009
Pb4 -0.00103 0.00113 -0.00284
Pb5 -0.03943 -0.02639 0.00029
Pb6 0.00083 -0.00007 0.00055

Pb5 moved by -0.01210 -0.00887 0.00000; energy -118261.754152
Cl1 0.00102 0.00207 0.00072
Cl2 0.00060 -0.00182 -0.00166
Cl3 0.00047 -0.00021 0.00040
Cl4 -0.00777 -0.00010 0.00560
Cl5 -0.00031 -0.00024 0.00018
Cl6 -0.00091 0.00037 0.00022
Cl7 0.00168 -0.00044 -0.00171
Cl8 -0.00207 -0.00025 -0.00109
Cl9 0.00194 -0.00053 0.00041
Cl10 -0.00013 0.00108 -0.00068
Cl11 0.00103 -0.00198 0.00125
Cl12 0.00002 -0.00160 0.00037
Cl13 -0.00144 -0.00040 -0.00088
Cl14 -0.00051 -0.00135 0.00104
Cl15 -0.00186 -0.00260 0.00054
Cl16 0.00183 -0.00045 0.00002
Cl17 -0.00121 0.00039 0.00041
Cl18 -0.01151 -0.01449 -0.00380
Cl19 0.00069 -0.00217 -0.00282
Cl20 -0.00165 -0.00269 0.00140
Pt1 0.00003 0.00422 0.00379
Pt2 -0.00479 -0.00208 0.00064
Pb1 -0.01574 -0.01351 0.00356
Pb2 0.00983 -0.00372 -0.01297
Pb3 -0.00635 0.01285 0.00127
Pb4 0.00210 0.00215 0.00400
Pb5 0.03790 0.02592 0.00029
Pb6 -0.00287 0.00156 -0.00049

Pb5 moved by 0.00192 0.00816 0.01244; energy -118261.754052
Cl1 0.00108 0.00069 0.00070
Cl2 0.00344 0.00670 0.00086
Cl3 -0.00087 -0.00072 0.00091
Cl4 -0.00850 0.00869 0.02768
Cl5 -0.00178 -0.00032 -0.00041
Cl6 0.00510 0.00217 -0.00046
Cl7 0.00131 -0.00039 0.00002
Cl8 -0.00220 -0.00002 -0.00121
Cl9 0.00196 0.00083 0.00033
Cl10 -0.00116 -0.00119 -0.00098
Cl11 0.00008 -0.00450 0.00160
Cl12 0.00111 -0.00075 0.00180
Cl13 -0.00256 0.00250 0.00228
Cl14 -0.00137 0.00087 -0.00336
Cl15 0.00240 -0.00248 0.00033
Cl16 -0.00009 -0.00077 0.00024
Cl17 0.00031 -0.00166 -0.00187
Cl18 0.00709 0.01371 0.00626
Cl19 0.00129 -0.00174 -0.00184
Cl20 0.00036 0.00134 0.00347
Pt1 -0.01255 -0.00136 0.00370
Pt2 -0.00095 0.00320 0.00115
Pb1 0.00896 0.00215 -0.00669
Pb2 0.00537 0.01025 0.01787
Pb3 -0.00912 -0.00193 -0.01099
Pb4 -0.00072 -0.00093 0.00216
Pb5 0.00118 -0.03578 -0.04553
Pb6 0.00084 0.00143 0.00196

Pb5 moved by -0.00192 -0.00816 -0.01244; energy -118261.754059
Cl1 0.00095 0.00204 0.00111
Cl2 -0.00098 -0.00534 -0.00221
Cl3 -0.00021 -0.00148 0.00089
Cl4 0.00846 -0.00723 -0.02742
Cl5 -0.00052 -0.00026 0.00031
Cl6 -0.00428 -0.00027 0.00113
Cl7 0.00116 -0.00056 -0.00178
Cl8 -0.00009 0.00059 0.00113
Cl9 -0.00275 0.00124 -0.00082
Cl10 0.00041 -0.00083 0.00041
Cl11 0.00001 0.00270 -0.00123
Cl12 -0.00104 0.00257 -0.00151
Cl13 0.00225 -0.00265 -0.00332
Cl14 0.00095 -0.00065 0.00231
Cl15 -0.00039 -0.00021 0.00150
Cl16 0.00083 -0.00112 0.00041
Cl17 -0.00045 0.00041 0.00157
Cl18 -0.00795 -0.01336 -0.00686
Cl19 -0.00020 -0.00091 -0.00059
Cl20 0.00066 0.00139 -0.00595
Pt1 0.00898 -0.00204 -0.00321
Pt2 -0.00249 0.00008 -0.00069
Pb1 -0.00618 -0.00206 0.00655
Pb2 -0.00258 -0.01045 -0.01798
Pb3 0.01005 -0.00132 0.01231
Pb4 0.00173 0.00424 -0.00099
Pb5 -0.00345 0.03538 0.04686
Pb6 -0.00290 0.00009 -0.00192
```

The force constants are Φ(iα, jβ) = −ΔF(jβ)/Δu(iα), with the forces at rest taken off. In the first cell the force on Cl1 changes by -0.03687 eV/Å along its shift, so its spring that way is 0.03687/0.015 = 2.458 eV/Å² from this one sense. The two senses are averaged, and symmetry supplies the other atoms.

An exact Φ is symmetric, and each row sums to zero over the atoms, since moving the whole crystal costs nothing. The raw one is asymmetric by 0.00053 eV/Å² in root mean square and 0.014 at most, and its sums miss zero by up to 0.0003. Both faults were taken out. That repair, weighted by the masses and applied to a mode's eigenvector, measures the mode's noise, which is taken as no less than the root-mean-square asymmetry divided by the mode's mean mass, weighted by the squared displacements. For the lowest mode its size is 9.55e-06 eV/Å²/amu, which is worth 521.47 × √9.55e-06 = 1.6 cm⁻¹. A mode whose frequency is under its own noise can't be told from zero.

Each site's own block of Φ gives the springs that hold it when all other atoms stand still, and the frequencies at which it would rattle alone:

| Site | Atoms | Principal springs (eV/Å²) | Lone frequencies (cm⁻¹) |
| --- | --- | --- | --- |
| Cl1 | 2 | 2.23 3.54 10.46 | 131 165 283 |
| Cl2 | 2 | 2.26 3.59 12.85 | 132 166 314 |
| Cl3 | 2 | 1.96 2.88 4.70 | 123 149 190 |
| Cl5 | 2 | 2.01 3.58 12.99 | 124 166 316 |
| Cl6 | 2 | 2.06 2.85 11.25 | 126 148 294 |
| Cl9 | 2 | 2.36 3.95 12.64 | 135 174 311 |
| Cl11 | 2 | 1.68 3.31 11.33 | 114 159 295 |
| Cl13 | 2 | 0.74 1.92 4.81 | 75 121 192 |
| Cl17 | 2 | 1.16 3.23 5.13 | 94 157 198 |
| Cl19 | 2 | 1.17 2.95 5.01 | 95 150 196 |
| Pt1 | 2 | 25.91 26.09 26.81 | 190 191 193 |
| Pb1 | 2 | 2.50 3.20 4.28 | 57 65 75 |
| Pb3 | 2 | 2.53 2.77 3.90 | 58 60 72 |
| Pb5 | 2 | 3.10 3.63 5.31 | 64 69 83 |

### The modes

Dividing Φ by the square roots of the two masses gives the dynamical matrix, whose eigenvalues are the squared frequencies. Three are the crystal's rigid translations, which leaves 81 optical modes. The matrix was first split by the point group's representations, so that each mode has a label however close two frequencies lie. By symmetry the optical modes are 40A′ + 41A″, allowed in both Raman and infrared spectra.

For the highest mode the eigenvalue is 0.4420 eV/Å²/amu, and 521.47 × √0.4420 = 346.7 cm⁻¹. These are transverse frequencies, without the field of a long polar wave. The number of atoms that take part is the inverse of the sum of the squares of their shares of the kinetic energy.

| Mode | cm⁻¹ | THz | Symmetry | Allowed in | Atoms taking part | Kinetic energy and motion |
| --- | --- | --- | --- | --- | --- | --- |
| 1 | 29.9 | 0.90 | A′ | Raman and infrared | 9.1 | Pb 76%, Cl 21% |
| 2 | 30.1 | 0.90 | A″ | Raman and infrared | 6.4 | Pb 81%, Cl 16% |
| 3 | 30.6 | 0.92 | A′ | Raman and infrared | 7.4 | Pb 64%, Cl 27% |
| 4 | 32.3 | 0.97 | A″ | Raman and infrared | 11.7 | Pb 64%, Cl 32% |
| 5 | 34.2 | 1.02 | A″ | Raman and infrared | 7.5 | Pb 80% |
| 6 | 34.4 | 1.03 | A′ | Raman and infrared | 9.9 | Pb 64%, Cl 35% |
| 7 | 37.1 | 1.11 | A′ | Raman and infrared | 12.9 | Pb 55%, Cl 37% |
| 8 | 38.2 | 1.15 | A″ | Raman and infrared | 12.5 | Pb 50%, Cl 31%, Pt 19% |
| 9 | 38.7 | 1.16 | A′ | Raman and infrared | 10.0 | Pb 75%, Cl 16% |
| 10 | 44.0 | 1.32 | A″ | Raman and infrared | 13.6 | Pb 58%, Cl 35% |
| 11 | 46.4 | 1.39 | A″ | Raman and infrared | 9.9 | Cl 49%, Pb 44% |
| 12 | 48.6 | 1.46 | A′ | Raman and infrared | 14.0 | Pb 47%, Cl 44% |
| 13 | 51.8 | 1.55 | A′ | Raman and infrared | 13.4 | Pb 46%, Cl 34%, Pt 20% |
| 14 | 53.5 | 1.60 | A″ | Raman and infrared | 8.2 | Pb 63%, Cl 24% |
| 15 | 54.8 | 1.64 | A′ | Raman and infrared | 8.8 | Pb 70%, Cl 26% |
| 16 | 55.2 | 1.65 | A″ | Raman and infrared | 17.3 | Cl 54%, Pb 36% |
| 17 | 59.9 | 1.80 | A′ | Raman and infrared | 13.2 | Pb 46%, Cl 44% |
| 18 | 62.7 | 1.88 | A″ | Raman and infrared | 13.8 | Cl 50%, Pt 26%, Pb 24% |
| 19 | 63.7 | 1.91 | A″ | Raman and infrared | 17.9 | Cl 57%, Pb 26%, Pt 17% |
| 20 | 64.5 | 1.93 | A′ | Raman and infrared | 17.9 | Cl 58%, Pb 27%, Pt 15% |
| 21 | 69.4 | 2.08 | A″ | Raman and infrared | 16.8 | Pb 52%, Cl 43% |
| 22 | 70.8 | 2.12 | A′ | Raman and infrared | 14.9 | Pb 42%, Cl 39%, Pt 19% |
| 23 | 79.4 | 2.38 | A′ | Raman and infrared | 17.7 | Pb 48%, Cl 46% |
| 24 | 80.2 | 2.41 | A″ | Raman and infrared | 19.6 | Cl 64%, Pb 32% |
| 25 | 80.5 | 2.41 | A′ | Raman and infrared | 16.9 | Cl 58%, Pb 40% |
| 26 | 84.7 | 2.54 | A″ | Raman and infrared | 18.4 | Cl 54%, Pb 40% |
| 27 | 92.9 | 2.79 | A′ | Raman and infrared | 10.5 | Cl 81%, Pb 16% |
| 28 | 94.1 | 2.82 | A″ | Raman and infrared | 16.7 | Cl 62%, Pb 35% |
| 29 | 95.2 | 2.85 | A′ | Raman and infrared | 14.8 | Cl 87%; turns PtCl₆ groups |
| 30 | 96.0 | 2.88 | A″ | Raman and infrared | 10.6 | Cl 65%, Pb 30% |
| 31 | 101.1 | 3.03 | A″ | Raman and infrared | 9.5 | Pb 54%, Cl 44% |
| 32 | 105.1 | 3.15 | A′ | Raman and infrared | 9.9 | Cl 86% |
| 33 | 106.8 | 3.20 | A″ | Raman and infrared | 7.8 | Cl 81%, Pb 18%; stretches Pb–Cl |
| 34 | 113.3 | 3.40 | A″ | Raman and infrared | 15.3 | Cl 81%, Pb 17% |
| 35 | 113.8 | 3.41 | A′ | Raman and infrared | 12.0 | Cl 90%; stretches Pb–Cl |
| 36 | 123.7 | 3.71 | A″ | Raman and infrared | 6.0 | Cl 93%; stretches Pb–Cl |
| 37 | 124.8 | 3.74 | A′ | Raman and infrared | 7.0 | Cl 94%; stretches Pb–Cl |
| 38 | 131.2 | 3.93 | A′ | Raman and infrared | 7.6 | Cl 93%; stretches Pb–Cl |
| 39 | 131.2 | 3.93 | A″ | Raman and infrared | 8.6 | Cl 95%; stretches Pb–Cl |
| 40 | 135.4 | 4.06 | A′ | Raman and infrared | 9.4 | Cl 96%; stretches Pb–Cl |
| 41 | 141.8 | 4.25 | A″ | Raman and infrared | 11.9 | Cl 94%; stretches Pb–Cl |
| 42 | 143.5 | 4.30 | A′ | Raman and infrared | 13.4 | Cl 97%; bends PtCl₆ groups |
| 43 | 145.3 | 4.36 | A″ | Raman and infrared | 11.6 | Cl 94%; stretches Pb–Cl |
| 44 | 148.8 | 4.46 | A′ | Raman and infrared | 13.4 | Cl 94%; stretches Pb–Cl |
| 45 | 149.5 | 4.48 | A″ | Raman and infrared | 9.9 | Cl 96%; bends PtCl₆ groups |
| 46 | 152.1 | 4.56 | A′ | Raman and infrared | 8.0 | Cl 96%; bends PtCl₆ groups |
| 47 | 154.3 | 4.63 | A″ | Raman and infrared | 10.7 | Cl 98%; bends PtCl₆ groups |
| 48 | 156.2 | 4.68 | A′ | Raman and infrared | 9.2 | Cl 93%; stretches Pb–Cl |
| 49 | 160.0 | 4.80 | A′ | Raman and infrared | 11.8 | Cl 98%; bends PtCl₆ groups |
| 50 | 160.7 | 4.82 | A″ | Raman and infrared | 10.0 | Cl 98%; bends PtCl₆ groups |
| 51 | 163.3 | 4.90 | A″ | Raman and infrared | 12.4 | Cl 95%; bends PtCl₆ groups |
| 52 | 169.5 | 5.08 | A′ | Raman and infrared | 6.8 | Cl 94%; stretches Pb–Cl |
| 53 | 173.0 | 5.19 | A′ | Raman and infrared | 12.8 | Cl 96%; stretches Pb–Cl |
| 54 | 173.6 | 5.20 | A″ | Raman and infrared | 12.6 | Cl 96%; stretches Pb–Cl |
| 55 | 178.2 | 5.34 | A″ | Raman and infrared | 13.3 | Cl 93%; stretches Pb–Cl |
| 56 | 178.2 | 5.34 | A′ | Raman and infrared | 14.7 | Cl 89%; bends PtCl₆ groups |
| 57 | 182.7 | 5.48 | A″ | Raman and infrared | 17.0 | Cl 83%, Pt 15%; bends PtCl₆ groups |
| 58 | 185.1 | 5.55 | A″ | Raman and infrared | 20.0 | Cl 88%; bends PtCl₆ groups |
| 59 | 187.0 | 5.61 | A′ | Raman and infrared | 11.2 | Cl 94%; stretches Pb–Cl |
| 60 | 188.6 | 5.65 | A′ | Raman and infrared | 7.0 | Cl 93%; bends PtCl₆ groups |
| 61 | 192.1 | 5.76 | A′ | Raman and infrared | 14.0 | Cl 87%; bends PtCl₆ groups |
| 62 | 196.1 | 5.88 | A″ | Raman and infrared | 11.5 | Cl 93%; stretches Pb–Cl |
| 63 | 201.7 | 6.05 | A′ | Raman and infrared | 13.0 | Cl 88%; bends PtCl₆ groups |
| 64 | 202.8 | 6.08 | A″ | Raman and infrared | 12.0 | Cl 95%; stretches Pb–Cl |
| 65 | 203.0 | 6.09 | A″ | Raman and infrared | 12.0 | Cl 89%; bends PtCl₆ groups |
| 66 | 217.6 | 6.52 | A′ | Raman and infrared | 8.7 | Cl 94%; stretches Pb–Cl |
| 67 | 220.9 | 6.62 | A′ | Raman and infrared | 7.8 | Cl 98%; stretches Pb–Cl |
| 68 | 225.7 | 6.76 | A″ | Raman and infrared | 6.3 | Cl 98%; stretches Pb–Cl |
| 69 | 237.8 | 7.13 | A″ | Raman and infrared | 3.8 | Cl 99%; stretches Pb–Cl |
| 70 | 299.5 | 8.98 | A′ | Raman and infrared | 3.8 | Cl 90%; stretches Pt–Cl out of phase |
| 71 | 300.9 | 9.02 | A″ | Raman and infrared | 3.5 | Cl 88%; stretches Pt–Cl out of phase |
| 72 | 309.5 | 9.28 | A′ | Raman and infrared | 5.7 | Cl 92%; stretches Pt–Cl out of phase |
| 73 | 310.4 | 9.30 | A″ | Raman and infrared | 5.9 | Cl 94%; stretches Pt–Cl out of phase |
| 74 | 316.4 | 9.48 | A″ | Raman and infrared | 6.8 | Cl 80%, Pt 20%; stretches Pt–Cl out of phase |
| 75 | 317.8 | 9.53 | A′ | Raman and infrared | 7.4 | Cl 80%, Pt 20%; stretches Pt–Cl out of phase |
| 76 | 329.5 | 9.88 | A′ | Raman and infrared | 4.9 | Cl 82%, Pt 18%; stretches Pt–Cl out of phase |
| 77 | 330.2 | 9.90 | A″ | Raman and infrared | 6.1 | Cl 80%, Pt 20%; stretches Pt–Cl out of phase |
| 78 | 332.6 | 9.97 | A′ | Raman and infrared | 6.4 | Cl 81%, Pt 19%; stretches Pt–Cl out of phase |
| 79 | 336.5 | 10.09 | A″ | Raman and infrared | 5.6 | Cl 84%, Pt 16%; stretches Pt–Cl out of phase |
| 80 | 342.2 | 10.26 | A″ | Raman and infrared | 7.9 | Cl 94%; stretches Pt–Cl |
| 81 | 346.7 | 10.39 | A′ | Raman and infrared | 7.4 | Cl 93%; stretches Pt–Cl |

The eigenvectors of the lowest and highest modes follow, weighted by mass and of unit length, with one partner of any degenerate set:

| Atom | 30 cm⁻¹ (A′) | 30 cm⁻¹ (A″) | 31 cm⁻¹ (A′) | 342 cm⁻¹ (A″) | 347 cm⁻¹ (A′) |
| --- | --- | --- | --- | --- | --- |
| Cl1 | 0.001 -0.031 -0.042 | 0.089 0.031 -0.005 | -0.142 0.079 0.085 | 0.014 -0.005 0.117 | 0.015 -0.005 0.110 |
| Cl2 | 0.009 0.043 -0.059 | -0.074 0.055 -0.049 | -0.072 0.004 -0.066 | 0.290 0.096 -0.049 | -0.327 -0.121 0.057 |
| Cl3 | 0.052 0.005 0.054 | 0.041 -0.013 0.012 | 0.022 0.020 0.009 | 0.004 0.014 0.010 | 0.003 -0.015 0.003 |
| Cl4 | 0.052 -0.005 0.054 | -0.041 -0.013 -0.012 | 0.022 -0.020 0.009 | -0.004 0.014 -0.010 | 0.003 0.015 0.003 |
| Cl5 | 0.035 0.081 -0.039 | 0.022 -0.010 0.002 | 0.099 0.026 0.046 | -0.066 0.028 -0.433 | -0.061 0.046 -0.449 |
| Cl6 | 0.046 -0.051 -0.034 | -0.031 -0.030 0.037 | -0.030 0.007 0.206 | -0.134 -0.032 0.032 | 0.144 0.045 -0.019 |
| Cl7 | 0.009 -0.043 -0.059 | 0.074 0.055 0.049 | -0.072 -0.004 -0.066 | -0.290 0.096 0.049 | -0.327 0.121 0.057 |
| Cl8 | 0.035 -0.081 -0.039 | -0.022 -0.010 -0.002 | 0.099 -0.026 0.046 | 0.066 0.028 0.433 | -0.061 -0.046 -0.449 |
| Cl9 | 0.060 0.000 -0.114 | 0.005 0.027 -0.034 | -0.047 -0.027 0.021 | 0.113 -0.328 0.021 | -0.087 0.275 -0.014 |
| Cl10 | 0.060 0.000 -0.114 | -0.005 0.027 0.034 | -0.047 0.027 0.021 | -0.113 -0.328 -0.021 | -0.087 -0.275 -0.014 |
| Cl11 | -0.001 0.009 0.063 | 0.117 -0.008 -0.064 | -0.081 0.036 0.096 | 0.047 0.150 -0.004 | 0.037 0.120 -0.005 |
| Cl12 | -0.001 -0.009 0.063 | -0.117 -0.008 0.064 | -0.081 -0.036 0.096 | -0.047 0.150 0.004 | 0.037 -0.120 -0.005 |
| Cl13 | -0.043 0.007 0.149 | -0.097 0.036 -0.055 | -0.005 -0.073 -0.001 | -0.005 -0.004 -0.001 | -0.002 -0.007 -0.001 |
| Cl14 | -0.043 -0.007 0.149 | 0.097 0.036 0.055 | -0.005 0.073 -0.001 | 0.005 -0.004 0.001 | -0.002 0.007 -0.001 |
| Cl15 | 0.001 0.031 -0.042 | -0.089 0.031 0.005 | -0.142 -0.079 0.085 | -0.014 -0.005 -0.117 | 0.015 0.005 0.110 |
| Cl16 | 0.046 0.051 -0.034 | 0.031 -0.030 -0.037 | -0.030 -0.007 0.206 | 0.134 -0.032 -0.032 | 0.144 -0.045 -0.019 |
| Cl17 | 0.011 0.144 -0.008 | 0.038 -0.081 0.034 | 0.030 0.018 -0.080 | -0.021 -0.003 0.013 | 0.018 -0.003 -0.001 |
| Cl18 | 0.011 -0.144 -0.008 | -0.038 -0.081 -0.034 | 0.030 -0.018 -0.080 | 0.021 -0.003 -0.013 | 0.018 0.003 -0.001 |
| Cl19 | 0.029 0.105 -0.003 | 0.072 0.079 0.020 | -0.041 0.007 0.027 | 0.009 0.006 -0.013 | 0.001 -0.001 0.004 |
| Cl20 | 0.029 -0.105 -0.003 | -0.072 0.079 -0.020 | -0.041 -0.007 0.027 | -0.009 0.006 0.013 | 0.001 0.001 0.004 |
| Pt1 | 0.059 -0.021 -0.101 | -0.126 0.023 0.002 | -0.112 -0.069 0.164 | -0.111 0.039 -0.132 | 0.117 -0.026 0.134 |
| Pt2 | 0.059 0.021 -0.101 | 0.126 0.023 -0.002 | -0.112 0.069 0.164 | 0.111 0.039 0.132 | 0.117 0.026 0.134 |
| Pb1 | -0.102 0.152 -0.209 | -0.010 -0.221 0.126 | 0.203 -0.267 -0.354 | -0.004 0.005 0.001 | -0.003 -0.002 0.000 |
| Pb2 | -0.102 -0.152 -0.209 | 0.010 -0.221 -0.126 | 0.203 0.267 -0.354 | 0.004 0.005 -0.001 | -0.003 0.002 0.000 |
| Pb3 | 0.086 0.215 0.265 | -0.214 0.184 0.019 | 0.065 -0.244 0.097 | 0.001 -0.009 0.006 | -0.005 0.003 -0.003 |
| Pb4 | 0.086 -0.215 0.265 | 0.214 0.184 -0.019 | 0.065 0.244 0.097 | -0.001 -0.009 -0.006 | -0.005 -0.003 -0.003 |
| Pb5 | -0.123 -0.401 0.055 | -0.458 -0.021 -0.221 | -0.049 -0.071 -0.044 | -0.002 -0.002 0.001 | 0.001 -0.004 0.003 |
| Pb6 | -0.123 0.401 0.055 | 0.458 -0.021 0.221 | -0.049 0.071 -0.044 | 0.002 -0.002 -0.001 | 0.001 0.004 0.003 |

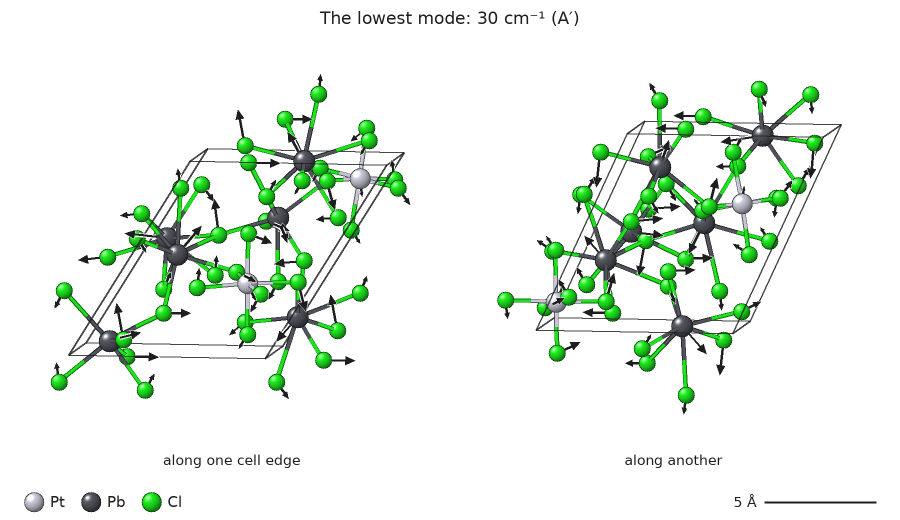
The lowest mode of polymorph S6 of PtPb3Cl10, at 30 cm⁻¹ (A′). Its kinetic energy and motion: Pb 76%, Cl 21%. The arrows give the atoms' displacements, much enlarged and seen along two edges of the cell. Those under 15% of the largest are left out.

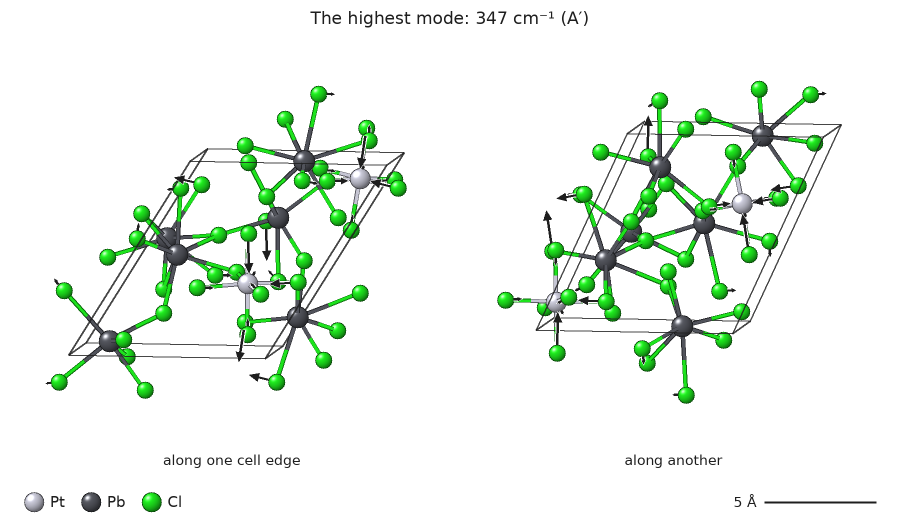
The highest mode of polymorph S6 of PtPb3Cl10, at 347 cm⁻¹ (A′). Its kinetic energy and motion: Cl 93%; stretches Pt–Cl. The arrows give the atoms' displacements, much enlarged and seen along two edges of the cell. Those under 15% of the largest are left out.

### Convergence and error bars

To test the settings, a mode was frozen in, by 0.03 Å for the atom that moves most, in both senses. The table has its normal coordinate Q in Å √amu, and the returned forces projected on it, in eV/(Å √amu). The frequency is 521.47 times the root of (F₋ − F₊)/2Q.

| Mode | k-mesh | Cutoff (eV) | Q | F₊ | F₋ | cm⁻¹ |
| --- | --- | --- | --- | --- | --- | --- |
| 55 cm⁻¹ (A′) | 3×3×3 | 500 | 0.73221 | -0.007904 | 0.008266 | 54.80 |
| 55 cm⁻¹ (A′) | 4×5×4 | 500 | 0.73221 | -0.007901 | 0.008269 | 54.80 |
| 55 cm⁻¹ (A′) | 3×3×3 | 650 | 0.73221 | -0.007897 | 0.008275 | 54.80 |
| 347 cm⁻¹ (A′) | 3×3×3 | 500 | 0.39222 | -0.184236 | 0.163174 | 347.03 |
| 347 cm⁻¹ (A′) | 4×5×4 | 500 | 0.39222 | -0.184237 | 0.163172 | 347.03 |
| 347 cm⁻¹ (A′) | 3×3×3 | 650 | 0.39222 | -0.184070 | 0.163257 | 346.99 |

So the mode at 55 cm⁻¹ (A′) moves by 0.00 for the finer mesh, 0.00 for the higher cutoff, 0.02 for freezing the mode in place of single atoms and 0.04 for the noise in the force constants, which add in quadrature to ±0.1 cm⁻¹.

So the mode at 347 cm⁻¹ (A′) moves by 0.00 for the finer mesh, 0.04 for the higher cutoff, 0.35 for freezing the mode in place of single atoms and 0.02 for the noise in the force constants, which add in quadrature to ±0.4 cm⁻¹.

The error bars are numerical, and rounded up. They leave out the functional's own error, which is usually the larger, and all effects of temperature.

### Against the learned potential

The search for structures calculated the same modes in its learned interatomic potential, which is neither PET-MAD nor PET-OMat, and returned the frequencies in the last column.

| Place | DFT (cm⁻¹) | Potential (cm⁻¹) |
| --- | --- | --- |
| 1 | 30 | 29 |
| 2 | 30 | 29 |
| 3 | 31 | 32 |
| 4 | 32 | 33 |
| 5 | 34 | 33 |
| 6 | 34 | 34 |
| 7 | 37 | 37 |
| 8 | 38 | 38 |
| 9 | 39 | 39 |
| 10 | 44 | 43 |
| 11 | 46 | 46 |
| 12 | 49 | 48 |
| 13 | 52 | 52 |
| 14 | 53 | 55 |
| 15 | 55 | 55 |
| 16 | 55 | 55 |
| 17 | 60 | 61 |
| 18 | 63 | 63 |
| 19 | 64 | 65 |
| 20 | 65 | 65 |
| 21 | 69 | 70 |
| 22 | 71 | 71 |
| 23 | 79 | 80 |
| 24 | 80 | 81 |
| 25 | 81 | 81 |
| 26 | 85 | 85 |
| 27 | 93 | 94 |
| 28 | 94 | 95 |
| 29 | 95 | 95 |
| 30 | 96 | 97 |
| 31 | 101 | 102 |
| 32 | 105 | 105 |
| 33 | 107 | 107 |
| 34 | 113 | 113 |
| 35 | 114 | 114 |
| 36 | 124 | 124 |
| 37 | 125 | 124 |
| 38 | 131 | 132 |
| 39 | 131 | 132 |
| 40 | 135 | 136 |
| 41 | 142 | 143 |
| 42 | 144 | 144 |
| 43 | 145 | 147 |
| 44 | 149 | 150 |
| 45 | 150 | 151 |
| 46 | 152 | 153 |
| 47 | 154 | 156 |
| 48 | 156 | 156 |
| 49 | 160 | 163 |
| 50 | 161 | 163 |
| 51 | 163 | 166 |
| 52 | 169 | 170 |
| 53 | 173 | 173 |
| 54 | 174 | 176 |
| 55 | 178 | 178 |
| 56 | 178 | 181 |
| 57 | 183 | 184 |
| 58 | 185 | 187 |
| 59 | 187 | 187 |
| 60 | 189 | 191 |
| 61 | 192 | 193 |
| 62 | 196 | 201 |
| 63 | 202 | 203 |
| 64 | 203 | 203 |
| 65 | 203 | 207 |
| 66 | 218 | 224 |
| 67 | 221 | 226 |
| 68 | 226 | 230 |
| 69 | 238 | 240 |
| 70 | 300 | 317 |
| 71 | 301 | 319 |
| 72 | 309 | 327 |
| 73 | 310 | 328 |
| 74 | 316 | 333 |
| 75 | 318 | 333 |
| 76 | 330 | 345 |
| 77 | 330 | 346 |
| 78 | 333 | 347 |
| 79 | 336 | 350 |
| 80 | 342 | 353 |
| 81 | 347 | 357 |

Paired in order of frequency, the learned potential's 81 optical modes differ from DFT's by 6 cm⁻¹ in root mean square, and by 18 at most. Above 100 cm⁻¹ the potential is 1.2% higher at the median. Its lowest is 29 cm⁻¹ and its highest 357. Each method is on its own relaxed cell.

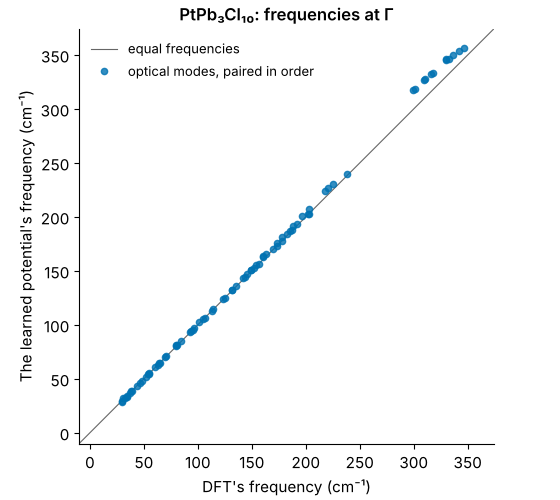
The optical frequencies at Γ of polymorph S6 of PtPb3Cl10, in the learned potential against DFT, paired in order of frequency and not by symmetry. An imaginary frequency is drawn as negative.


```
Our DFT code, r²SCAN+rVV10, a relaxation of the cell and the atoms: 28 atoms (Cc at rest), 3×3×3 k-points, 500 eV, 15 s on one NVIDIA GB200 GPU
Our DFT code, r²SCAN+rVV10, the forces and stress at rest: 28 atoms (Cc at rest), 3×3×3 k-points, 500 eV, 4 s on one NVIDIA GB200 GPU
Our DFT code, r²SCAN+rVV10, the forces of a displaced cell: 28 atoms (Cc at rest), 3×3×3 k-points, 500 eV, 4 s (median of 84 runs) on one NVIDIA GB200 GPU
Our DFT code, r²SCAN+rVV10, the forces of a frozen mode: 28 atoms (Cc at rest), 3×3×3 k-points, 500 eV, 3 s (median of 4 runs) on one NVIDIA GB200 GPU
Our DFT code, r²SCAN+rVV10, the forces of a frozen mode: 28 atoms (Cc at rest), 4×5×4 k-points, 500 eV, 5 s (median of 4 runs) on one NVIDIA GB200 GPU
Our DFT code, r²SCAN+rVV10, the forces of a frozen mode: 28 atoms (Cc at rest), 3×3×3 k-points, 650 eV, 4 s (median of 4 runs) on one NVIDIA GB200 GPU
```

### Limits

Only Γ was calculated, so these modes say nothing of distortions that enlarge the cell. They are harmonic, at 0 K.

## The vibrations under pressure: polymorph S6 of PtPb3Cl10

The modes are from r²SCAN+rVV10, in our DFT code.

Pressure shortens bonds and usually raises their frequencies, and a mode that falls instead may point to a coming distortion. The elastic constants and the atoms' shifts under strain, from strained cells, gave the cell and the atoms for a small pressure of each sign. Each of those cells then had its force constants calculated as the relaxed one had, by displacements of 0.015 Å in r²SCAN+rVV10, in our DFT code.

### The squeezed cell

Its vectors, as rows in Å, are:

```
 7.6631  -5.6138   0.0030
 7.6631   5.6138   0.0030
 1.3243   5.6138   8.5503
```

It returned this stress in GPa, positive in tension:

```
-0.3421   0.0000   0.0022
 0.0000  -0.3464   0.0000
 0.0022   0.0000  -0.3416
```

So its pressure is +0.3429 GPa from the relaxed cell's 0.0005, at a volume -1.20% from it. The largest force left on an atom is 3.0 meV/Å. Its displaced cells returned these forces in eV/Å, with the shifts in Å:

```
at rest
Cl1 0.00100 0.00055 0.00125
Cl2 -0.00001 0.00002 -0.00125
Cl3 -0.00089 -0.00089 0.00185
Cl4 -0.00089 0.00089 0.00185
Cl5 -0.00129 -0.00034 -0.00101
Cl6 0.00147 0.00251 0.00036
Cl7 -0.00001 -0.00002 -0.00125
Cl8 -0.00129 0.00034 -0.00101
Cl9 -0.00089 0.00239 -0.00074
Cl10 -0.00089 -0.00239 -0.00074
Cl11 0.00010 0.00060 -0.00020
Cl12 0.00010 -0.00060 -0.00020
Cl13 -0.00004 -0.00037 -0.00045
Cl14 -0.00004 0.00037 -0.00045
Cl15 0.00100 -0.00055 0.00125
Cl16 0.00147 -0.00251 0.00036
Cl17 0.00007 -0.00119 -0.00008
Cl18 0.00007 0.00119 -0.00008
Cl19 0.00073 -0.00201 -0.00205
Cl20 0.00073 0.00201 -0.00205
Pt1 -0.00129 -0.00168 0.00026
Pt2 -0.00129 0.00168 0.00026
Pb1 0.00137 -0.00066 -0.00004
Pb2 0.00137 0.00066 -0.00004
Pb3 0.00045 -0.00123 0.00186
Pb4 0.00045 0.00123 0.00186
Pb5 -0.00079 -0.00173 0.00023
Pb6 -0.00079 0.00173 0.00023

Cl1 moved by 0.01210 -0.00886 0.00000
Cl1 -0.02864 0.02372 -0.01868
Cl2 0.00019 -0.00019 -0.00105
Cl3 -0.00193 -0.00035 -0.00029
Cl4 -0.00153 0.00060 0.00145
Cl5 -0.00620 0.00365 0.00422
Cl6 0.00149 0.00282 0.00037
Cl7 0.00341 -0.00121 0.00586
Cl8 -0.00104 0.00040 -0.00092
Cl9 -0.00002 0.00221 -0.00015
Cl10 -0.00215 -0.00202 -0.00289
Cl11 -0.00065 -0.00173 0.00382
Cl12 0.00173 -0.00113 -0.00167
Cl13 -0.00025 -0.00046 -0.00047
Cl14 0.00162 -0.00430 0.00112
Cl15 0.00104 -0.00059 0.00140
Cl16 0.00281 -0.00197 -0.00901
Cl17 -0.00103 -0.00232 0.00081
Cl18 0.00078 0.00063 -0.00190
Cl19 0.00139 0.00005 -0.00052
Cl20 0.00086 0.00228 -0.00142
Pt1 -0.00169 -0.00132 0.00002
Pt2 0.02537 -0.01806 0.01713
Pb1 0.00061 -0.00058 -0.00037
Pb2 0.00065 0.00343 0.00031
Pb3 0.00099 -0.00154 0.00177
Pb4 0.00004 -0.00260 0.00077
Pb5 -0.00081 -0.00095 0.00030
Pb6 0.00296 0.00152 0.00003

Cl1 moved by -0.01210 0.00886 0.00000
Cl1 0.03065 -0.02294 0.02097
Cl2 -0.00023 0.00023 -0.00145
Cl3 0.00017 -0.00142 0.00399
Cl4 -0.00023 0.00118 0.00226
Cl5 0.00354 -0.00428 -0.00625
Cl6 0.00144 0.00220 0.00034
Cl7 -0.00326 0.00114 -0.00811
Cl8 -0.00155 0.00028 -0.00108
Cl9 -0.00178 0.00258 -0.00135
Cl10 0.00037 -0.00280 0.00136
Cl11 0.00082 0.00292 -0.00418
Cl12 -0.00147 -0.00007 0.00122
Cl13 0.00018 -0.00028 -0.00043
Cl14 -0.00170 0.00516 -0.00206
Cl15 0.00096 -0.00052 0.00111
Cl16 0.00006 -0.00307 0.00991
Cl17 0.00117 -0.00007 -0.00096
Cl18 -0.00066 0.00177 0.00179
Cl19 0.00007 -0.00405 -0.00357
Cl20 0.00061 0.00172 -0.00268
Pt1 -0.00089 -0.00205 0.00050
Pt2 -0.02804 0.02152 -0.01675
Pb1 0.00217 -0.00077 0.00028
Pb2 0.00209 -0.00203 -0.00037
Pb3 -0.00009 -0.00090 0.00196
Pb4 0.00077 0.00504 0.00296
Pb5 -0.00076 -0.00253 0.00016
Pb6 -0.00441 0.00203 0.00043

Cl1 moved by 0.01210 0.00886 0.00000
Cl1 -0.03779 -0.03482 -0.00933
Cl2 -0.00046 -0.00019 -0.00120
Cl3 0.00466 0.00103 0.00075
Cl4 -0.00072 0.00095 0.00209
Cl5 -0.00659 -0.00505 0.00184
Cl6 -0.00045 0.00243 0.00069
Cl7 0.00167 -0.00118 0.00269
Cl8 -0.00134 0.00028 -0.00105
Cl9 0.00016 0.00237 0.00002
Cl10 0.00167 0.00132 0.00907
Cl11 -0.00072 0.00414 -0.00735
Cl12 0.00064 -0.00083 -0.00044
Cl13 0.00004 -0.00032 -0.00024
Cl14 0.00391 0.00604 -0.00256
Cl15 0.00109 -0.00059 0.00131
Cl16 0.00203 -0.00320 -0.00556
Cl17 0.00145 0.00173 -0.00200
Cl18 0.00005 0.00153 0.00026
Cl19 0.00277 0.00154 -0.00034
Cl20 0.00072 0.00191 -0.00164
Pt1 -0.00090 -0.00094 0.00001
Pt2 0.02459 0.02011 0.00632
Pb1 0.00054 -0.00056 0.00007
Pb2 0.00327 -0.00034 0.00000
Pb3 0.00059 -0.00164 0.00125
Pb4 -0.00105 0.00539 0.00349
Pb5 -0.00096 -0.00224 0.00015
Pb6 0.00114 0.00113 0.00167

Cl1 moved by -0.01210 -0.00886 0.00000
Cl1 0.03934 0.03619 0.01209
Cl2 0.00044 0.00023 -0.00130
Cl3 -0.00646 -0.00275 0.00284
Cl4 -0.00106 0.00082 0.00160
Cl5 0.00394 0.00440 -0.00397
Cl6 0.00343 0.00258 0.00001
Cl7 -0.00166 0.00110 -0.00513
Cl8 -0.00123 0.00039 -0.00096
Cl9 -0.00196 0.00241 -0.00152
Cl10 -0.00339 -0.00595 -0.01026
Cl11 0.00095 -0.00307 0.00707
Cl12 -0.00044 -0.00036 0.00005
Cl13 -0.00012 -0.00041 -0.00066
Cl14 -0.00393 -0.00544 0.00170
Cl15 0.00091 -0.00052 0.00120
Cl16 0.00095 -0.00177 0.00631
Cl17 -0.00129 -0.00404 0.00179
Cl18 0.00009 0.00085 -0.00043
Cl19 -0.00131 -0.00551 -0.00370
Cl20 0.00074 0.00210 -0.00250
Pt1 -0.00171 -0.00244 0.00048
Pt2 -0.02719 -0.01675 -0.00618
Pb1 0.00228 -0.00081 -0.00013
Pb2 -0.00057 0.00179 -0.00007
Pb3 0.00030 -0.00083 0.00247
Pb4 0.00182 -0.00342 0.00008
Pb5 -0.00061 -0.00123 0.00032
Pb6 -0.00225 0.00244 -0.00121

Cl1 moved by 0.00193 0.00816 0.01244
Cl1 -0.02465 -0.02061 -0.12767
Cl2 -0.00020 -0.00043 -0.00108
Cl3 0.00372 -0.00033 0.00347
Cl4 -0.00051 0.00101 0.00214
Cl5 0.00507 -0.00821 0.01785
Cl6 0.00019 0.00275 0.00079
Cl7 0.00283 -0.00098 -0.00242
Cl8 -0.00137 0.00020 -0.00116
Cl9 0.00066 0.00285 0.00046
Cl10 0.00342 0.00352 0.00907
Cl11 -0.00064 -0.00072 -0.00373
Cl12 -0.00098 0.00020 0.00085
Cl13 0.00012 -0.00095 -0.00045
Cl14 0.00132 0.00872 -0.00275
Cl15 0.00114 -0.00049 0.00122
Cl16 -0.00283 -0.00188 0.00646
Cl17 0.00078 -0.00167 -0.00031
Cl18 0.00043 0.00165 0.00018
Cl19 0.00146 -0.00181 -0.00243
Cl20 0.00083 0.00262 0.00009
Pt1 -0.00108 -0.00172 0.00100
Pt2 0.01392 0.01252 0.09300
Pb1 -0.00428 0.00135 -0.00054
Pb2 0.00264 0.00037 0.00085
Pb3 0.00044 -0.00101 0.00160
Pb4 -0.00149 0.00191 0.00278
Pb5 -0.00112 -0.00171 -0.00040
Pb6 0.00020 0.00287 0.00115

Cl1 moved by -0.00193 -0.00816 -0.01244
Cl1 0.02571 0.02270 0.12354
Cl2 0.00018 0.00048 -0.00143
Cl3 -0.00560 -0.00145 0.00020
Cl4 -0.00126 0.00075 0.00156
Cl5 -0.00754 0.00734 -0.01946
Cl6 0.00278 0.00228 -0.00009
Cl7 -0.00287 0.00093 -0.00017
Cl8 -0.00120 0.00048 -0.00085
Cl9 -0.00248 0.00194 -0.00196
Cl10 -0.00499 -0.00809 -0.01010
Cl11 0.00082 0.00197 0.00319
Cl12 0.00121 -0.00141 -0.00127
Cl13 -0.00020 0.00020 -0.00047
Cl14 -0.00146 -0.00810 0.00190
Cl15 0.00087 -0.00061 0.00129
Cl16 0.00572 -0.00316 -0.00563
Cl17 -0.00066 -0.00077 0.00017
Cl18 -0.00029 0.00074 -0.00033
Cl19 -0.00003 -0.00221 -0.00165
Cl20 0.00063 0.00136 -0.00431
Pt1 -0.00151 -0.00167 -0.00049
Pt2 -0.01550 -0.00981 -0.08637
Pb1 0.00703 -0.00268 0.00052
Pb2 0.00003 0.00113 -0.00095
Pb3 0.00042 -0.00146 0.00216
Pb4 0.00235 0.00030 0.00087
Pb5 -0.00046 -0.00178 0.00090
Pb6 -0.00169 0.00061 -0.00076

Cl2 moved by 0.01210 -0.00886 0.00000
Cl1 0.00104 0.00010 0.00170
Cl2 -0.10660 -0.00484 0.01951
Cl3 -0.00044 -0.00059 0.00209
Cl4 0.00165 -0.00081 -0.00083
Cl5 -0.00258 -0.00029 -0.00104
Cl6 0.01430 0.01187 -0.00147
Cl7 0.00006 0.00003 -0.00120
Cl8 -0.00008 0.00161 -0.00351
Cl9 -0.00800 -0.00056 -0.00007
Cl10 -0.00092 -0.00226 -0.00098
Cl11 0.00008 0.00061 -0.00009
Cl12 0.01131 -0.00346 -0.00132
Cl13 0.00033 -0.00037 -0.00050
Cl14 0.00042 -0.00034 -0.00177
Cl15 0.00265 0.00056 0.00382
Cl16 0.00148 -0.00255 0.00032
Cl17 0.00471 -0.00003 0.00125
Cl18 -0.00215 -0.00027 0.00024
Cl19 0.00139 -0.00216 -0.00264
Cl20 0.00103 0.00123 -0.00103
Pt1 0.08224 -0.00017 -0.01439
Pt2 -0.00082 0.00230 -0.00010
Pb1 0.00237 -0.00171 -0.00181
Pb2 0.00200 -0.00029 0.00135
Pb3 -0.00020 -0.00061 0.00146
Pb4 -0.00223 0.00358 0.00254
Pb5 -0.00178 -0.00218 -0.00195
Pb6 -0.00128 0.00165 0.00042

Cl2 moved by -0.01210 0.00886 0.00000
Cl1 0.00098 0.00100 0.00084
Cl2 0.11061 0.00642 -0.02265
Cl3 -0.00134 -0.00119 0.00161
Cl4 -0.00341 0.00257 0.00450
Cl5 -0.00002 -0.00042 -0.00091
Cl6 -0.01153 -0.00707 0.00223
Cl7 -0.00009 -0.00006 -0.00130
Cl8 -0.00245 -0.00095 0.00146
Cl9 0.00631 0.00537 -0.00143
Cl10 -0.00086 -0.00251 -0.00051
Cl11 0.00012 0.00059 -0.00031
Cl12 -0.01164 0.00240 0.00099
Cl13 -0.00038 -0.00040 -0.00042
Cl14 -0.00050 0.00110 0.00087
Cl15 -0.00065 -0.00169 -0.00132
Cl16 0.00147 -0.00247 0.00039
Cl17 -0.00441 -0.00234 -0.00134
Cl18 0.00228 0.00262 -0.00043
Cl19 0.00007 -0.00186 -0.00147
Cl20 0.00044 0.00279 -0.00307
Pt1 -0.08839 -0.00458 0.01552
Pt2 -0.00178 0.00104 0.00060
Pb1 0.00036 0.00037 0.00174
Pb2 0.00073 0.00164 -0.00146
Pb3 0.00107 -0.00183 0.00227
Pb4 0.00313 -0.00112 0.00119
Pb5 0.00019 -0.00127 0.00237
Pb6 -0.00031 0.00183 0.00004

Cl2 moved by 0.01210 0.00886 0.00000
Cl1 0.00073 0.00011 0.00106
Cl2 -0.16260 -0.07356 0.01887
Cl3 -0.00019 -0.00077 0.00220
Cl4 -0.00155 0.00198 0.00281
Cl5 0.00146 0.00556 -0.00533
Cl6 0.02267 0.00474 -0.00319
Cl7 0.00005 -0.00004 -0.00127
Cl8 0.00072 0.00051 -0.00474
Cl9 0.00487 0.01123 -0.00195
Cl10 0.00001 -0.00311 -0.00029
Cl11 -0.00009 0.00016 -0.00062
Cl12 0.00119 -0.00425 -0.00008
Cl13 0.00084 -0.00075 -0.00095
Cl14 0.00118 0.00287 -0.00015
Cl15 0.00432 0.00060 0.00490
Cl16 0.00131 -0.00278 0.00061
Cl17 0.00764 0.00057 0.00216
Cl18 -0.00080 0.00258 0.00234
Cl19 0.00181 -0.00194 -0.00290
Cl20 0.00061 0.00155 -0.00194
Pt1 0.11921 0.04866 -0.01788
Pt2 -0.00028 0.00331 0.00027
Pb1 0.00234 -0.00214 -0.00180
Pb2 0.00002 -0.00151 -0.00279
Pb3 0.00123 -0.00081 0.00251
Pb4 -0.00420 0.00378 0.00339
Pb5 -0.00114 0.00199 0.00456
Pb6 -0.00135 0.00146 0.00018

Cl2 moved by -0.01210 -0.00886 0.00000
Cl1 0.00127 0.00100 0.00141
Cl2 0.17295 0.07655 -0.02301
Cl3 -0.00161 -0.00100 0.00149
Cl4 -0.00023 -0.00020 0.00089
Cl5 -0.00397 -0.00604 0.00313
Cl6 -0.02048 0.00018 0.00406
Cl7 -0.00007 0.00001 -0.00122
Cl8 -0.00325 0.00019 0.00272
Cl9 -0.00682 -0.00674 0.00054
Cl10 -0.00178 -0.00168 -0.00119
Cl11 0.00029 0.00102 0.00022
Cl12 -0.00086 0.00310 -0.00033
Cl13 -0.00088 -0.00001 0.00003
Cl14 -0.00129 -0.00209 -0.00072
Cl15 -0.00238 -0.00173 -0.00249
Cl16 0.00163 -0.00224 0.00011
Cl17 -0.00720 -0.00293 -0.00222
Cl18 0.00094 -0.00016 -0.00246
Cl19 -0.00037 -0.00207 -0.00118
Cl20 0.00085 0.00247 -0.00216
Pt1 -0.13181 -0.05492 0.02011
Pt2 -0.00227 0.00010 0.00027
Pb1 0.00037 0.00079 0.00173
Pb2 0.00274 0.00284 0.00259
Pb3 -0.00036 -0.00161 0.00120
Pb4 0.00519 -0.00141 0.00033
Pb5 -0.00037 -0.00543 -0.00412
Pb6 -0.00022 0.00202 0.00029

Cl2 moved by 0.00193 0.00816 0.01244
Cl1 0.00097 0.00038 0.00121
Cl2 -0.02771 -0.03824 -0.04309
Cl3 -0.00080 -0.00079 0.00191
Cl4 -0.00408 0.00535 0.00771
Cl5 -0.00168 -0.00027 -0.00205
Cl6 0.00462 -0.00133 -0.00670
Cl7 0.00001 0.00001 -0.00130
Cl8 -0.00975 -0.00288 0.00324
Cl9 0.00464 0.00752 -0.00241
Cl10 0.00140 -0.00434 0.00082
Cl11 -0.00032 0.00000 -0.00011
Cl12 -0.00403 -0.00136 -0.00068
Cl13 0.00031 -0.00093 -0.00073
Cl14 0.00035 0.00405 0.00087
Cl15 0.00766 0.00177 0.00166
Cl16 0.00111 -0.00287 0.00069
Cl17 0.00170 -0.00031 0.00047
Cl18 0.00067 0.00668 0.00581
Cl19 0.00077 -0.00166 -0.00221
Cl20 -0.00013 0.00329 -0.00363
Pt1 0.02095 0.02424 0.02615
Pt2 -0.00037 0.00307 0.00045
Pb1 0.00137 -0.00060 -0.00076
Pb2 0.00127 -0.00117 0.00200
Pb3 0.00171 -0.00124 0.00233
Pb4 -0.00095 0.00089 0.00257
Pb5 0.00076 -0.00029 0.00515
Pb6 -0.00046 0.00105 0.00062

Cl2 moved by -0.00193 -0.00816 -0.01244
Cl1 0.00103 0.00072 0.00129
Cl2 0.02749 0.03876 0.04025
Cl3 -0.00097 -0.00097 0.00180
Cl4 0.00245 -0.00365 -0.00412
Cl5 -0.00093 -0.00044 0.00005
Cl6 -0.00154 0.00640 0.00743
Cl7 -0.00002 -0.00004 -0.00120
Cl8 0.00706 0.00347 -0.00510
Cl9 -0.00649 -0.00284 0.00102
Cl10 -0.00312 -0.00046 -0.00227
Cl11 0.00053 0.00117 -0.00031
Cl12 0.00424 0.00016 0.00025
Cl13 -0.00039 0.00021 -0.00015
Cl14 -0.00041 -0.00318 -0.00173
Cl15 -0.00590 -0.00294 0.00077
Cl16 0.00183 -0.00215 0.00003
Cl17 -0.00152 -0.00206 -0.00060
Cl18 -0.00065 -0.00430 -0.00587
Cl19 0.00070 -0.00236 -0.00190
Cl20 0.00160 0.00070 -0.00042
Pt1 -0.02330 -0.02748 -0.02561
Pt2 -0.00223 0.00033 0.00004
Pb1 0.00140 -0.00076 0.00063
Pb2 0.00166 0.00256 -0.00144
Pb3 -0.00087 -0.00120 0.00136
Pb4 0.00179 0.00157 0.00120
Pb5 -0.00233 -0.00365 -0.00524
Pb6 -0.00111 0.00243 -0.00014

Cl3 moved by 0.01210 -0.00886 0.00000
Cl1 0.00239 0.00441 0.00266
Cl2 0.00042 0.00029 -0.00147
Cl3 -0.03300 0.01448 -0.00080
Cl4 -0.00046 0.00105 0.00210
Cl5 0.00336 -0.00230 -0.00067
Cl6 0.00340 0.00112 -0.00107
Cl7 0.00070 0.00079 -0.00087
Cl8 -0.00127 0.00040 -0.00105
Cl9 0.00134 -0.00398 -0.00104
Cl10 -0.00020 -0.00199 -0.00074
Cl11 0.00065 0.00113 0.00369
Cl12 0.00082 -0.00312 0.00027
Cl13 0.00363 0.00178 0.00175
Cl14 0.00275 -0.00724 0.00705
Cl15 0.00068 -0.00128 0.00128
Cl16 0.00178 -0.00298 -0.00071
Cl17 0.00763 -0.00201 -0.00499
Cl18 -0.00086 -0.00002 0.00194
Cl19 -0.00118 -0.00251 -0.00299
Cl20 0.00251 0.00416 -0.00392
Pt1 -0.00430 -0.00085 0.00003
Pt2 -0.00205 0.00087 -0.00033
Pb1 -0.00038 -0.00078 -0.00223
Pb2 -0.00058 0.00264 0.00060
Pb3 -0.00027 -0.00216 0.00165
Pb4 0.00633 -0.00105 0.00372
Pb5 -0.00083 -0.00224 -0.00005
Pb6 0.00702 0.00140 -0.00379

Cl3 moved by -0.01210 0.00886 0.00000
Cl1 -0.00034 -0.00326 -0.00016
Cl2 -0.00044 -0.00025 -0.00102
Cl3 0.03144 -0.01679 0.00424
Cl4 -0.00132 0.00072 0.00160
Cl5 -0.00598 0.00162 -0.00138
Cl6 -0.00049 0.00392 0.00180
Cl7 -0.00073 -0.00077 -0.00174
Cl8 -0.00131 0.00028 -0.00096
Cl9 -0.00311 0.00890 -0.00042
Cl10 -0.00154 -0.00280 -0.00077
Cl11 -0.00044 0.00007 -0.00408
Cl12 -0.00063 0.00195 -0.00067
Cl13 -0.00376 -0.00257 -0.00269
Cl14 -0.00277 0.00788 -0.00778
Cl15 0.00133 0.00019 0.00123
Cl16 0.00116 -0.00204 0.00142
Cl17 -0.00771 -0.00034 0.00498
Cl18 0.00101 0.00241 -0.00208
Cl19 0.00263 -0.00154 -0.00115
Cl20 -0.00103 -0.00014 -0.00018
Pt1 0.00175 -0.00251 0.00049
Pt2 -0.00055 0.00248 0.00088
Pb1 0.00281 -0.00022 0.00198
Pb2 0.00333 -0.00129 -0.00070
Pb3 0.00114 -0.00028 0.00210
Pb4 -0.00508 0.00361 0.00024
Pb5 -0.00074 -0.00122 0.00051
Pb6 -0.00861 0.00198 0.00432

Cl3 moved by 0.01210 0.00886 0.00000
Cl1 0.00415 0.00576 0.00230
Cl2 0.00072 0.00010 -0.00128
Cl3 -0.03900 -0.02443 0.00806
Cl4 -0.00061 0.00092 0.00163
Cl5 0.00026 -0.00088 -0.00093
Cl6 0.00475 0.00053 -0.00161
Cl7 0.00114 0.00354 -0.00545
Cl8 -0.00087 0.00033 -0.00088
Cl9 -0.00369 0.00853 -0.00119
Cl10 0.00131 -0.00231 -0.00257
Cl11 0.00101 0.00195 0.00519
Cl12 -0.00126 0.00434 -0.00042
Cl13 0.00545 0.00174 0.00266
Cl14 -0.00255 -0.00229 0.00032
Cl15 0.00084 -0.00094 0.00131
Cl16 0.00209 -0.00248 0.00083
Cl17 0.00595 -0.00326 -0.00270
Cl18 -0.00052 0.00209 -0.00270
Cl19 -0.00292 -0.00460 -0.00022
Cl20 0.00506 0.00549 -0.00505
Pt1 0.00021 -0.00601 0.00126
Pt2 -0.00365 -0.00004 0.00106
Pb1 0.00152 0.00324 -0.00045
Pb2 -0.00102 0.00125 0.00068
Pb3 -0.00086 -0.00309 0.00247
Pb4 0.01368 0.00477 0.00724
Pb5 -0.00170 -0.00282 0.00101
Pb6 0.01052 0.00858 -0.01058

Cl3 moved by -0.01210 -0.00886 0.00000
Cl1 -0.00213 -0.00462 0.00022
Cl2 -0.00074 -0.00007 -0.00122
Cl3 0.03695 0.02254 -0.00587
Cl4 -0.00117 0.00085 0.00207
Cl5 -0.00279 0.00020 -0.00107
Cl6 -0.00177 0.00447 0.00230
Cl7 -0.00118 -0.00359 0.00299
Cl8 -0.00170 0.00034 -0.00113
Cl9 0.00191 -0.00368 -0.00029
Cl10 -0.00309 -0.00246 0.00109
Cl11 -0.00080 -0.00074 -0.00553
Cl12 0.00147 -0.00555 0.00003
Cl13 -0.00567 -0.00249 -0.00366
Cl14 0.00243 0.00304 -0.00126
Cl15 0.00116 -0.00018 0.00120
Cl16 0.00086 -0.00253 -0.00010
Cl17 -0.00587 0.00092 0.00257
Cl18 0.00063 0.00027 0.00255
Cl19 0.00440 0.00061 -0.00392
Cl20 -0.00343 -0.00137 0.00088
Pt1 -0.00284 0.00263 -0.00074
Pt2 0.00108 0.00338 -0.00057
Pb1 0.00105 -0.00450 0.00030
Pb2 0.00378 0.00008 -0.00077
Pb3 0.00173 0.00064 0.00129
Pb4 -0.01187 -0.00212 -0.00277
Pb5 0.00016 -0.00062 -0.00054
Pb6 -0.01254 -0.00547 0.01195

Cl3 moved by 0.00193 0.00816 0.01244
Cl1 0.00055 0.00268 0.00267
Cl2 0.00053 0.00004 -0.00123
Cl3 -0.00716 -0.01285 -0.05201
Cl4 -0.00089 0.00117 0.00218
Cl5 -0.00017 -0.00029 0.00002
Cl6 0.00426 0.00074 -0.00120
Cl7 -0.00053 -0.00092 0.00068
Cl8 -0.00116 0.00026 -0.00094
Cl9 -0.00334 0.00975 -0.00009
Cl10 -0.00085 -0.00198 -0.00051
Cl11 0.00057 0.00098 0.00297
Cl12 -0.00091 0.00242 -0.00045
Cl13 0.00494 0.00174 0.00231
Cl14 0.00027 -0.00299 0.00083
Cl15 0.00096 -0.00094 0.00127
Cl16 0.00082 -0.00105 0.00342
Cl17 -0.00129 -0.00078 -0.00053
Cl18 -0.00069 -0.00102 0.00360
Cl19 -0.00097 -0.00041 0.00631
Cl20 0.00042 0.00221 -0.00264
Pt1 0.00037 -0.00449 -0.00015
Pt2 -0.00037 0.00096 -0.00101
Pb1 -0.00495 0.00615 -0.00120
Pb2 0.00158 0.00038 -0.00164
Pb3 0.00093 -0.00435 -0.00045
Pb4 0.01771 0.00710 0.01781
Pb5 -0.00149 -0.00118 0.00019
Pb6 -0.00916 -0.00335 0.01982

Cl3 moved by -0.00193 -0.00816 -0.01244
Cl1 0.00147 -0.00155 -0.00015
Cl2 -0.00055 -0.00001 -0.00127
Cl3 0.00471 0.01113 0.05498
Cl4 -0.00090 0.00060 0.00151
Cl5 -0.00236 -0.00040 -0.00203
Cl6 -0.00128 0.00426 0.00189
Cl7 0.00053 0.00091 -0.00320
Cl8 -0.00140 0.00042 -0.00107
Cl9 0.00155 -0.00480 -0.00137
Cl10 -0.00091 -0.00280 -0.00098
Cl11 -0.00037 0.00022 -0.00335
Cl12 0.00111 -0.00361 0.00006
Cl13 -0.00515 -0.00249 -0.00326
Cl14 -0.00036 0.00373 -0.00175
Cl15 0.00105 -0.00017 0.00124
Cl16 0.00216 -0.00405 -0.00285
Cl17 0.00147 -0.00162 0.00036
Cl18 0.00084 0.00344 -0.00379
Cl19 0.00239 -0.00355 -0.01012
Cl20 0.00101 0.00179 -0.00144
Pt1 -0.00297 0.00112 0.00065
Pt2 -0.00226 0.00239 0.00151
Pb1 0.00767 -0.00753 0.00105
Pb2 0.00113 0.00095 0.00159
Pb3 -0.00001 0.00191 0.00419
Pb4 -0.01582 -0.00451 -0.01350
Pb5 -0.00007 -0.00227 0.00027
Pb6 0.00733 0.00649 -0.01913

Cl5 moved by 0.01210 -0.00886 0.00000
Cl1 -0.00376 0.00461 0.01103
Cl2 -0.00144 -0.00011 -0.00137
Cl3 0.00314 -0.00375 0.00417
Cl4 -0.00065 0.00065 0.00172
Cl5 -0.05146 0.02740 -0.02423
Cl6 0.00165 0.00318 0.00125
Cl7 0.00217 0.00000 -0.01210
Cl8 -0.00129 0.00041 -0.00088
Cl9 0.00164 0.00434 0.00125
Cl10 -0.00137 -0.00352 0.00292
Cl11 -0.00076 0.00139 -0.00242
Cl12 -0.00014 0.00005 -0.00024
Cl13 -0.00073 -0.00259 -0.00098
Cl14 -0.00007 0.00063 -0.00010
Cl15 0.00110 -0.00028 0.00123
Cl16 0.00625 -0.00435 0.00910
Cl17 -0.00084 -0.00141 0.00085
Cl18 0.00420 0.00145 -0.00475
Cl19 0.00081 -0.00210 -0.00209
Cl20 0.00080 0.00187 -0.00155
Pt1 -0.00089 -0.00297 0.00065
Pt2 0.02712 -0.01929 0.01287
Pb1 0.01574 -0.00700 0.00008
Pb2 0.00044 0.00253 0.00109
Pb3 -0.00005 -0.00039 0.00210
Pb4 -0.00143 -0.00079 0.00119
Pb5 -0.00120 -0.00231 0.00005
Pb6 0.00103 0.00237 -0.00083

Cl5 moved by -0.01210 0.00886 0.00000
Cl1 0.00582 -0.00354 -0.00847
Cl2 0.00143 0.00018 -0.00116
Cl3 -0.00489 0.00196 -0.00040
Cl4 -0.00113 0.00113 0.00198
Cl5 0.04758 -0.02772 0.02228
Cl6 0.00131 0.00185 -0.00054
Cl7 -0.00205 -0.00004 0.00940
Cl8 -0.00128 0.00026 -0.00114
Cl9 -0.00337 0.00048 -0.00270
Cl10 -0.00038 -0.00128 -0.00443
Cl11 0.00095 -0.00018 0.00206
Cl12 0.00034 -0.00123 -0.00016
Cl13 0.00066 0.00180 0.00006
Cl14 -0.00001 0.00012 -0.00081
Cl15 0.00090 -0.00082 0.00127
Cl16 -0.00352 -0.00061 -0.00871
Cl17 0.00097 -0.00099 -0.00098
Cl18 -0.00399 0.00095 0.00452
Cl19 0.00066 -0.00192 -0.00201
Cl20 0.00066 0.00216 -0.00254
Pt1 -0.00170 -0.00040 -0.00012
Pt2 -0.02966 0.02263 -0.01206
Pb1 -0.01185 0.00526 -0.00004
Pb2 0.00229 -0.00116 -0.00116
Pb3 0.00094 -0.00205 0.00165
Pb4 0.00229 0.00321 0.00252
Pb5 -0.00038 -0.00116 0.00041
Pb6 -0.00257 0.00111 0.00127

Cl5 moved by 0.01210 0.00886 0.00000
Cl1 -0.00434 -0.00405 0.00570
Cl2 0.00284 0.00553 -0.00558
Cl3 0.00130 -0.00233 0.00356
Cl4 -0.00069 0.00058 0.00179
Cl5 -0.04031 -0.01318 -0.00945
Cl6 0.00339 0.00373 0.00375
Cl7 0.00105 -0.00115 -0.00808
Cl8 -0.00134 0.00032 -0.00086
Cl9 0.00007 0.00319 0.00012
Cl10 -0.00206 0.00022 -0.00823
Cl11 0.00131 0.00206 0.00660
Cl12 -0.00009 -0.00043 -0.00020
Cl13 -0.00107 -0.00148 -0.00081
Cl14 0.00004 0.00058 -0.00021
Cl15 0.00111 -0.00039 0.00136
Cl16 0.00393 -0.00446 0.00559
Cl17 -0.00067 -0.00157 0.00080
Cl18 0.00228 0.00143 -0.00254
Cl19 0.00080 -0.00202 -0.00203
Cl20 0.00085 0.00172 -0.00187
Pt1 -0.00143 -0.00183 -0.00089
Pt2 0.02329 0.01583 0.00845
Pb1 0.01029 -0.00368 -0.00009
Pb2 0.00127 0.00181 0.00051
Pb3 0.00015 -0.00093 0.00198
Pb4 -0.00086 0.00053 0.00096
Pb5 -0.00125 -0.00230 0.00002
Pb6 0.00014 0.00227 -0.00035

Cl5 moved by -0.01210 -0.00886 0.00000
Cl1 0.00636 0.00518 -0.00323
Cl2 -0.00289 -0.00566 0.00325
Cl3 -0.00307 0.00055 0.00014
Cl4 -0.00109 0.00119 0.00191
Cl5 0.03742 0.01286 0.00688
Cl6 -0.00042 0.00129 -0.00297
Cl7 -0.00106 0.00106 0.00553
Cl8 -0.00124 0.00035 -0.00115
Cl9 -0.00184 0.00159 -0.00160
Cl10 0.00025 -0.00491 0.00662
Cl11 -0.00112 -0.00094 -0.00719
Cl12 0.00030 -0.00077 -0.00020
Cl13 0.00098 0.00072 -0.00009
Cl14 -0.00012 0.00018 -0.00068
Cl15 0.00091 -0.00071 0.00115
Cl16 -0.00101 -0.00049 -0.00497
Cl17 0.00081 -0.00085 -0.00093
Cl18 -0.00214 0.00097 0.00239
Cl19 0.00066 -0.00200 -0.00207
Cl20 0.00061 0.00230 -0.00223
Pt1 -0.00116 -0.00152 0.00139
Pt2 -0.02579 -0.01247 -0.00719
Pb1 -0.00728 0.00212 0.00005
Pb2 0.00149 -0.00046 -0.00057
Pb3 0.00075 -0.00151 0.00175
Pb4 0.00173 0.00190 0.00280
Pb5 -0.00032 -0.00117 0.00041
Pb6 -0.00171 0.00120 0.00082

Cl5 moved by 0.00193 0.00816 0.01244
Cl1 0.00407 -0.00503 0.01881
Cl2 -0.00010 0.00020 -0.00241
Cl3 -0.00104 -0.00076 0.00303
Cl4 -0.00083 0.00070 0.00185
Cl5 -0.01891 -0.00784 -0.15249
Cl6 0.00428 0.00505 0.00414
Cl7 -0.00341 0.00026 0.00435
Cl8 -0.00117 0.00029 -0.00101
Cl9 -0.00092 0.00237 -0.00067
Cl10 -0.00225 -0.00438 -0.00381
Cl11 0.00237 0.00425 0.00605
Cl12 0.00006 -0.00044 -0.00011
Cl13 -0.00062 -0.00095 -0.00052
Cl14 0.00001 0.00099 -0.00026
Cl15 0.00104 -0.00049 0.00122
Cl16 0.00504 -0.00420 0.00051
Cl17 0.00087 -0.00256 0.00104
Cl18 0.00150 0.00132 -0.00131
Cl19 0.00073 -0.00226 -0.00228
Cl20 0.00073 0.00210 -0.00121
Pt1 -0.00105 -0.00215 0.00102
Pt2 0.01190 0.01185 0.12072
Pb1 -0.00317 0.00141 0.00119
Pb2 0.00106 0.00257 0.00062
Pb3 0.00078 -0.00121 0.00182
Pb4 -0.00082 -0.00294 0.00021
Pb5 -0.00135 -0.00148 -0.00031
Pb6 0.00123 0.00332 -0.00017

Cl5 moved by -0.00193 -0.00816 -0.01244
Cl1 -0.00215 0.00633 -0.01674
Cl2 0.00013 -0.00011 -0.00013
Cl3 -0.00078 -0.00099 0.00067
Cl4 -0.00095 0.00108 0.00185
Cl5 0.01754 0.00601 0.15884
Cl6 -0.00118 0.00007 -0.00329
Cl7 0.00345 -0.00027 -0.00696
Cl8 -0.00140 0.00038 -0.00100
Cl9 -0.00087 0.00241 -0.00083
Cl10 0.00051 -0.00040 0.00250
Cl11 -0.00227 -0.00321 -0.00673
Cl12 0.00014 -0.00076 -0.00028
Cl13 0.00055 0.00018 -0.00039
Cl14 -0.00010 -0.00024 -0.00061
Cl15 0.00097 -0.00062 0.00129
Cl16 -0.00209 -0.00080 0.00026
Cl17 -0.00070 0.00014 -0.00118
Cl18 -0.00138 0.00107 0.00118
Cl19 0.00073 -0.00176 -0.00181
Cl20 0.00073 0.00193 -0.00290
Pt1 -0.00156 -0.00121 -0.00049
Pt2 -0.01559 -0.00762 -0.12812
Pb1 0.00578 -0.00267 -0.00120
Pb2 0.00169 -0.00123 -0.00074
Pb3 0.00010 -0.00125 0.00193
Pb4 0.00172 0.00540 0.00349
Pb5 -0.00021 -0.00200 0.00080
Pb6 -0.00282 0.00016 0.00060

Cl6 moved by 0.01210 -0.00886 0.00000
Cl1 -0.00003 -0.00059 0.00075
Cl2 0.01299 0.00963 -0.00375
Cl3 0.00291 0.00029 0.00440
Cl4 -0.00059 0.00044 0.00192
Cl5 -0.00094 0.00057 -0.00076
Cl6 -0.10399 0.00548 0.01444
Cl7 -0.00021 0.00021 -0.00168
Cl8 0.00096 0.00205 0.00203
Cl9 0.01103 0.00030 -0.00274
Cl10 -0.00070 -0.00267 -0.00080
Cl11 -0.00014 0.00031 -0.00092
Cl12 -0.00490 -0.00132 0.00056
Cl13 -0.00018 -0.00281 -0.00097
Cl14 0.00186 0.00230 -0.00123
Cl15 0.00187 0.00065 -0.00178
Cl16 0.00121 -0.00258 0.00046
Cl17 0.00131 -0.00407 0.00118
Cl18 0.00065 0.00128 -0.00050
Cl19 0.00635 -0.00200 -0.00660
Cl20 0.00167 -0.00142 0.00009
Pt1 0.06900 -0.00469 -0.00943
Pt2 -0.00036 0.00269 0.00087
Pb1 0.00024 0.00173 0.00160
Pb2 0.00054 -0.00074 -0.00306
Pb3 0.00060 0.00009 0.00315
Pb4 0.00392 -0.00737 0.00071
Pb5 -0.00204 0.00116 0.00218
Pb6 -0.00305 0.00106 -0.00013

Cl6 moved by -0.01210 0.00886 0.00000
Cl1 0.00206 0.00171 0.00177
Cl2 -0.01289 -0.00938 0.00123
Cl3 -0.00476 -0.00208 -0.00075
Cl4 -0.00120 0.00135 0.00177
Cl5 -0.00163 -0.00124 -0.00123
Cl6 0.10423 -0.00217 -0.01319
Cl7 0.00018 -0.00024 -0.00083
Cl8 -0.00356 -0.00135 -0.00403
Cl9 -0.01226 0.00439 0.00118
Cl10 -0.00107 -0.00211 -0.00068
Cl11 0.00035 0.00088 0.00054
Cl12 0.00505 0.00014 -0.00095
Cl13 0.00009 0.00204 0.00006
Cl14 -0.00205 -0.00161 0.00038
Cl15 0.00008 -0.00175 0.00432
Cl16 0.00174 -0.00244 0.00025
Cl17 -0.00123 0.00169 -0.00135
Cl18 -0.00050 0.00112 0.00033
Cl19 -0.00502 -0.00201 0.00262
Cl20 -0.00023 0.00553 -0.00426
Pt1 -0.06859 0.00241 0.00930
Pt2 -0.00223 0.00067 -0.00038
Pb1 0.00254 -0.00313 -0.00174
Pb2 0.00221 0.00211 0.00300
Pb3 0.00029 -0.00254 0.00056
Pb4 -0.00360 0.01026 0.00320
Pb5 0.00049 -0.00466 -0.00172
Pb6 0.00153 0.00241 0.00060

Cl6 moved by 0.01210 0.00886 0.00000
Cl1 0.00013 -0.00097 0.00129
Cl2 0.02187 0.00237 -0.00594
Cl3 0.00048 -0.00027 0.00268
Cl4 -0.00025 0.00093 0.00006
Cl5 0.00043 0.00112 0.00213
Cl6 -0.15042 -0.06124 0.02230
Cl7 0.00002 -0.00002 -0.00134
Cl8 0.00385 0.00194 0.00398
Cl9 0.00110 -0.00119 -0.00106
Cl10 -0.00062 -0.00267 -0.00078
Cl11 -0.00010 0.00053 -0.00083
Cl12 0.00229 0.00459 -0.00118
Cl13 0.00063 -0.00048 -0.00062
Cl14 0.00293 0.00227 -0.00155
Cl15 0.00198 -0.00064 -0.00357
Cl16 0.00133 -0.00260 0.00041
Cl17 0.00243 0.00177 0.00036
Cl18 -0.00095 0.00096 0.00059
Cl19 0.00408 -0.00194 -0.00452
Cl20 0.00034 0.00141 -0.00149
Pt1 0.11220 0.04819 -0.01543
Pt2 -0.00009 0.00340 0.00003
Pb1 0.00156 -0.00190 -0.00047
Pb2 0.00014 -0.00097 -0.00459
Pb3 0.00071 -0.00058 0.00281
Pb4 -0.00226 0.00243 0.00352
Pb5 -0.00178 0.00197 0.00343
Pb6 -0.00199 0.00158 -0.00026

Cl6 moved by -0.01210 -0.00886 0.00000
Cl1 0.00187 0.00210 0.00119
Cl2 -0.02124 -0.00225 0.00330
Cl3 -0.00225 -0.00150 0.00102
Cl4 -0.00151 0.00085 0.00364
Cl5 -0.00303 -0.00181 -0.00427
Cl6 0.14340 0.06309 -0.01968
Cl7 -0.00005 -0.00001 -0.00115
Cl8 -0.00633 -0.00125 -0.00590
Cl9 -0.00296 0.00591 -0.00040
Cl10 -0.00115 -0.00211 -0.00070
Cl11 0.00030 0.00066 0.00044
Cl12 -0.00201 -0.00568 0.00076
Cl13 -0.00070 -0.00027 -0.00029
Cl14 -0.00317 -0.00156 0.00071
Cl15 -0.00005 -0.00051 0.00605
Cl16 0.00162 -0.00242 0.00030
Cl17 -0.00225 -0.00426 -0.00050
Cl18 0.00108 0.00143 -0.00074
Cl19 -0.00263 -0.00208 0.00042
Cl20 0.00113 0.00261 -0.00261
Pt1 -0.10538 -0.04833 0.01419
Pt2 -0.00252 -0.00008 0.00051
Pb1 0.00113 0.00055 0.00041
Pb2 0.00266 0.00232 0.00445
Pb3 0.00016 -0.00185 0.00089
Pb4 0.00323 -0.00007 0.00018
Pb5 0.00023 -0.00540 -0.00295
Pb6 0.00040 0.00191 0.00074

Cl6 moved by 0.00193 0.00816 0.01244
Cl1 0.00111 0.00039 0.00174
Cl2 0.00388 -0.00361 -0.00863
Cl3 -0.00335 -0.00137 0.00029
Cl4 -0.00098 0.00000 0.00334
Cl5 0.00163 0.00179 0.00282
Cl6 -0.02027 -0.02731 -0.02291
Cl7 0.00019 -0.00030 -0.00097
Cl8 0.00804 0.00312 0.00123
Cl9 -0.00518 0.00159 -0.00072
Cl10 -0.00094 -0.00241 -0.00085
Cl11 0.00002 0.00057 -0.00004
Cl12 0.00313 0.00164 -0.00141
Cl13 0.00059 0.00174 -0.00012
Cl14 0.00065 0.00012 -0.00036
Cl15 -0.00664 -0.00348 0.00541
Cl16 0.00158 -0.00249 0.00034
Cl17 0.00030 0.00125 -0.00076
Cl18 -0.00122 0.00098 0.00084
Cl19 -0.00106 -0.00192 -0.00040
Cl20 0.00101 0.00186 -0.00212
Pt1 0.01676 0.02255 0.02046
Pt2 -0.00084 0.00239 -0.00033
Pb1 0.00242 -0.00344 -0.00121
Pb2 0.00072 0.00028 -0.00059
Pb3 0.00062 -0.00176 0.00132
Pb4 -0.00157 0.00684 0.00299
Pb5 -0.00053 -0.00114 0.00058
Pb6 -0.00007 0.00213 0.00007

Cl6 moved by -0.00193 -0.00816 -0.01244
Cl1 0.00089 0.00071 0.00078
Cl2 -0.00392 0.00362 0.00609
Cl3 0.00159 -0.00040 0.00342
Cl4 -0.00081 0.00176 0.00037
Cl5 -0.00434 -0.00256 -0.00493
Cl6 0.02325 0.03268 0.02395
Cl7 -0.00022 0.00027 -0.00154
Cl8 -0.01031 -0.00239 -0.00314
Cl9 0.00342 0.00320 -0.00074
Cl10 -0.00083 -0.00237 -0.00063
Cl11 0.00018 0.00063 -0.00035
Cl12 -0.00289 -0.00281 0.00097
Cl13 -0.00069 -0.00256 -0.00080
Cl14 -0.00076 0.00063 -0.00052
Cl15 0.00877 0.00246 -0.00301
Cl16 0.00137 -0.00253 0.00037
Cl17 -0.00017 -0.00366 0.00061
Cl18 0.00139 0.00141 -0.00102
Cl19 0.00255 -0.00210 -0.00372
Cl20 0.00045 0.00213 -0.00195
Pt1 -0.01960 -0.02613 -0.02003
Pt2 -0.00176 0.00096 0.00083
Pb1 0.00037 0.00206 0.00109
Pb2 0.00201 0.00108 0.00054
Pb3 0.00028 -0.00068 0.00243
Pb4 0.00233 -0.00442 0.00069
Pb5 -0.00105 -0.00233 -0.00013
Pb6 -0.00149 0.00132 0.00039

Cl9 moved by 0.01210 -0.00886 0.00000
Cl1 0.00206 0.00060 0.00229
Cl2 -0.00286 0.00283 -0.00099
Cl3 -0.00108 -0.01072 0.00066
Cl4 0.00072 0.00001 0.00134
Cl5 -0.00054 -0.00084 -0.00080
Cl6 0.01021 -0.00318 -0.00080
Cl7 0.00021 -0.00023 -0.00060
Cl8 -0.00158 -0.00108 -0.00463
Cl9 -0.07456 0.13679 -0.01289
Cl10 -0.00066 -0.00239 -0.00091
Cl11 0.00018 0.00118 -0.00025
Cl12 0.00229 -0.02052 0.00129
Cl13 0.00154 0.00261 0.00046
Cl14 -0.00081 -0.00021 -0.00033
Cl15 0.00311 -0.00475 0.00635
Cl16 0.00150 -0.00256 0.00025
Cl17 0.00112 -0.00131 -0.00044
Cl18 -0.00051 0.00058 -0.00112
Cl19 -0.00113 -0.00513 0.00013
Cl20 0.00576 0.00049 -0.00451
Pt1 0.05227 -0.10039 0.00540
Pt2 -0.00118 0.00169 -0.00047
Pb1 0.00793 0.00173 0.00466
Pb2 0.00059 0.00049 0.00014
Pb3 -0.00140 -0.00220 -0.00148
Pb4 0.00010 0.00310 0.00184
Pb5 -0.00373 -0.00249 0.00359
Pb6 0.00046 0.00589 0.00180

Cl9 moved by -0.01210 0.00886 0.00000
Cl1 -0.00003 0.00052 0.00027
Cl2 0.00286 -0.00296 -0.00152
Cl3 -0.00075 0.00868 0.00300
Cl4 -0.00250 0.00177 0.00235
Cl5 -0.00201 0.00015 -0.00119
Cl6 -0.00756 0.00843 0.00155
Cl7 -0.00023 0.00020 -0.00188
Cl8 -0.00098 0.00171 0.00263
Cl9 0.07539 -0.13986 0.01158
Cl10 -0.00112 -0.00239 -0.00058
Cl11 0.00003 0.00001 -0.00014
Cl12 -0.00208 0.01985 -0.00172
Cl13 -0.00163 -0.00336 -0.00138
Cl14 0.00072 0.00091 -0.00056
Cl15 -0.00110 0.00368 -0.00393
Cl16 0.00146 -0.00246 0.00046
Cl17 -0.00098 -0.00107 0.00028
Cl18 0.00065 0.00181 0.00095
Cl19 0.00257 0.00110 -0.00419
Cl20 -0.00412 0.00348 0.00030
Pt1 -0.05729 0.10470 -0.00488
Pt2 -0.00141 0.00168 0.00094
Pb1 -0.00521 -0.00317 -0.00482
Pb2 0.00219 0.00086 -0.00020
Pb3 0.00227 -0.00025 0.00526
Pb4 0.00074 -0.00055 0.00189
Pb5 0.00217 -0.00103 -0.00306
Pb6 -0.00202 -0.00246 -0.00139

Cl9 moved by 0.01210 0.00886 0.00000
Cl1 0.00191 0.00075 0.00284
Cl2 0.00160 0.01517 -0.00216
Cl3 -0.00132 0.00189 0.00285
Cl4 0.00038 -0.00034 0.00059
Cl5 0.00142 -0.00194 -0.00040
Cl6 0.00619 -0.00477 -0.00032
Cl7 0.00063 -0.00106 0.00151
Cl8 -0.00266 0.00262 0.00078
Cl9 -0.02669 -0.06977 -0.00986
Cl10 -0.00086 -0.00211 -0.00069
Cl11 0.00025 0.00123 -0.00030
Cl12 -0.00872 0.00443 -0.00121
Cl13 0.00201 0.00684 0.00090
Cl14 0.00011 0.00039 -0.00029
Cl15 0.00018 -0.00156 0.00073
Cl16 0.00190 -0.00256 0.00022
Cl17 0.00112 0.00024 -0.00143
Cl18 -0.00094 0.00093 0.00070
Cl19 0.00086 -0.00027 -0.00358
Cl20 0.00159 0.00141 -0.00302
Pt1 0.01390 0.04680 0.00140
Pt2 -0.00156 0.00170 -0.00109
Pb1 0.00957 0.00098 0.00666
Pb2 0.00125 0.00082 -0.00020
Pb3 0.00073 -0.00256 0.00247
Pb4 -0.00004 0.00040 0.00227
Pb5 -0.00269 -0.00062 0.00177
Pb6 -0.00011 0.00094 -0.00111

Cl9 moved by -0.01210 -0.00886 0.00000
Cl1 0.00012 0.00035 -0.00032
Cl2 -0.00150 -0.01453 -0.00039
Cl3 -0.00049 -0.00379 0.00083
Cl4 -0.00214 0.00209 0.00309
Cl5 -0.00404 0.00130 -0.00161
Cl6 -0.00338 0.00986 0.00107
Cl7 -0.00067 0.00105 -0.00407
Cl8 0.00005 -0.00197 -0.00280
Cl9 0.02606 0.07407 0.00901
Cl10 -0.00091 -0.00267 -0.00079
Cl11 -0.00004 -0.00004 -0.00011
Cl12 0.00886 -0.00558 0.00081
Cl13 -0.00210 -0.00771 -0.00182
Cl14 -0.00019 0.00037 -0.00061
Cl15 0.00185 0.00038 0.00182
Cl16 0.00104 -0.00246 0.00049
Cl17 -0.00105 -0.00269 0.00130
Cl18 0.00109 0.00148 -0.00084
Cl19 0.00061 -0.00376 -0.00051
Cl20 -0.00017 0.00260 -0.00104
Pt1 -0.01691 -0.04989 -0.00091
Pt2 -0.00101 0.00167 0.00160
Pb1 -0.00735 -0.00255 -0.00725
Pb2 0.00152 0.00051 0.00013
Pb3 0.00015 0.00015 0.00125
Pb4 0.00092 0.00202 0.00148
Pb5 0.00117 -0.00278 -0.00141
Pb6 -0.00148 0.00252 0.00159

Cl9 moved by 0.00193 0.00816 0.01244
Cl1 0.00180 0.00077 0.00274
Cl2 0.00162 0.00560 -0.00265
Cl3 -0.00144 0.00414 0.00358
Cl4 -0.00176 0.00187 0.00260
Cl5 0.00134 -0.00179 -0.00039
Cl6 -0.00048 0.00189 -0.00014
Cl7 0.00036 -0.00098 0.00120
Cl8 -0.00389 0.01010 0.00371
Cl9 0.00306 -0.08819 -0.03968
Cl10 -0.00102 -0.00239 -0.00060
Cl11 0.00010 0.00017 0.00002
Cl12 -0.00623 0.01100 -0.00824
Cl13 0.00027 0.00555 0.00035
Cl14 0.00041 0.00036 -0.00022
Cl15 0.00362 -0.00775 0.00253
Cl16 0.00164 -0.00253 0.00021
Cl17 -0.00036 -0.00058 -0.00095
Cl18 -0.00045 0.00230 0.00323
Cl19 0.00116 -0.00263 -0.00083
Cl20 -0.00111 0.00287 -0.00203
Pt1 -0.01076 0.06065 0.02436
Pt2 -0.00112 0.00195 -0.00072
Pb1 0.00992 0.00209 0.00842
Pb2 0.00130 0.00027 -0.00152
Pb3 0.00216 -0.00245 0.00410
Pb4 0.00076 0.00013 0.00131
Pb5 -0.00053 -0.00227 0.00144
Pb6 -0.00035 -0.00013 -0.00181

Cl9 moved by -0.00193 -0.00816 -0.01244
Cl1 0.00023 0.00034 -0.00024
Cl2 -0.00166 -0.00553 0.00008
Cl3 -0.00033 -0.00613 0.00006
Cl4 -0.00003 -0.00009 0.00110
Cl5 -0.00396 0.00115 -0.00163
Cl6 0.00347 0.00308 0.00084
Cl7 -0.00040 0.00096 -0.00374
Cl8 0.00119 -0.00902 -0.00551
Cl9 -0.00333 0.09090 0.03923
Cl10 -0.00075 -0.00239 -0.00088
Cl11 0.00010 0.00102 -0.00042
Cl12 0.00635 -0.01203 0.00772
Cl13 -0.00036 -0.00640 -0.00128
Cl14 -0.00049 0.00041 -0.00069
Cl15 -0.00161 0.00662 -0.00006
Cl16 0.00130 -0.00249 0.00050
Cl17 0.00051 -0.00181 0.00081
Cl18 0.00060 0.00004 -0.00352
Cl19 0.00032 -0.00137 -0.00333
Cl20 0.00259 0.00114 -0.00207
Pt1 0.00738 -0.06195 -0.02410
Pt2 -0.00144 0.00142 0.00125
Pb1 -0.00776 -0.00366 -0.00887
Pb2 0.00145 0.00107 0.00147
Pb3 -0.00127 0.00003 -0.00033
Pb4 0.00014 0.00230 0.00240
Pb5 -0.00097 -0.00117 -0.00105
Pb6 -0.00125 0.00358 0.00227

Cl11 moved by 0.01210 -0.00886 0.00000
Cl1 -0.00023 -0.00247 0.00368
Cl2 0.00004 0.00012 -0.00132
Cl3 -0.00083 -0.00104 0.00215
Cl4 -0.00032 -0.00145 0.00141
Cl5 -0.00195 0.00071 -0.00202
Cl6 0.00138 0.00243 0.00036
Cl7 0.00386 0.00751 -0.00149
Cl8 -0.00121 0.00054 -0.00081
Cl9 -0.00123 0.00240 -0.00040
Cl10 -0.00969 -0.00747 -0.00063
Cl11 -0.01333 0.05947 -0.01157
Cl12 0.00007 -0.00034 -0.00022
Cl13 0.00171 -0.00165 0.00065
Cl14 -0.00021 -0.00021 -0.00094
Cl15 0.00180 0.00002 0.00101
Cl16 0.00166 -0.01014 -0.00026
Cl17 0.00017 -0.00130 0.00031
Cl18 -0.00078 0.00015 -0.00087
Cl19 0.00832 -0.00033 0.00237
Cl20 0.00245 -0.00077 -0.00089
Pt1 -0.00153 -0.00177 0.00033
Pt2 0.00908 -0.04390 0.00072
Pb1 0.00152 -0.00106 -0.00042
Pb2 -0.00028 0.00175 -0.00083
Pb3 0.00026 0.00050 0.00318
Pb4 0.00169 0.00053 0.00369
Pb5 -0.00246 -0.00256 0.00373
Pb6 0.00007 0.00034 -0.00093

Cl11 moved by -0.01210 0.00886 0.00000
Cl1 0.00228 0.00359 -0.00119
Cl2 -0.00006 -0.00008 -0.00117
Cl3 -0.00091 -0.00072 0.00157
Cl4 -0.00144 0.00317 0.00229
Cl5 -0.00064 -0.00141 -0.00002
Cl6 0.00157 0.00259 0.00035
Cl7 -0.00380 -0.00749 -0.00102
Cl8 -0.00137 0.00013 -0.00120
Cl9 -0.00055 0.00237 -0.00107
Cl10 0.00803 0.00274 -0.00085
Cl11 0.01319 -0.05897 0.01109
Cl12 0.00014 -0.00085 -0.00019
Cl13 -0.00171 0.00086 -0.00150
Cl14 0.00012 0.00094 0.00002
Cl15 0.00021 -0.00113 0.00149
Cl16 0.00126 0.00545 0.00101
Cl17 -0.00002 -0.00109 -0.00046
Cl18 0.00092 0.00223 0.00070
Cl19 -0.00706 -0.00377 -0.00658
Cl20 -0.00095 0.00471 -0.00317
Pt1 -0.00105 -0.00160 0.00017
Pt2 -0.01135 0.04785 -0.00015
Pb1 0.00123 -0.00028 0.00033
Pb2 0.00301 -0.00041 0.00076
Pb3 0.00062 -0.00293 0.00059
Pb4 -0.00077 0.00190 0.00005
Pb5 0.00077 -0.00090 -0.00322
Pb6 -0.00165 0.00311 0.00139

Cl11 moved by 0.01210 0.00886 0.00000
Cl1 0.00067 0.00345 -0.00228
Cl2 -0.00027 -0.00031 -0.00182
Cl3 0.00052 -0.00023 0.00193
Cl4 -0.00208 0.00605 0.00229
Cl5 -0.00029 0.00144 0.00260
Cl6 0.00112 0.00265 0.00022
Cl7 0.00883 0.00689 -0.00165
Cl8 -0.00180 0.00007 -0.00125
Cl9 -0.00034 0.00246 -0.00117
Cl10 0.00138 0.01796 -0.00225
Cl11 -0.06399 -0.13059 -0.00685
Cl12 0.00009 -0.00088 -0.00014
Cl13 0.00041 -0.00100 0.00022
Cl14 0.00035 0.00183 -0.00020
Cl15 0.00233 0.00030 0.00001
Cl16 -0.00157 -0.00451 0.00090
Cl17 0.00045 -0.00108 -0.00045
Cl18 0.00073 0.00224 0.00102
Cl19 0.01008 -0.00170 0.00166
Cl20 -0.00275 0.00573 -0.00209
Pt1 -0.00082 -0.00126 0.00074
Pt2 0.04409 0.09540 0.00346
Pb1 0.00058 -0.00077 -0.00017
Pb2 0.00535 -0.00132 0.00256
Pb3 -0.00085 -0.00170 0.00059
Pb4 0.00006 0.00168 0.00095
Pb5 0.00076 -0.00393 -0.00122
Pb6 -0.00306 0.00114 0.00242

Cl11 moved by -0.01210 -0.00886 0.00000
Cl1 0.00130 -0.00235 0.00477
Cl2 0.00024 0.00035 -0.00067
Cl3 -0.00230 -0.00155 0.00177
Cl4 0.00032 -0.00428 0.00140
Cl5 -0.00232 -0.00210 -0.00459
Cl6 0.00183 0.00237 0.00050
Cl7 -0.00850 -0.00662 -0.00087
Cl8 -0.00077 0.00060 -0.00075
Cl9 -0.00145 0.00232 -0.00030
Cl10 -0.00314 -0.02222 0.00074
Cl11 0.06237 0.12426 0.00602
Cl12 0.00012 -0.00031 -0.00025
Cl13 -0.00047 0.00027 -0.00113
Cl14 -0.00045 -0.00111 -0.00073
Cl15 -0.00038 -0.00145 0.00257
Cl16 0.00448 -0.00065 -0.00019
Cl17 -0.00032 -0.00131 0.00029
Cl18 -0.00061 0.00015 -0.00119
Cl19 -0.00886 -0.00228 -0.00589
Cl20 0.00426 -0.00180 -0.00197
Pt1 -0.00178 -0.00211 -0.00025
Pt2 -0.04486 -0.08514 -0.00248
Pb1 0.00221 -0.00058 0.00013
Pb2 -0.00258 0.00268 -0.00262
Pb3 0.00171 -0.00078 0.00314
Pb4 0.00084 0.00075 0.00284
Pb5 -0.00239 0.00052 0.00167
Pb6 0.00150 0.00236 -0.00195

Cl11 moved by 0.00193 0.00816 0.01244
Cl1 -0.00036 -0.00464 0.00037
Cl2 -0.00033 -0.00058 -0.00114
Cl3 0.00454 0.00055 0.00350
Cl4 -0.00162 0.00502 0.00231
Cl5 0.00196 0.00678 0.00321
Cl6 0.00063 0.00268 0.00049
Cl7 0.00266 -0.00015 -0.00235
Cl8 -0.00161 0.00009 -0.00115
Cl9 -0.00053 0.00240 -0.00086
Cl10 0.00400 0.01226 -0.00853
Cl11 -0.03864 -0.08944 -0.03441
Cl12 0.00013 -0.00090 -0.00015
Cl13 0.00055 -0.00116 0.00024
Cl14 0.00004 0.00205 -0.00082
Cl15 0.00057 -0.00114 0.00129
Cl16 -0.00034 0.00065 0.00050
Cl17 0.00049 -0.00122 -0.00049
Cl18 0.00010 0.00154 0.00049
Cl19 0.00736 -0.00214 -0.00102
Cl20 -0.00208 0.00212 0.00072
Pt1 -0.00049 -0.00101 0.00020
Pt2 0.02118 0.07240 0.02800
Pb1 0.00006 -0.00012 -0.00091
Pb2 0.00454 -0.00111 0.00230
Pb3 0.00072 -0.00198 0.00053
Pb4 -0.00113 0.00072 0.00388
Pb5 0.00081 -0.00473 0.00079
Pb6 -0.00318 0.00105 0.00303

Cl11 moved by -0.00193 -0.00816 -0.01244
Cl1 0.00232 0.00565 0.00212
Cl2 0.00031 0.00061 -0.00132
Cl3 -0.00646 -0.00236 0.00014
Cl4 -0.00014 -0.00329 0.00141
Cl5 -0.00442 -0.00714 -0.00506
Cl6 0.00234 0.00233 0.00021
Cl7 -0.00272 0.00006 -0.00016
Cl8 -0.00096 0.00059 -0.00086
Cl9 -0.00124 0.00239 -0.00063
Cl10 -0.00571 -0.01686 0.00689
Cl11 0.03774 0.08643 0.03462
Cl12 0.00008 -0.00030 -0.00025
Cl13 -0.00063 0.00041 -0.00115
Cl14 -0.00013 -0.00133 -0.00010
Cl15 0.00145 0.00004 0.00120
Cl16 0.00330 -0.00563 0.00019
Cl17 -0.00036 -0.00117 0.00033
Cl18 0.00006 0.00088 -0.00062
Cl19 -0.00598 -0.00184 -0.00306
Cl20 0.00354 0.00200 -0.00495
Pt1 -0.00210 -0.00237 0.00032
Pt2 -0.02260 -0.06523 -0.02745
Pb1 0.00273 -0.00124 0.00087
Pb2 -0.00179 0.00246 -0.00239
Pb3 0.00016 -0.00048 0.00321
Pb4 0.00196 0.00171 -0.00047
Pb5 -0.00236 0.00123 -0.00042
Pb6 0.00164 0.00244 -0.00260

Cl13 moved by 0.01210 -0.00886 0.00000
Cl1 0.00095 0.00069 0.00174
Cl2 0.00070 0.00055 -0.00097
Cl3 0.00218 0.00043 0.00393
Cl4 -0.00450 0.00205 0.00107
Cl5 -0.00094 -0.00109 -0.00071
Cl6 0.00267 0.00189 -0.00035
Cl7 0.00150 -0.00214 0.00006
Cl8 -0.00109 0.00029 -0.00058
Cl9 -0.00283 0.00056 -0.00321
Cl10 -0.00139 -0.00330 -0.00084
Cl11 0.00184 -0.00057 0.00141
Cl12 0.00055 -0.00203 0.00009
Cl13 -0.02073 0.03114 0.00658
Cl14 -0.00007 -0.00036 -0.00031
Cl15 0.00417 -0.00736 0.00369
Cl16 0.00545 -0.00326 -0.00024
Cl17 -0.00050 -0.00145 -0.00368
Cl18 0.00289 0.00639 0.00331
Cl19 0.00309 -0.00512 -0.00872
Cl20 -0.00260 0.00220 -0.00086
Pt1 -0.00235 -0.00046 -0.00038
Pt2 -0.00435 0.00458 -0.00088
Pb1 0.00445 -0.00553 -0.00029
Pb2 0.00161 0.00046 -0.00024
Pb3 0.00502 -0.01531 0.00016
Pb4 -0.00195 0.00155 0.00138
Pb5 0.00506 -0.00735 -0.00101
Pb6 0.00114 0.00254 -0.00018

Cl13 moved by -0.01210 0.00886 0.00000
Cl1 0.00105 0.00042 0.00077
Cl2 -0.00077 -0.00052 -0.00153
Cl3 -0.00393 -0.00218 -0.00021
Cl4 0.00272 -0.00022 0.00264
Cl5 -0.00162 0.00046 -0.00129
Cl6 0.00028 0.00312 0.00104
Cl7 -0.00148 0.00212 -0.00257
Cl8 -0.00147 0.00039 -0.00143
Cl9 0.00104 0.00420 0.00171
Cl10 -0.00038 -0.00149 -0.00064
Cl11 -0.00170 0.00179 -0.00186
Cl12 -0.00033 0.00080 -0.00048
Cl13 0.02067 -0.03080 -0.00717
Cl14 -0.00002 0.00110 -0.00059
Cl15 -0.00215 0.00619 -0.00114
Cl16 -0.00239 -0.00181 0.00092
Cl17 0.00066 -0.00095 0.00350
Cl18 -0.00277 -0.00403 -0.00348
Cl19 -0.00160 0.00107 0.00455
Cl20 0.00406 0.00185 -0.00323
Pt1 -0.00024 -0.00289 0.00089
Pt2 0.00172 -0.00120 0.00138
Pb1 -0.00163 0.00440 0.00028
Pb2 0.00112 0.00087 0.00017
Pb3 -0.00397 0.01177 0.00326
Pb4 0.00283 0.00091 0.00238
Pb5 -0.00703 0.00373 0.00146
Pb6 -0.00269 0.00092 0.00069

Cl13 moved by 0.01210 0.00886 0.00000
Cl1 0.00092 0.00083 0.00084
Cl2 0.00047 0.00018 -0.00149
Cl3 0.00537 0.00036 0.00655
Cl4 0.00298 0.00686 0.00783
Cl5 -0.00337 -0.00002 -0.00188
Cl6 0.00081 0.00423 0.00150
Cl7 0.00019 0.00106 -0.00279
Cl8 -0.00142 0.00024 -0.00143
Cl9 0.00471 0.00487 0.00136
Cl10 -0.00099 -0.00272 -0.00049
Cl11 0.00049 0.00004 0.00012
Cl12 -0.00011 0.00006 -0.00087
Cl13 -0.03110 -0.04612 -0.01644
Cl14 0.00052 0.00031 -0.00005
Cl15 0.00339 0.00319 -0.00134
Cl16 0.00256 -0.00328 0.00055
Cl17 -0.00147 -0.00149 0.00369
Cl18 0.00776 0.00894 0.00188
Cl19 -0.00013 0.00006 0.00181
Cl20 0.00364 0.00888 -0.00526
Pt1 -0.00157 -0.00320 0.00160
Pt2 -0.00154 0.00201 0.00129
Pb1 0.00252 0.01254 0.00230
Pb2 0.00102 -0.00102 -0.00228
Pb3 0.00391 0.00510 0.00234
Pb4 -0.00069 -0.00005 0.00160
Pb5 0.00286 -0.00332 0.00044
Pb6 -0.00173 0.00147 -0.00140

Cl13 moved by -0.01210 -0.00886 0.00000
Cl1 0.00109 0.00028 0.00167
Cl2 -0.00048 -0.00013 -0.00101
Cl3 -0.00702 -0.00213 -0.00274
Cl4 -0.00478 -0.00520 -0.00429
Cl5 0.00076 -0.00066 -0.00016
Cl6 0.00213 0.00081 -0.00077
Cl7 -0.00022 -0.00108 0.00028
Cl8 -0.00114 0.00044 -0.00057
Cl9 -0.00645 -0.00006 -0.00280
Cl10 -0.00078 -0.00205 -0.00099
Cl11 -0.00027 0.00115 -0.00050
Cl12 0.00031 -0.00121 0.00047
Cl13 0.03178 0.04514 0.01541
Cl14 -0.00060 0.00044 -0.00086
Cl15 -0.00145 -0.00419 0.00384
Cl16 0.00040 -0.00175 0.00016
Cl17 0.00160 -0.00095 -0.00385
Cl18 -0.00768 -0.00664 -0.00209
Cl19 0.00156 -0.00405 -0.00584
Cl20 -0.00224 -0.00507 0.00123
Pt1 -0.00104 -0.00023 -0.00112
Pt2 -0.00104 0.00135 -0.00078
Pb1 0.00051 -0.01270 -0.00209
Pb2 0.00171 0.00238 0.00224
Pb3 -0.00288 -0.00793 0.00127
Pb4 0.00159 0.00248 0.00209
Pb5 -0.00553 -0.00043 -0.00007
Pb6 0.00017 0.00198 0.00188

Cl13 moved by 0.00193 0.00816 0.01244
Cl1 0.00107 0.00081 0.00073
Cl2 -0.00031 -0.00042 -0.00153
Cl3 0.00410 -0.00006 0.00551
Cl4 0.00668 0.00823 0.00899
Cl5 -0.00300 0.00025 -0.00165
Cl6 0.00032 0.00393 0.00147
Cl7 -0.00100 0.00023 -0.00194
Cl8 -0.00113 0.00038 -0.00122
Cl9 0.00406 0.00474 0.00177
Cl10 -0.00061 -0.00226 -0.00037
Cl11 0.00054 0.00046 0.00009
Cl12 -0.00029 -0.00023 -0.00135
Cl13 -0.01394 -0.05278 -0.02706
Cl14 0.00055 0.00043 -0.00009
Cl15 0.00085 0.00662 -0.00161
Cl16 -0.00043 -0.00242 0.00106
Cl17 -0.00108 0.00170 0.00888
Cl18 0.00373 0.00328 -0.00077
Cl19 -0.00091 0.00109 0.00417
Cl20 0.00332 0.00426 -0.00510
Pt1 -0.00136 -0.00272 0.00134
Pt2 0.00028 0.00058 0.00118
Pb1 0.00074 0.01233 0.00374
Pb2 0.00133 -0.00062 -0.00272
Pb3 0.00014 0.01006 0.00526
Pb4 0.00049 0.00020 0.00075
Pb5 -0.00084 0.00008 0.00327
Pb6 -0.00329 0.00181 -0.00281

Cl13 moved by -0.00193 -0.00816 -0.01244
Cl1 0.00093 0.00029 0.00178
Cl2 0.00029 0.00045 -0.00097
Cl3 -0.00578 -0.00172 -0.00178
Cl4 -0.00869 -0.00671 -0.00554
Cl5 0.00040 -0.00091 -0.00037
Cl6 0.00263 0.00112 -0.00075
Cl7 0.00097 -0.00029 -0.00056
Cl8 -0.00144 0.00029 -0.00080
Cl9 -0.00578 0.00007 -0.00322
Cl10 -0.00117 -0.00253 -0.00111
Cl11 -0.00032 0.00072 -0.00047
Cl12 0.00049 -0.00095 0.00096
Cl13 0.01353 0.05210 0.02604
Cl14 -0.00063 0.00032 -0.00081
Cl15 0.00120 -0.00775 0.00415
Cl16 0.00338 -0.00260 -0.00036
Cl17 0.00119 -0.00396 -0.00876
Cl18 -0.00353 -0.00085 0.00062
Cl19 0.00238 -0.00511 -0.00828
Cl20 -0.00186 -0.00021 0.00102
Pt1 -0.00124 -0.00069 -0.00086
Pt2 -0.00286 0.00280 -0.00064
Pb1 0.00229 -0.01259 -0.00363
Pb2 0.00148 0.00197 0.00262
Pb3 0.00106 -0.01349 -0.00172
Pb4 0.00039 0.00224 0.00298
Pb5 -0.00101 -0.00368 -0.00282
Pb6 0.00171 0.00167 0.00328

Cl17 moved by 0.01210 -0.00886 0.00000
Cl1 0.00049 0.00024 0.00256
Cl2 0.00485 0.00165 -0.00216
Cl3 0.00708 -0.00149 -0.00068
Cl4 -0.00174 -0.00042 -0.00120
Cl5 -0.00190 -0.00015 0.00067
Cl6 0.00323 0.00030 0.00002
Cl7 -0.00159 -0.00237 0.00209
Cl8 0.00204 0.00163 0.00082
Cl9 -0.00031 0.00161 -0.00119
Cl10 -0.00201 -0.00227 -0.00018
Cl11 0.00034 0.00068 0.00014
Cl12 0.00002 -0.00269 -0.00130
Cl13 -0.00091 -0.00098 -0.00301
Cl14 0.01004 -0.00426 -0.00003
Cl15 0.00126 -0.00051 0.00192
Cl16 0.00120 -0.00127 -0.00020
Cl17 -0.04789 0.02572 0.00734
Cl18 0.00160 -0.00266 -0.00648
Cl19 0.00450 0.00035 0.00091
Cl20 0.00062 0.00255 -0.00261
Pt1 -0.00257 -0.00229 -0.00018
Pt2 0.00004 0.00015 -0.00083
Pb1 0.00410 -0.00106 -0.00311
Pb2 0.00862 0.00476 -0.00364
Pb3 0.00154 -0.00183 0.00156
Pb4 -0.00334 0.00037 0.00205
Pb5 0.00052 -0.00093 0.00062
Pb6 0.01016 -0.01482 0.00612

Cl17 moved by -0.01210 0.00886 0.00000
Cl1 0.00151 0.00088 -0.00007
Cl2 -0.00500 -0.00166 -0.00035
Cl3 -0.00864 -0.00034 0.00428
Cl4 -0.00001 0.00219 0.00490
Cl5 -0.00067 -0.00052 -0.00272
Cl6 -0.00028 0.00474 0.00069
Cl7 0.00156 0.00228 -0.00447
Cl8 -0.00462 -0.00096 -0.00284
Cl9 -0.00147 0.00315 -0.00030
Cl10 0.00025 -0.00251 -0.00129
Cl11 -0.00013 0.00051 -0.00053
Cl12 0.00019 0.00147 0.00089
Cl13 0.00082 0.00029 0.00213
Cl14 -0.01003 0.00499 -0.00085
Cl15 0.00073 -0.00061 0.00059
Cl16 0.00174 -0.00376 0.00092
Cl17 0.04717 -0.02655 -0.00857
Cl18 -0.00159 0.00509 0.00645
Cl19 -0.00298 -0.00432 -0.00494
Cl20 0.00084 0.00147 -0.00150
Pt1 -0.00003 -0.00105 0.00065
Pt2 -0.00263 0.00323 0.00136
Pb1 -0.00128 -0.00025 0.00292
Pb2 -0.00632 -0.00352 0.00395
Pb3 -0.00063 -0.00065 0.00216
Pb4 0.00421 0.00204 0.00168
Pb5 -0.00211 -0.00252 -0.00015
Pb6 -0.01059 0.01687 -0.00502

Cl17 moved by 0.01210 0.00886 0.00000
Cl1 0.00176 0.00418 -0.00088
Cl2 0.00690 0.00225 -0.00165
Cl3 0.00486 -0.00275 0.00111
Cl4 -0.00154 0.00170 0.00332
Cl5 -0.00232 -0.00029 -0.00107
Cl6 0.00330 0.00622 -0.00036
Cl7 -0.00153 0.00048 -0.00399
Cl8 0.00168 0.00161 0.00068
Cl9 0.00072 0.00324 -0.00153
Cl10 -0.00135 -0.00192 -0.00168
Cl11 0.00035 0.00091 -0.00004
Cl12 0.00001 -0.00058 -0.00040
Cl13 -0.00129 -0.00103 0.00111
Cl14 0.00044 -0.00166 0.00018
Cl15 0.00144 0.00041 0.00185
Cl16 0.00131 -0.00158 -0.00012
Cl17 -0.03809 -0.01504 0.02665
Cl18 0.00733 -0.00267 -0.01160
Cl19 0.00378 -0.00274 0.00015
Cl20 0.00073 0.00202 -0.00205
Pt1 -0.00273 -0.00345 0.00069
Pt2 0.00030 0.00142 0.00090
Pb1 0.00304 0.00360 -0.00747
Pb2 0.01092 0.00456 -0.00513
Pb3 0.00055 -0.00145 0.00177
Pb4 -0.00113 0.00110 0.00080
Pb5 -0.00022 -0.00197 -0.00008
Pb6 0.00076 0.00343 -0.00116

Cl17 moved by -0.01210 -0.00886 0.00000
Cl1 0.00021 -0.00320 0.00345
Cl2 -0.00720 -0.00226 -0.00089
Cl3 -0.00657 0.00091 0.00256
Cl4 -0.00025 0.00006 0.00035
Cl5 -0.00026 -0.00037 -0.00094
Cl6 -0.00042 -0.00114 0.00108
Cl7 0.00150 -0.00049 0.00143
Cl8 -0.00426 -0.00094 -0.00270
Cl9 -0.00241 0.00161 0.00000
Cl10 -0.00041 -0.00285 0.00019
Cl11 -0.00014 0.00029 -0.00035
Cl12 0.00019 -0.00059 0.00001
Cl13 0.00121 0.00029 -0.00198
Cl14 -0.00059 0.00245 -0.00109
Cl15 0.00056 -0.00151 0.00067
Cl16 0.00164 -0.00345 0.00084
Cl17 0.03886 0.01249 -0.02687
Cl18 -0.00723 0.00510 0.01154
Cl19 -0.00227 -0.00130 -0.00419
Cl20 0.00073 0.00200 -0.00205
Pt1 0.00016 0.00010 -0.00023
Pt2 -0.00290 0.00193 -0.00041
Pb1 -0.00021 -0.00486 0.00700
Pb2 -0.00862 -0.00316 0.00552
Pb3 0.00036 -0.00101 0.00198
Pb4 0.00204 0.00135 0.00292
Pb5 -0.00140 -0.00151 0.00056
Pb6 -0.00232 0.00006 0.00160

Cl17 moved by 0.00193 0.00816 0.01244
Cl1 0.00110 0.00073 0.00070
Cl2 0.00369 0.00123 -0.00126
Cl3 -0.00470 -0.00001 0.00148
Cl4 -0.00124 0.00517 0.00984
Cl5 -0.00070 -0.00042 -0.00071
Cl6 0.00267 0.00477 -0.00034
Cl7 0.00117 -0.00031 0.00070
Cl8 -0.00461 -0.00099 -0.00247
Cl9 -0.00115 0.00242 -0.00125
Cl10 -0.00086 -0.00347 0.00113
Cl11 0.00015 0.00020 -0.00031
Cl12 0.00025 -0.00112 -0.00022
Cl13 -0.00028 0.00461 0.00664
Cl14 -0.00085 0.00203 -0.00074
Cl15 0.00037 -0.00158 0.00068
Cl16 0.00162 -0.00324 0.00073
Cl17 0.01525 -0.00561 -0.03928
Cl18 -0.00587 0.00415 0.00859
Cl19 0.00337 -0.00312 -0.00072
Cl20 0.00083 0.00205 -0.00195
Pt1 -0.00256 -0.00224 0.00239
Pt2 -0.00195 0.00275 0.00050
Pb1 -0.00053 -0.00648 0.01065
Pb2 -0.00207 -0.00229 0.00159
Pb3 0.00010 -0.00280 0.00042
Pb4 0.00068 0.00120 0.00312
Pb5 -0.00106 -0.00281 -0.00138
Pb6 -0.00285 0.00521 0.00148

Cl17 moved by -0.00193 -0.00816 -0.01244
Cl1 0.00091 0.00040 0.00180
Cl2 -0.00376 -0.00120 -0.00124
Cl3 0.00294 -0.00177 0.00223
Cl4 -0.00057 -0.00322 -0.00586
Cl5 -0.00188 -0.00025 -0.00132
Cl6 0.00027 0.00027 0.00104
Cl7 -0.00119 0.00029 -0.00323
Cl8 0.00201 0.00166 0.00045
Cl9 -0.00062 0.00237 -0.00021
Cl10 -0.00093 -0.00134 -0.00257
Cl11 0.00005 0.00099 -0.00009
Cl12 -0.00005 -0.00006 -0.00016
Cl13 0.00024 -0.00549 -0.00781
Cl14 0.00070 -0.00126 -0.00017
Cl15 0.00164 0.00049 0.00183
Cl16 0.00133 -0.00178 -0.00001
Cl17 -0.01510 0.00280 0.03933
Cl18 0.00602 -0.00177 -0.00877
Cl19 -0.00185 -0.00091 -0.00337
Cl20 0.00064 0.00196 -0.00214
Pt1 -0.00003 -0.00112 -0.00187
Pt2 -0.00064 0.00063 0.00003
Pb1 0.00346 0.00544 -0.01103
Pb2 0.00467 0.00356 -0.00160
Pb3 0.00077 0.00038 0.00331
Pb4 0.00022 0.00126 0.00061
Pb5 -0.00048 -0.00065 0.00182
Pb6 0.00124 -0.00166 -0.00101

Cl19 moved by 0.01210 -0.00886 0.00000
Cl1 0.00032 0.00076 0.00180
Cl2 0.00090 0.00020 -0.00172
Cl3 -0.00256 -0.00103 -0.00054
Cl4 0.00407 -0.00139 -0.00056
Cl5 -0.00118 -0.00038 -0.00082
Cl6 0.00599 0.00088 -0.00110
Cl7 -0.00037 0.00011 -0.00105
Cl8 -0.00135 0.00037 -0.00092
Cl9 -0.00124 0.00131 0.00088
Cl10 0.00126 -0.00008 -0.00072
Cl11 0.00805 0.00255 0.00397
Cl12 -0.00042 -0.00027 -0.00259
Cl13 0.00109 -0.00511 -0.00132
Cl14 0.00242 -0.00741 -0.00179
Cl15 0.00113 -0.00028 0.00196
Cl16 0.00027 -0.00303 0.00038
Cl17 0.00284 -0.00017 0.00211
Cl18 0.00021 0.00138 0.00015
Cl19 -0.03063 0.01632 0.01373
Cl20 0.00455 0.00557 -0.00859
Pt1 -0.00260 -0.00367 0.00028
Pt2 0.00039 -0.00101 -0.00045
Pb1 0.00227 0.00044 0.00041
Pb2 -0.00034 0.00219 -0.00154
Pb3 -0.00156 -0.00057 0.00167
Pb4 0.00779 -0.00304 -0.00140
Pb5 -0.00180 -0.00144 0.00122
Pb6 0.00051 -0.00321 -0.00344

Cl19 moved by -0.01210 0.00886 0.00000
Cl1 0.00171 0.00036 0.00070
Cl2 -0.00092 -0.00016 -0.00078
Cl3 0.00074 -0.00075 0.00426
Cl4 -0.00603 0.00327 0.00434
Cl5 -0.00140 -0.00029 -0.00120
Cl6 -0.00299 0.00413 0.00180
Cl7 0.00036 -0.00013 -0.00147
Cl8 -0.00122 0.00030 -0.00111
Cl9 -0.00052 0.00348 -0.00237
Cl10 -0.00303 -0.00473 -0.00075
Cl11 -0.00764 -0.00131 -0.00426
Cl12 0.00062 -0.00087 0.00223
Cl13 -0.00117 0.00438 0.00042
Cl14 -0.00243 0.00795 0.00082
Cl15 0.00088 -0.00084 0.00054
Cl16 0.00270 -0.00200 0.00032
Cl17 -0.00275 -0.00225 -0.00232
Cl18 -0.00008 0.00100 -0.00030
Cl19 0.03139 -0.02040 -0.01758
Cl20 -0.00307 -0.00151 0.00444
Pt1 0.00001 0.00029 0.00028
Pt2 -0.00297 0.00439 0.00099
Pb1 0.00046 -0.00176 -0.00050
Pb2 0.00308 -0.00084 0.00146
Pb3 0.00241 -0.00182 0.00221
Pb4 -0.00633 0.00541 0.00465
Pb5 0.00025 -0.00205 -0.00077
Pb6 -0.00206 0.00676 0.00395

Cl19 moved by 0.01210 0.00886 0.00000
Cl1 0.00440 0.00223 0.00049
Cl2 0.00083 0.00042 -0.00136
Cl3 -0.00480 -0.00312 0.00343
Cl4 0.00008 -0.00016 0.00057
Cl5 -0.00125 -0.00030 -0.00121
Cl6 0.00603 0.00095 -0.00102
Cl7 0.00054 0.00043 -0.00281
Cl8 -0.00103 0.00023 -0.00119
Cl9 -0.00226 0.00616 -0.00306
Cl10 0.00272 0.00080 -0.00159
Cl11 0.00954 0.00105 0.00449
Cl12 -0.00117 0.00619 0.00167
Cl13 0.00034 -0.00002 -0.00016
Cl14 -0.00286 -0.00049 0.00034
Cl15 0.00099 -0.00065 0.00085
Cl16 0.00326 -0.00011 0.00203
Cl17 0.00401 -0.00320 0.00235
Cl18 -0.00019 0.00086 -0.00020
Cl19 -0.04195 -0.03576 -0.01773
Cl20 0.00038 0.00419 -0.00436
Pt1 -0.00079 -0.00613 0.00239
Pt2 -0.00241 -0.00140 0.00031
Pb1 0.00191 0.00028 -0.00064
Pb2 -0.00017 0.00068 0.00082
Pb3 0.00219 -0.00137 -0.00168
Pb4 0.00444 0.00257 0.00264
Pb5 -0.00027 -0.00179 0.00061
Pb6 0.01747 0.02746 0.01403

Cl19 moved by -0.01210 -0.00886 0.00000
Cl1 -0.00238 -0.00112 0.00202
Cl2 -0.00085 -0.00038 -0.00114
Cl3 0.00304 0.00139 0.00028
Cl4 -0.00185 0.00194 0.00312
Cl5 -0.00132 -0.00037 -0.00080
Cl6 -0.00306 0.00407 0.00173
Cl7 -0.00056 -0.00046 0.00032
Cl8 -0.00154 0.00045 -0.00083
Cl9 0.00048 -0.00140 0.00157
Cl10 -0.00463 -0.00565 0.00016
Cl11 -0.00910 0.00006 -0.00475
Cl12 0.00138 -0.00743 -0.00211
Cl13 -0.00040 -0.00083 -0.00076
Cl14 0.00277 0.00126 -0.00122
Cl15 0.00101 -0.00046 0.00165
Cl16 -0.00027 -0.00483 -0.00126
Cl17 -0.00394 0.00083 -0.00256
Cl18 0.00033 0.00154 0.00004
Cl19 0.04387 0.03350 0.01483
Cl20 0.00113 -0.00016 0.00021
Pt1 -0.00182 0.00278 -0.00190
Pt2 -0.00021 0.00477 0.00020
Pb1 0.00084 -0.00160 0.00058
Pb2 0.00291 0.00064 -0.00090
Pb3 -0.00133 -0.00100 0.00548
Pb4 -0.00328 -0.00020 0.00087
Pb5 -0.00132 -0.00165 -0.00014
Pb6 -0.01990 -0.02569 -0.01469

Cl19 moved by 0.00193 0.00816 0.01244
Cl1 0.00472 0.00149 -0.00008
Cl2 -0.00065 -0.00003 -0.00104
Cl3 -0.00189 -0.00016 0.01035
Cl4 -0.00481 0.00198 0.00237
Cl5 -0.00132 -0.00026 -0.00145
Cl6 -0.00144 0.00379 0.00141
Cl7 0.00101 0.00081 -0.00344
Cl8 -0.00078 0.00049 -0.00020
Cl9 -0.00115 0.00223 0.00030
Cl10 -0.00145 -0.00253 -0.00158
Cl11 0.00641 -0.00038 0.00140
Cl12 0.00018 0.00379 0.00507
Cl13 -0.00173 0.00907 0.00168
Cl14 -0.00351 0.00590 -0.00039
Cl15 0.00149 -0.00058 0.00299
Cl16 0.00434 0.00015 0.00170
Cl17 0.00376 -0.00320 0.00167
Cl18 -0.00041 0.00055 -0.00035
Cl19 -0.01044 -0.04923 -0.05794
Cl20 -0.00552 -0.00116 0.00528
Pt1 -0.00019 -0.00211 0.00192
Pt2 -0.00367 0.00152 0.00161
Pb1 -0.00023 -0.00140 -0.00310
Pb2 0.00158 -0.00075 0.00311
Pb3 0.00366 -0.00115 0.00508
Pb4 -0.00176 0.00596 0.00586
Pb5 0.00123 -0.00129 -0.00117
Pb6 0.01255 0.02649 0.01892

Cl19 moved by -0.00193 -0.00816 -0.01244
Cl1 -0.00276 -0.00039 0.00260
Cl2 0.00061 0.00006 -0.00146
Cl3 0.00013 -0.00171 -0.00692
Cl4 0.00296 -0.00019 0.00130
Cl5 -0.00125 -0.00041 -0.00056
Cl6 0.00434 0.00124 -0.00069
Cl7 -0.00102 -0.00085 0.00096
Cl8 -0.00179 0.00019 -0.00181
Cl9 -0.00059 0.00251 -0.00176
Cl10 -0.00030 -0.00226 0.00009
Cl11 -0.00616 0.00153 -0.00182
Cl12 0.00005 -0.00503 -0.00541
Cl13 0.00162 -0.00965 -0.00256
Cl14 0.00349 -0.00520 -0.00051
Cl15 0.00052 -0.00055 -0.00044
Cl16 -0.00131 -0.00506 -0.00094
Cl17 -0.00364 0.00082 -0.00182
Cl18 0.00055 0.00184 0.00019
Cl19 0.01290 0.04697 0.05442
Cl20 0.00684 0.00512 -0.00924
Pt1 -0.00241 -0.00118 -0.00139
Pt2 0.00105 0.00188 -0.00112
Pb1 0.00295 0.00002 0.00297
Pb2 0.00115 0.00208 -0.00317
Pb3 -0.00298 -0.00095 -0.00052
Pb4 0.00315 -0.00356 -0.00251
Pb5 -0.00276 -0.00219 0.00164
Pb6 -0.01534 -0.02504 -0.01951

Pt1 moved by 0.01210 -0.00886 0.00000
Cl1 0.00059 0.00092 0.00131
Cl2 0.08752 0.00340 -0.01344
Cl3 -0.00037 0.00477 0.00167
Cl4 -0.00339 0.00245 0.00367
Cl5 -0.00064 -0.00127 0.00011
Cl6 0.07240 0.00319 -0.01109
Cl7 0.00156 -0.00088 -0.00017
Cl8 0.02255 -0.01459 0.00559
Cl9 0.05530 -0.10407 0.00534
Cl10 -0.00097 -0.00212 -0.00021
Cl11 0.00010 0.00083 -0.00005
Cl12 0.04281 -0.08836 0.00308
Cl13 -0.00060 0.00150 -0.00097
Cl14 -0.00050 -0.00027 -0.00003
Cl15 0.02682 -0.01912 0.00749
Cl16 0.00356 -0.00306 0.00061
Cl17 -0.00041 -0.00071 -0.00112
Cl18 0.00089 0.00038 -0.00064
Cl19 0.00271 0.00049 -0.00255
Cl20 -0.00108 0.00410 -0.00284
Pt1 -0.31780 0.22948 0.00115
Pt2 -0.00337 -0.00006 0.00037
Pb1 -0.00611 -0.00138 -0.00300
Pb2 0.00432 0.00337 0.00564
Pb3 0.00316 -0.00248 0.01082
Pb4 0.00755 -0.00286 0.00189
Pb5 0.00514 -0.00603 -0.00872
Pb6 -0.00174 -0.00763 -0.00392

Pt1 moved by -0.01210 0.00886 0.00000
Cl1 0.00140 0.00021 0.00121
Cl2 -0.08367 -0.00179 0.01025
Cl3 -0.00143 -0.00658 0.00204
Cl4 0.00157 -0.00066 0.00003
Cl5 -0.00196 0.00059 -0.00208
Cl6 -0.07236 0.00049 0.01239
Cl7 -0.00155 0.00081 -0.00234
Cl8 -0.02538 0.01526 -0.00811
Cl9 -0.05453 0.10065 -0.00694
Cl10 -0.00082 -0.00264 -0.00126
Cl11 0.00010 0.00036 -0.00034
Cl12 -0.04434 0.09460 -0.00408
Cl13 0.00052 -0.00229 0.00002
Cl14 0.00042 0.00096 -0.00084
Cl15 -0.02478 0.01798 -0.00478
Cl16 -0.00061 -0.00194 0.00008
Cl17 0.00055 -0.00163 0.00099
Cl18 -0.00074 0.00203 0.00046
Cl19 -0.00122 -0.00447 -0.00152
Cl20 0.00258 -0.00009 -0.00131
Pt1 0.31349 -0.23221 0.00049
Pt2 0.00074 0.00341 0.00010
Pb1 0.00895 0.00001 0.00302
Pb2 -0.00144 -0.00194 -0.00573
Pb3 -0.00227 0.00012 -0.00696
Pb4 -0.00676 0.00532 0.00179
Pb5 -0.00661 0.00250 0.00918
Pb6 0.00015 0.01097 0.00424

Pt1 moved by 0.01210 0.00886 0.00000
Cl1 0.00141 0.00130 0.00087
Cl2 0.13057 0.05361 -0.01575
Cl3 -0.00293 -0.00038 0.00143
Cl4 -0.00151 0.00153 0.00380
Cl5 -0.00166 -0.00013 -0.00118
Cl6 0.10169 0.05400 -0.01482
Cl7 -0.00009 0.00011 -0.00121
Cl8 0.02753 0.02043 0.01410
Cl9 0.01465 0.05070 -0.00008
Cl10 -0.00098 -0.00211 -0.00059
Cl11 0.00034 0.00134 0.00055
Cl12 0.01098 0.04446 -0.00036
Cl13 -0.00079 -0.00117 -0.00060
Cl14 -0.00289 -0.00283 0.00023
Cl15 0.02780 0.01914 0.01628
Cl16 0.00154 -0.00234 0.00039
Cl17 -0.00213 -0.00190 -0.00088
Cl18 0.00219 0.00166 -0.00149
Cl19 -0.00204 -0.00198 -0.00085
Cl20 0.00316 0.00372 -0.00346
Pt1 -0.32350 -0.24037 -0.00402
Pt2 -0.00124 0.00053 0.00007
Pb1 0.00302 0.00782 0.00482
Pb2 0.00575 0.00468 0.00997
Pb3 -0.00052 -0.00472 -0.00179
Pb4 0.00871 -0.00256 -0.00210
Pb5 -0.00098 -0.00955 -0.00493
Pb6 0.00191 0.00501 0.00160

Pt1 moved by -0.01210 -0.00886 0.00000
Cl1 0.00059 -0.00018 0.00159
Cl2 -0.11989 -0.05074 0.01158
Cl3 0.00112 -0.00144 0.00224
Cl4 -0.00023 0.00023 -0.00011
Cl5 -0.00087 -0.00052 -0.00088
Cl6 -0.10872 -0.05230 0.01744
Cl7 0.00007 -0.00016 -0.00127
Cl8 -0.03038 -0.01994 -0.01635
Cl9 -0.01587 -0.04638 -0.00137
Cl10 -0.00081 -0.00266 -0.00090
Cl11 -0.00015 -0.00016 -0.00093
Cl12 -0.01122 -0.04484 -0.00008
Cl13 0.00073 0.00045 -0.00032
Cl14 0.00276 0.00353 -0.00111
Cl15 -0.02579 -0.02020 -0.01399
Cl16 0.00140 -0.00268 0.00032
Cl17 0.00234 -0.00051 0.00077
Cl18 -0.00207 0.00073 0.00136
Cl19 0.00347 -0.00200 -0.00319
Cl20 -0.00166 0.00031 -0.00061
Pt1 0.32003 0.23736 0.00489
Pt2 -0.00135 0.00281 0.00048
Pb1 -0.00041 -0.00927 -0.00488
Pb2 -0.00281 -0.00329 -0.01021
Pb3 0.00139 0.00230 0.00547
Pb4 -0.00760 0.00483 0.00579
Pb5 -0.00055 0.00621 0.00546
Pb6 -0.00352 -0.00151 -0.00118

Pt1 moved by 0.00193 0.00816 0.01244
Cl1 0.00113 0.00082 0.00182
Cl2 0.01742 0.02434 0.02625
Cl3 -0.00178 -0.00193 0.00068
Cl4 -0.00019 -0.00034 0.00029
Cl5 -0.00214 -0.00095 0.00003
Cl6 0.01827 0.02696 0.02086
Cl7 -0.00083 0.00011 -0.00159
Cl8 0.01649 0.02023 0.13456
Cl9 -0.00986 0.06359 0.02298
Cl10 -0.00197 -0.00190 -0.00139
Cl11 0.00053 0.00120 -0.00015
Cl12 -0.00907 0.05746 0.02448
Cl13 0.00014 -0.00010 -0.00020
Cl14 -0.00145 -0.00263 -0.00033
Cl15 0.01683 0.02429 0.09558
Cl16 0.00091 -0.00160 0.00006
Cl17 -0.00092 -0.00113 0.00159
Cl18 0.00071 0.00053 -0.00117
Cl19 -0.00039 -0.00142 -0.00074
Cl20 0.00240 0.00158 -0.00146
Pt1 -0.05699 -0.22123 -0.33092
Pt2 -0.00051 0.00198 -0.00147
Pb1 0.00589 0.00870 0.00262
Pb2 0.01370 0.00551 0.00240
Pb3 0.00207 -0.01268 -0.00230
Pb4 -0.00053 0.00251 0.00161
Pb5 -0.00994 -0.00029 0.00264
Pb6 0.00007 0.00640 0.00326

Pt1 moved by -0.00193 -0.00816 -0.01244
Cl1 0.00087 0.00028 0.00069
Cl2 -0.01763 -0.02439 -0.02889
Cl3 0.00003 0.00010 0.00304
Cl4 -0.00160 0.00214 0.00342
Cl5 -0.00043 0.00027 -0.00202
Cl6 -0.01528 -0.02180 -0.02000
Cl7 0.00080 -0.00018 -0.00094
Cl8 -0.01732 -0.01942 -0.12660
Cl9 0.00905 -0.06119 -0.02416
Cl10 0.00017 -0.00289 -0.00010
Cl11 -0.00033 0.00000 -0.00025
Cl12 0.00866 -0.05688 -0.02522
Cl13 -0.00021 -0.00058 -0.00067
Cl14 0.00134 0.00336 -0.00059
Cl15 -0.01625 -0.02607 -0.10169
Cl16 0.00202 -0.00342 0.00065
Cl17 0.00109 -0.00125 -0.00178
Cl18 -0.00052 0.00186 0.00103
Cl19 0.00188 -0.00254 -0.00339
Cl20 -0.00091 0.00242 -0.00262
Pt1 0.05397 0.21927 0.33018
Pt2 -0.00206 0.00141 0.00199
Pb1 -0.00312 -0.01014 -0.00280
Pb2 -0.01111 -0.00423 -0.00226
Pb3 -0.00109 0.01010 0.00598
Pb4 0.00132 -0.00006 0.00211
Pb5 0.00832 -0.00321 -0.00228
Pb6 -0.00166 -0.00295 -0.00282

Pb1 moved by 0.01210 -0.00886 0.00000
Cl1 0.00011 0.00046 -0.00545
Cl2 0.00190 0.00021 -0.00174
Cl3 -0.00270 -0.00187 -0.00831
Cl4 -0.00214 0.00188 0.00271
Cl5 0.01274 -0.00517 -0.00578
Cl6 0.00054 0.00527 0.00166
Cl7 -0.00153 0.00195 -0.00128
Cl8 -0.00072 0.00014 -0.00018
Cl9 0.00517 0.00407 0.00388
Cl10 -0.00136 -0.00302 -0.00143
Cl11 -0.00006 -0.00020 -0.00136
Cl12 0.00092 -0.00287 -0.00002
Cl13 -0.00090 -0.01071 -0.00333
Cl14 -0.00078 0.00154 -0.00059
Cl15 0.00222 -0.00044 0.00212
Cl16 -0.00071 -0.00211 0.00005
Cl17 0.00079 -0.00425 0.00414
Cl18 0.01192 -0.00019 -0.00848
Cl19 0.00071 -0.00219 -0.00299
Cl20 -0.00034 0.00262 -0.00225
Pt1 -0.00705 -0.00002 -0.00231
Pt2 0.00468 0.00008 0.01368
Pb1 -0.03671 0.01838 0.00555
Pb2 0.00679 -0.00439 -0.00895
Pb3 0.00298 -0.00511 0.00118
Pb4 0.01123 0.00328 0.00780
Pb5 0.00168 0.00482 0.00147
Pb6 -0.00939 -0.00217 0.01022

Pb1 moved by -0.01210 0.00886 0.00000
Cl1 0.00191 0.00062 0.00805
Cl2 -0.00194 -0.00018 -0.00075
Cl3 0.00128 -0.00021 0.01203
Cl4 0.00035 -0.00011 0.00098
Cl5 -0.01647 0.00489 0.00377
Cl6 0.00235 -0.00024 -0.00093
Cl7 0.00151 -0.00198 -0.00130
Cl8 -0.00187 0.00054 -0.00183
Cl9 -0.00677 0.00082 -0.00523
Cl10 -0.00040 -0.00177 -0.00005
Cl11 0.00026 0.00139 0.00095
Cl12 -0.00073 0.00171 -0.00038
Cl13 0.00066 0.00965 0.00233
Cl14 0.00071 -0.00076 -0.00034
Cl15 -0.00021 -0.00064 0.00038
Cl16 0.00364 -0.00291 0.00068
Cl17 -0.00071 0.00184 -0.00426
Cl18 -0.01119 0.00266 0.00770
Cl19 0.00077 -0.00184 -0.00114
Cl20 0.00179 0.00135 -0.00182
Pt1 0.00451 -0.00340 0.00277
Pt2 -0.00734 0.00332 -0.01342
Pb1 0.03979 -0.01981 -0.00497
Pb2 -0.00394 0.00572 0.00882
Pb3 -0.00215 0.00276 0.00259
Pb4 -0.01028 -0.00078 -0.00398
Pb5 -0.00320 -0.00826 -0.00100
Pb6 0.00767 0.00564 -0.00966

Pb1 moved by 0.01210 0.00886 0.00000
Cl1 0.00025 0.00051 -0.00267
Cl2 0.00009 -0.00020 -0.00108
Cl3 -0.00023 0.00245 -0.00169
Cl4 -0.00400 0.00051 0.00250
Cl5 0.00650 -0.00205 -0.00398
Cl6 0.00144 0.00165 0.00001
Cl7 0.00076 0.00077 0.00021
Cl8 -0.00290 -0.00058 -0.00303
Cl9 0.00846 0.00344 0.00813
Cl10 -0.00135 -0.00268 -0.00064
Cl11 -0.00041 0.00008 -0.00068
Cl12 0.00161 -0.00598 0.00040
Cl13 0.00458 0.00634 0.00188
Cl14 0.00061 0.00003 0.00008
Cl15 0.00101 -0.00422 0.00034
Cl16 0.00153 -0.00232 0.00013
Cl17 0.00354 0.00032 -0.00758
Cl18 0.00598 -0.00053 -0.00347
Cl19 0.00219 -0.00233 -0.00411
Cl20 -0.00146 0.00115 -0.00106
Pt1 -0.00136 0.00931 0.00422
Pt2 -0.00013 0.00139 0.00848
Pb1 -0.04724 -0.03334 0.00817
Pb2 0.01279 -0.00248 -0.01205
Pb3 -0.00424 0.01310 0.00352
Pb4 0.00198 0.00131 0.00429
Pb5 0.01904 0.00862 -0.00077
Pb6 -0.00904 0.00572 0.00047

Pb1 moved by -0.01210 -0.00886 0.00000
Cl1 0.00174 0.00060 0.00517
Cl2 -0.00007 0.00025 -0.00143
Cl3 -0.00150 -0.00419 0.00541
Cl4 0.00222 0.00128 0.00121
Cl5 -0.00947 0.00155 0.00194
Cl6 0.00150 0.00344 0.00075
Cl7 -0.00081 -0.00075 -0.00283
Cl8 0.00031 0.00124 0.00099
Cl9 -0.00966 0.00156 -0.00913
Cl10 -0.00043 -0.00211 -0.00084
Cl11 0.00062 0.00109 0.00030
Cl12 -0.00139 0.00475 -0.00079
Cl13 -0.00506 -0.00847 -0.00317
Cl14 -0.00068 0.00071 -0.00097
Cl15 0.00103 0.00317 0.00212
Cl16 0.00137 -0.00268 0.00059
Cl17 -0.00358 -0.00285 0.00798
Cl18 -0.00540 0.00288 0.00293
Cl19 -0.00074 -0.00167 0.00003
Cl20 0.00291 0.00287 -0.00304
Pt1 -0.00130 -0.01255 -0.00363
Pt2 -0.00242 0.00198 -0.00798
Pb1 0.04979 0.03291 -0.00831
Pb2 -0.00995 0.00379 0.01192
Pb3 0.00512 -0.01555 0.00019
Pb4 -0.00108 0.00109 -0.00057
Pb5 -0.02050 -0.01210 0.00117
Pb6 0.00744 -0.00227 0.00000

Pb1 moved by 0.00193 0.00816 0.01244
Cl1 0.00082 0.00085 0.00097
Cl2 -0.00253 -0.00018 -0.00139
Cl3 -0.00105 0.00245 0.00212
Cl4 -0.00139 0.00025 0.00010
Cl5 -0.00257 0.00053 0.00046
Cl6 0.00243 -0.00050 -0.00059
Cl7 0.00028 0.00255 0.00307
Cl8 -0.00152 0.00033 -0.00158
Cl9 0.00804 0.00395 0.00910
Cl10 -0.00095 -0.00208 -0.00176
Cl11 -0.00038 0.00078 -0.00097
Cl12 0.00152 -0.00501 0.00070
Cl13 0.00365 0.00859 0.00425
Cl14 -0.00066 0.00119 -0.00164
Cl15 0.00075 -0.00234 0.00145
Cl16 -0.00152 -0.00153 0.00107
Cl17 -0.00367 -0.00227 0.00791
Cl18 -0.00580 0.00190 0.00420
Cl19 0.00146 -0.00286 -0.00535
Cl20 -0.00037 -0.00035 0.00068
Pt1 0.00188 0.00917 0.00227
Pt2 0.00512 -0.00093 -0.00136
Pb1 -0.00339 -0.02325 -0.04582
Pb2 -0.00524 0.00308 0.01349
Pb3 -0.00328 0.01182 0.00445
Pb4 -0.00162 0.00183 0.00343
Pb5 0.00737 -0.00153 -0.00528
Pb6 0.00265 -0.00646 0.00603

Pb1 moved by -0.00193 -0.00816 -0.01244
Cl1 0.00117 0.00025 0.00148
Cl2 0.00247 0.00020 -0.00113
Cl3 -0.00070 -0.00420 0.00165
Cl4 -0.00039 0.00153 0.00358
Cl5 -0.00007 -0.00118 -0.00250
Cl6 0.00050 0.00553 0.00135
Cl7 -0.00039 -0.00251 -0.00598
Cl8 -0.00106 0.00034 -0.00041
Cl9 -0.00922 0.00107 -0.01015
Cl10 -0.00082 -0.00271 0.00029
Cl11 0.00059 0.00040 0.00059
Cl12 -0.00131 0.00379 -0.00109
Cl13 -0.00411 -0.01064 -0.00542
Cl14 0.00059 -0.00044 0.00074
Cl15 0.00130 0.00131 0.00107
Cl16 0.00449 -0.00350 -0.00036
Cl17 0.00360 -0.00039 -0.00768
Cl18 0.00623 0.00052 -0.00456
Cl19 0.00001 -0.00114 0.00124
Cl20 0.00184 0.00437 -0.00477
Pt1 -0.00438 -0.01238 -0.00179
Pt2 -0.00776 0.00433 0.00198
Pb1 0.00598 0.02290 0.04571
Pb2 0.00803 -0.00173 -0.01351
Pb3 0.00417 -0.01430 -0.00073
Pb4 0.00243 0.00060 0.00029
Pb5 -0.00899 -0.00196 0.00572
Pb6 -0.00422 0.00995 -0.00561

Pb3 moved by 0.01210 -0.00886 0.00000
Cl1 0.00161 0.00033 0.00116
Cl2 -0.00030 0.00109 -0.00066
Cl3 -0.00087 -0.00083 0.00448
Cl4 0.00824 -0.00669 0.01534
Cl5 -0.00209 0.00006 -0.00083
Cl6 0.00098 0.00293 0.00071
Cl7 -0.00187 0.00122 -0.00171
Cl8 -0.00385 -0.00071 -0.00553
Cl9 -0.00080 0.00402 0.00071
Cl10 -0.00091 -0.00097 -0.00027
Cl11 -0.00111 0.00091 0.00059
Cl12 0.00046 -0.00008 -0.00171
Cl13 0.00633 -0.01053 -0.00304
Cl14 -0.00215 0.00031 -0.00084
Cl15 0.00040 -0.00417 -0.00213
Cl16 -0.00071 -0.00312 0.00242
Cl17 0.00096 -0.00204 0.00115
Cl18 -0.00296 -0.00065 -0.00062
Cl19 0.00050 0.00089 -0.00077
Cl20 0.00499 0.00136 -0.00201
Pt1 0.00135 -0.00306 0.01050
Pt2 0.00349 0.00089 -0.00106
Pb1 -0.00350 -0.01474 -0.00298
Pb2 0.00829 0.00791 0.00212
Pb3 -0.04363 0.03681 0.00301
Pb4 0.00778 0.00252 -0.00782
Pb5 0.02437 -0.01211 -0.00602
Pb6 -0.00498 -0.00156 -0.00419

Pb3 moved by -0.01210 0.00886 0.00000
Cl1 0.00039 0.00078 0.00135
Cl2 0.00028 -0.00107 -0.00186
Cl3 -0.00092 -0.00095 -0.00080
Cl4 -0.01105 0.00873 -0.01247
Cl5 -0.00048 -0.00074 -0.00118
Cl6 0.00199 0.00209 0.00000
Cl7 0.00189 -0.00128 -0.00078
Cl8 0.00126 0.00137 0.00347
Cl9 -0.00096 0.00073 -0.00221
Cl10 -0.00085 -0.00383 -0.00121
Cl11 0.00127 0.00024 -0.00095
Cl12 -0.00022 -0.00115 0.00142
Cl13 -0.00671 0.01103 0.00251
Cl14 0.00207 0.00043 -0.00006
Cl15 0.00177 0.00260 0.00469
Cl16 0.00382 -0.00194 -0.00174
Cl17 -0.00082 -0.00033 -0.00131
Cl18 0.00312 0.00306 0.00047
Cl19 0.00105 -0.00502 -0.00359
Cl20 -0.00385 0.00262 -0.00184
Pt1 -0.00393 -0.00025 -0.00982
Pt2 -0.00612 0.00264 0.00156
Pb1 0.00622 0.01341 0.00291
Pb2 -0.00556 -0.00660 -0.00219
Pb3 0.04608 -0.04022 0.00087
Pb4 -0.00693 -0.00006 0.01155
Pb5 -0.02623 0.00871 0.00656
Pb6 0.00342 0.00498 0.00465

Pb3 moved by 0.01210 0.00886 0.00000
Cl1 0.00107 0.00024 0.00162
Cl2 0.00044 0.00089 -0.00065
Cl3 -0.00292 -0.00177 0.00094
Cl4 0.00770 -0.00095 0.01121
Cl5 -0.00128 -0.00047 -0.00057
Cl6 0.00241 0.00225 0.00016
Cl7 -0.00554 0.00148 -0.00050
Cl8 -0.00188 0.00061 0.00102
Cl9 -0.00251 0.00365 -0.00053
Cl10 -0.00166 -0.00358 -0.00034
Cl11 -0.00017 -0.00122 0.00079
Cl12 0.00060 0.00109 -0.00033
Cl13 0.00129 0.00895 0.00120
Cl14 -0.00146 -0.00129 -0.00054
Cl15 -0.00007 0.00423 0.00220
Cl16 0.00510 0.00724 0.00004
Cl17 0.00036 -0.00169 -0.00126
Cl18 -0.00226 0.00005 -0.00022
Cl19 0.00080 0.00011 -0.00034
Cl20 0.00686 0.00694 -0.00526
Pt1 -0.00218 -0.00530 -0.00386
Pt2 0.00931 0.00114 -0.00351
Pb1 0.00413 0.00352 0.00249
Pb2 0.00672 0.00606 0.00020
Pb3 -0.03315 -0.02500 0.00026
Pb4 0.00437 0.00456 -0.00437
Pb5 0.00489 -0.01482 -0.00171
Pb6 -0.00097 0.00307 0.00185

Pb3 moved by -0.01210 -0.00886 0.00000
Cl1 0.00092 0.00087 0.00089
Cl2 -0.00046 -0.00086 -0.00185
Cl3 0.00113 -0.00004 0.00272
Cl4 -0.00995 0.00292 -0.00788
Cl5 -0.00131 -0.00019 -0.00144
Cl6 0.00055 0.00277 0.00054
Cl7 0.00545 -0.00151 -0.00199
Cl8 -0.00069 0.00007 -0.00298
Cl9 0.00075 0.00112 -0.00095
Cl10 -0.00011 -0.00115 -0.00114
Cl11 0.00038 0.00246 -0.00118
Cl12 -0.00040 -0.00228 -0.00008
Cl13 -0.00146 -0.00960 -0.00208
Cl14 0.00138 0.00201 -0.00037
Cl15 0.00217 -0.00544 0.00038
Cl16 -0.00146 -0.01170 0.00044
Cl17 -0.00023 -0.00070 0.00111
Cl18 0.00239 0.00232 0.00005
Cl19 0.00070 -0.00418 -0.00383
Cl20 -0.00614 -0.00303 0.00177
Pt1 -0.00043 0.00193 0.00429
Pt2 -0.01171 0.00210 0.00401
Pb1 -0.00137 -0.00486 -0.00253
Pb2 -0.00399 -0.00462 -0.00034
Pb3 0.03444 0.02182 0.00352
Pb4 -0.00356 -0.00212 0.00815
Pb5 -0.00648 0.01142 0.00216
Pb6 -0.00053 0.00045 -0.00140

Pb3 moved by 0.00193 0.00816 0.01244
Cl1 0.00045 0.00011 0.00149
Cl2 0.00047 0.00082 -0.00117
Cl3 -0.00182 -0.00082 -0.00237
Cl4 0.00344 0.00056 0.01518
Cl5 -0.00080 -0.00064 -0.00087
Cl6 0.00332 0.00198 -0.00046
Cl7 -0.00111 -0.00029 -0.00056
Cl8 -0.00144 0.00106 0.00040
Cl9 -0.00322 0.00526 -0.00057
Cl10 -0.00110 -0.00386 -0.00146
Cl11 0.00042 -0.00232 -0.00012
Cl12 0.00073 0.00208 0.00392
Cl13 -0.00246 0.01072 0.00421
Cl14 -0.00040 -0.00066 -0.00153
Cl15 0.00100 0.00131 0.00268
Cl16 0.00436 0.00077 -0.00082
Cl17 -0.00030 -0.00101 -0.00268
Cl18 -0.00048 0.00216 0.00196
Cl19 -0.00096 -0.00449 0.00253
Cl20 0.00136 0.00219 -0.00127
Pt1 -0.00006 -0.01192 -0.00464
Pt2 0.00053 0.00456 0.00064
Pb1 0.00519 0.00864 0.00385
Pb2 0.00589 0.00322 0.00181
Pb3 -0.00079 -0.03071 -0.03413
Pb4 -0.00835 0.00014 0.01371
Pb5 -0.00906 -0.00362 -0.01059
Pb6 0.00519 0.01476 0.01086

Pb3 moved by -0.00193 -0.00816 -0.01244
Cl1 0.00156 0.00100 0.00100
Cl2 -0.00050 -0.00078 -0.00132
Cl3 0.00001 -0.00098 0.00606
Cl4 -0.00567 0.00136 -0.01177
Cl5 -0.00178 -0.00004 -0.00114
Cl6 -0.00039 0.00305 0.00118
Cl7 0.00113 0.00024 -0.00196
Cl8 -0.00113 -0.00038 -0.00239
Cl9 0.00144 -0.00044 -0.00088
Cl10 -0.00067 -0.00088 -0.00001
Cl11 -0.00022 0.00353 -0.00028
Cl12 -0.00045 -0.00321 -0.00389
Cl13 0.00207 -0.01043 -0.00490
Cl14 0.00029 0.00143 0.00062
Cl15 0.00106 -0.00256 -0.00014
Cl16 -0.00134 -0.00582 0.00144
Cl17 0.00047 -0.00140 0.00254
Cl18 0.00062 0.00023 -0.00211
Cl19 0.00275 0.00008 -0.00755
Cl20 -0.00010 0.00181 -0.00265
Pt1 -0.00251 0.00848 0.00509
Pt2 -0.00316 -0.00119 -0.00010
Pb1 -0.00246 -0.00992 -0.00396
Pb2 -0.00316 -0.00188 -0.00185
Pb3 0.00207 0.02772 0.03849
Pb4 0.00937 0.00233 -0.01011
Pb5 0.00749 0.00007 0.01104
Pb6 -0.00681 -0.01142 -0.01045

Pb5 moved by 0.01210 -0.00886 0.00000
Cl1 0.00080 0.00110 0.00058
Cl2 -0.00190 -0.00163 0.00047
Cl3 -0.00078 -0.00119 0.00096
Cl4 0.01153 -0.00553 -0.01610
Cl5 -0.00131 -0.00038 -0.00171
Cl6 -0.00207 0.00229 0.00088
Cl7 -0.00067 0.00013 -0.00123
Cl8 0.00049 0.00097 0.00220
Cl9 -0.00347 0.00218 0.00041
Cl10 0.00133 0.00049 -0.00009
Cl11 0.00122 0.00350 0.00137
Cl12 -0.00134 0.00117 -0.00166
Cl13 0.00788 -0.00361 -0.00071
Cl14 0.00065 0.00287 -0.00132
Cl15 0.00321 0.00105 0.00361
Cl16 -0.00059 -0.00352 0.00100
Cl17 0.00082 -0.00118 0.00028
Cl18 0.00081 -0.00155 -0.00154
Cl19 0.00040 -0.00076 -0.00119
Cl20 0.01912 -0.02663 0.00953
Pt1 0.00598 -0.00403 -0.00914
Pt2 -0.00264 -0.00709 -0.00113
Pb1 0.00632 0.00921 0.00046
Pb2 -0.00698 -0.00345 -0.00392
Pb3 0.02466 -0.01325 -0.00076
Pb4 -0.00249 -0.00380 0.01421
Pb5 -0.06058 0.05202 0.00277
Pb6 -0.00036 0.00060 0.00177

Pb5 moved by -0.01210 0.00886 0.00000
Cl1 0.00121 0.00001 0.00193
Cl2 0.00186 0.00172 -0.00293
Cl3 -0.00099 -0.00058 0.00275
Cl4 -0.01275 0.00685 0.01885
Cl5 -0.00127 -0.00029 -0.00030
Cl6 0.00503 0.00272 -0.00017
Cl7 0.00065 -0.00017 -0.00127
Cl8 -0.00309 -0.00031 -0.00429
Cl9 0.00167 0.00260 -0.00188
Cl10 -0.00308 -0.00523 -0.00139
Cl11 -0.00098 -0.00225 -0.00184
Cl12 0.00154 -0.00235 0.00126
Cl13 -0.00747 0.00301 -0.00017
Cl14 -0.00072 -0.00210 0.00040
Cl15 -0.00150 -0.00206 -0.00115
Cl16 0.00351 -0.00151 -0.00028
Cl17 -0.00067 -0.00121 -0.00045
Cl18 -0.00074 0.00391 0.00136
Cl19 0.00107 -0.00325 -0.00289
Cl20 -0.01666 0.02871 -0.01250
Pt1 -0.00858 0.00067 0.00988
Pt2 0.00001 0.01047 0.00163
Pb1 -0.00351 -0.01063 -0.00059
Pb2 0.00971 0.00484 0.00395
Pb3 -0.02357 0.01081 0.00439
Pb4 0.00338 0.00622 -0.01046
Pb5 0.05715 -0.05347 -0.00254
Pb6 -0.00122 0.00287 -0.00132

Pb5 moved by 0.01210 0.00886 0.00000
Cl1 0.00101 -0.00019 0.00145
Cl2 0.00048 0.00255 -0.00019
Cl3 -0.00198 -0.00179 0.00228
Cl4 0.00632 0.00197 -0.00304
Cl5 -0.00213 -0.00039 -0.00121
Cl6 0.00275 0.00306 0.00047
Cl7 -0.00039 -0.00006 -0.00040
Cl8 -0.00035 0.00088 0.00006
Cl9 -0.00324 0.00396 -0.00159
Cl10 -0.00116 -0.00448 -0.00032
Cl11 -0.00104 0.00213 -0.00160
Cl12 0.00013 0.00193 -0.00038
Cl13 0.00303 0.00061 0.00011
Cl14 0.00023 0.00178 -0.00204
Cl15 0.00394 0.00064 0.00167
Cl16 0.00004 -0.00300 0.00065
Cl17 0.00123 -0.00220 -0.00067
Cl18 0.01060 0.01526 0.00318
Cl19 0.00056 -0.00114 -0.00033
Cl20 0.00281 0.00591 -0.00460
Pt1 -0.00290 -0.00763 -0.00344
Pt2 0.00178 0.00547 -0.00026
Pb1 0.01863 0.01311 -0.00357
Pb2 -0.00701 0.00441 0.01285
Pb3 0.00727 -0.01606 0.00109
Pb4 -0.00100 0.00082 -0.00171
Pb5 -0.04072 -0.02844 0.00074
Pb6 0.00111 0.00086 0.00078

Pb5 moved by -0.01210 -0.00886 0.00000
Cl1 0.00100 0.00130 0.00107
Cl2 -0.00053 -0.00243 -0.00216
Cl3 0.00017 0.00001 0.00137
Cl4 -0.00809 -0.00028 0.00673
Cl5 -0.00042 -0.00032 -0.00078
Cl6 0.00019 0.00194 0.00025
Cl7 0.00039 0.00001 -0.00209
Cl8 -0.00222 -0.00021 -0.00207
Cl9 0.00139 0.00076 0.00016
Cl10 -0.00061 -0.00027 -0.00116
Cl11 0.00124 -0.00083 0.00115
Cl12 0.00009 -0.00313 0.00000
Cl13 -0.00210 -0.00095 -0.00093
Cl14 -0.00033 -0.00106 0.00115
Cl15 -0.00210 -0.00168 0.00085
Cl16 0.00292 -0.00201 0.00005
Cl17 -0.00109 -0.00019 0.00047
Cl18 -0.01169 -0.01433 -0.00391
Cl19 0.00089 -0.00288 -0.00376
Cl20 -0.00135 -0.00188 0.00050
Pt1 0.00034 0.00429 0.00391
Pt2 -0.00440 -0.00209 0.00071
Pb1 -0.01596 -0.01436 0.00361
Pb2 0.00983 -0.00309 -0.01307
Pb3 -0.00647 0.01342 0.00260
Pb4 0.00198 0.00168 0.00537
Pb5 0.03964 0.02601 0.00026
Pb6 -0.00268 0.00260 -0.00029

Pb5 moved by 0.00193 0.00816 0.01244
Cl1 0.00107 -0.00016 0.00104
Cl2 0.00210 0.00678 0.00088
Cl3 -0.00126 -0.00052 0.00187
Cl4 -0.00899 0.00854 0.02911
Cl5 -0.00193 -0.00036 -0.00137
Cl6 0.00620 0.00377 -0.00041
Cl7 0.00011 0.00008 -0.00032
Cl8 -0.00230 0.00006 -0.00212
Cl9 0.00136 0.00211 0.00004
Cl10 -0.00174 -0.00251 -0.00147
Cl11 0.00013 -0.00314 0.00120
Cl12 0.00119 -0.00224 0.00145
Cl13 -0.00202 0.00240 0.00239
Cl14 -0.00120 0.00102 -0.00330
Cl15 0.00236 -0.00166 0.00067
Cl16 0.00105 -0.00230 0.00025
Cl17 0.00043 -0.00223 -0.00181
Cl18 0.00756 0.01464 0.00634
Cl19 0.00147 -0.00246 -0.00268
Cl20 0.00048 0.00204 0.00241
Pt1 -0.01231 -0.00141 0.00374
Pt2 -0.00053 0.00320 0.00123
Pb1 0.00897 0.00141 -0.00670
Pb2 0.00523 0.01104 0.01794
Pb3 -0.00927 -0.00156 -0.00967
Pb4 -0.00067 -0.00130 0.00332
Pb5 0.00136 -0.03767 -0.04619
Pb6 0.00114 0.00241 0.00217

Pb5 moved by -0.00193 -0.00816 -0.01244
Cl1 0.00093 0.00128 0.00147
Cl2 -0.00212 -0.00631 -0.00295
Cl3 -0.00053 -0.00126 0.00183
Cl4 0.00825 -0.00751 -0.02697
Cl5 -0.00064 -0.00034 -0.00064
Cl6 -0.00317 0.00126 0.00112
Cl7 -0.00012 -0.00011 -0.00218
Cl8 -0.00026 0.00062 0.00014
Cl9 -0.00315 0.00265 -0.00145
Cl10 -0.00002 -0.00219 -0.00002
Cl11 0.00011 0.00435 -0.00150
Cl12 -0.00098 0.00106 -0.00184
Cl13 0.00207 -0.00305 -0.00326
Cl14 0.00114 -0.00032 0.00242
Cl15 -0.00038 0.00058 0.00185
Cl16 0.00191 -0.00272 0.00046
Cl17 -0.00032 -0.00016 0.00164
Cl18 -0.00818 -0.01315 -0.00681
Cl19 -0.00002 -0.00158 -0.00144
Cl20 0.00091 0.00208 -0.00656
Pt1 0.00953 -0.00202 -0.00325
Pt2 -0.00212 0.00010 -0.00077
Pb1 -0.00624 -0.00278 0.00660
Pb2 -0.00248 -0.00978 -0.01801
Pb3 0.01012 -0.00091 0.01351
Pb4 0.00159 0.00383 0.00036
Pb5 -0.00314 0.03530 0.04793
Pb6 -0.00272 0.00107 -0.00169
```

### The stretched cell

Its vectors, as rows in Å, are:

```
 7.7150  -5.6596  -0.0020
 7.7150   5.6596  -0.0020
 1.3277   5.6596   8.6277
```

It returned this stress in GPa, positive in tension:

```
0.3234  0.0000  0.0020
0.0000  0.3194  0.0000
0.0020  0.0000  0.3241
```

So its pressure is -0.3228 GPa from the relaxed cell's 0.0005, at a volume +1.20% from it. The largest force left on an atom is 2.9 meV/Å. Its displaced cells returned these forces in eV/Å, with the shifts in Å:

```
at rest
Cl1 0.00090 0.00064 0.00095
Cl2 0.00006 0.00013 -0.00130
Cl3 -0.00084 -0.00097 0.00171
Cl4 -0.00084 0.00097 0.00171
Cl5 -0.00125 -0.00031 -0.00058
Cl6 0.00139 0.00231 0.00036
Cl7 0.00006 -0.00013 -0.00130
Cl8 -0.00125 0.00031 -0.00058
Cl9 -0.00072 0.00217 -0.00067
Cl10 -0.00072 -0.00217 -0.00067
Cl11 0.00000 0.00033 -0.00015
Cl12 0.00000 -0.00033 -0.00015
Cl13 -0.00005 -0.00032 -0.00045
Cl14 -0.00005 0.00032 -0.00045
Cl15 0.00090 -0.00064 0.00095
Cl16 0.00139 -0.00231 0.00036
Cl17 0.00007 -0.00119 -0.00004
Cl18 0.00007 0.00119 -0.00004
Cl19 0.00073 -0.00196 -0.00206
Cl20 0.00073 0.00196 -0.00206
Pt1 -0.00132 -0.00170 0.00021
Pt2 -0.00132 0.00170 0.00021
Pb1 0.00145 -0.00057 0.00006
Pb2 0.00145 0.00057 0.00006
Pb3 0.00043 -0.00127 0.00173
Pb4 0.00043 0.00127 0.00173
Pb5 -0.00084 -0.00172 0.00022
Pb6 -0.00084 0.00172 0.00022

Cl1 moved by 0.01209 -0.00887 0.00000
Cl1 -0.02774 0.02282 -0.01962
Cl2 0.00026 -0.00005 -0.00110
Cl3 -0.00181 -0.00042 -0.00032
Cl4 -0.00143 0.00070 0.00134
Cl5 -0.00617 0.00366 0.00479
Cl6 0.00138 0.00258 0.00037
Cl7 0.00345 -0.00129 0.00582
Cl8 -0.00101 0.00035 -0.00048
Cl9 -0.00004 0.00199 -0.00020
Cl10 -0.00214 -0.00186 -0.00306
Cl11 -0.00075 -0.00206 0.00401
Cl12 0.00130 -0.00073 -0.00138
Cl13 -0.00023 -0.00042 -0.00047
Cl14 0.00143 -0.00385 0.00096
Cl15 0.00094 -0.00067 0.00110
Cl16 0.00269 -0.00168 -0.00887
Cl17 -0.00097 -0.00222 0.00082
Cl18 0.00067 0.00074 -0.00156
Cl19 0.00134 -0.00003 -0.00057
Cl20 0.00087 0.00219 -0.00144
Pt1 -0.00174 -0.00135 -0.00002
Pt2 0.02554 -0.01824 0.01709
Pb1 0.00077 -0.00048 -0.00029
Pb2 0.00068 0.00389 0.00047
Pb3 0.00091 -0.00156 0.00164
Pb4 0.00019 -0.00235 0.00073
Pb5 -0.00090 -0.00100 0.00026
Pb6 0.00251 0.00135 0.00000

Cl1 moved by -0.01209 0.00887 0.00000
Cl1 0.02956 -0.02181 0.02132
Cl2 -0.00013 0.00031 -0.00149
Cl3 0.00014 -0.00150 0.00374
Cl4 -0.00025 0.00123 0.00210
Cl5 0.00358 -0.00422 -0.00596
Cl6 0.00138 0.00203 0.00034
Cl7 -0.00314 0.00101 -0.00818
Cl8 -0.00152 0.00028 -0.00066
Cl9 -0.00143 0.00236 -0.00115
Cl10 0.00070 -0.00251 0.00168
Cl11 0.00071 0.00272 -0.00426
Cl12 -0.00126 0.00007 0.00104
Cl13 0.00014 -0.00021 -0.00043
Cl14 -0.00153 0.00458 -0.00190
Cl15 0.00087 -0.00061 0.00081
Cl16 0.00000 -0.00296 0.00976
Cl17 0.00111 -0.00016 -0.00088
Cl18 -0.00054 0.00165 0.00153
Cl19 0.00011 -0.00389 -0.00355
Cl20 0.00060 0.00172 -0.00270
Pt1 -0.00090 -0.00206 0.00042
Pt2 -0.02826 0.02176 -0.01683
Pb1 0.00217 -0.00068 0.00040
Pb2 0.00222 -0.00272 -0.00034
Pb3 -0.00006 -0.00097 0.00183
Pb4 0.00058 0.00489 0.00274
Pb5 -0.00078 -0.00247 0.00019
Pb6 -0.00408 0.00219 0.00043

Cl1 moved by 0.01209 0.00887 0.00000
Cl1 -0.03642 -0.03310 -0.00920
Cl2 -0.00041 -0.00006 -0.00125
Cl3 0.00460 0.00092 0.00064
Cl4 -0.00070 0.00102 0.00194
Cl5 -0.00657 -0.00507 0.00235
Cl6 -0.00045 0.00218 0.00069
Cl7 0.00176 -0.00131 0.00280
Cl8 -0.00130 0.00027 -0.00061
Cl9 0.00012 0.00213 -0.00006
Cl10 0.00176 0.00157 0.00936
Cl11 -0.00088 0.00391 -0.00738
Cl12 0.00046 -0.00053 -0.00033
Cl13 0.00002 -0.00028 -0.00026
Cl14 0.00371 0.00602 -0.00254
Cl15 0.00099 -0.00068 0.00102
Cl16 0.00195 -0.00296 -0.00558
Cl17 0.00128 0.00139 -0.00180
Cl18 0.00008 0.00149 0.00022
Cl19 0.00280 0.00146 -0.00039
Cl20 0.00072 0.00187 -0.00168
Pt1 -0.00088 -0.00094 -0.00003
Pt2 0.02481 0.02052 0.00579
Pb1 0.00058 -0.00045 0.00014
Pb2 0.00346 -0.00085 0.00007
Pb3 0.00057 -0.00166 0.00115
Pb4 -0.00124 0.00463 0.00318
Pb5 -0.00098 -0.00221 0.00016
Pb6 0.00017 0.00071 0.00159

Cl1 moved by -0.01209 -0.00887 0.00000
Cl1 0.03782 0.03463 0.01133
Cl2 0.00054 0.00033 -0.00135
Cl3 -0.00630 -0.00279 0.00268
Cl4 -0.00099 0.00091 0.00149
Cl5 0.00398 0.00447 -0.00362
Cl6 0.00326 0.00243 0.00001
Cl7 -0.00160 0.00100 -0.00533
Cl8 -0.00120 0.00035 -0.00054
Cl9 -0.00159 0.00221 -0.00129
Cl10 -0.00316 -0.00577 -0.01041
Cl11 0.00092 -0.00337 0.00721
Cl12 -0.00046 -0.00013 0.00004
Cl13 -0.00012 -0.00034 -0.00064
Cl14 -0.00376 -0.00553 0.00168
Cl15 0.00082 -0.00060 0.00090
Cl16 0.00084 -0.00161 0.00633
Cl17 -0.00113 -0.00370 0.00167
Cl18 0.00005 0.00088 -0.00030
Cl19 -0.00134 -0.00533 -0.00368
Cl20 0.00074 0.00205 -0.00249
Pt1 -0.00177 -0.00248 0.00043
Pt2 -0.02747 -0.01711 -0.00574
Pb1 0.00239 -0.00074 0.00000
Pb2 -0.00060 0.00211 0.00006
Pb3 0.00027 -0.00090 0.00231
Pb4 0.00197 -0.00256 0.00014
Pb5 -0.00069 -0.00125 0.00029
Pb6 -0.00143 0.00284 -0.00115

Cl1 moved by 0.00191 0.00816 0.01244
Cl1 -0.02453 -0.01845 -0.12706
Cl2 -0.00018 -0.00031 -0.00113
Cl3 0.00369 -0.00049 0.00332
Cl4 -0.00050 0.00107 0.00197
Cl5 0.00517 -0.00823 0.01826
Cl6 0.00011 0.00249 0.00079
Cl7 0.00290 -0.00105 -0.00242
Cl8 -0.00134 0.00019 -0.00071
Cl9 0.00057 0.00260 0.00038
Cl10 0.00357 0.00381 0.00949
Cl11 -0.00075 -0.00090 -0.00384
Cl12 -0.00088 0.00032 0.00078
Cl13 0.00007 -0.00094 -0.00046
Cl14 0.00134 0.00842 -0.00269
Cl15 0.00104 -0.00059 0.00093
Cl16 -0.00287 -0.00180 0.00624
Cl17 0.00074 -0.00171 -0.00017
Cl18 0.00051 0.00160 0.00004
Cl19 0.00152 -0.00178 -0.00247
Cl20 0.00081 0.00249 0.00005
Pt1 -0.00101 -0.00169 0.00086
Pt2 0.01404 0.01258 0.09261
Pb1 -0.00425 0.00149 -0.00049
Pb2 0.00288 -0.00046 0.00086
Pb3 0.00048 -0.00103 0.00148
Pb4 -0.00177 0.00129 0.00263
Pb5 -0.00115 -0.00165 -0.00038
Pb6 -0.00022 0.00274 0.00115

Cl1 moved by -0.00191 -0.00816 -0.01244
Cl1 0.02536 0.02070 0.12233
Cl2 0.00032 0.00057 -0.00147
Cl3 -0.00547 -0.00145 0.00007
Cl4 -0.00117 0.00085 0.00146
Cl5 -0.00758 0.00740 -0.01904
Cl6 0.00268 0.00213 -0.00009
Cl7 -0.00279 0.00078 -0.00027
Cl8 -0.00117 0.00043 -0.00044
Cl9 -0.00206 0.00175 -0.00173
Cl10 -0.00481 -0.00794 -0.01036
Cl11 0.00073 0.00162 0.00341
Cl12 0.00091 -0.00099 -0.00109
Cl13 -0.00017 0.00030 -0.00045
Cl14 -0.00150 -0.00792 0.00184
Cl15 0.00077 -0.00069 0.00098
Cl16 0.00559 -0.00284 -0.00542
Cl17 -0.00062 -0.00071 0.00012
Cl18 -0.00038 0.00078 -0.00010
Cl19 -0.00009 -0.00215 -0.00164
Cl20 0.00064 0.00140 -0.00430
Pt1 -0.00163 -0.00174 -0.00045
Pt2 -0.01567 -0.00983 -0.08607
Pb1 0.00715 -0.00263 0.00066
Pb2 -0.00005 0.00175 -0.00076
Pb3 0.00034 -0.00153 0.00201
Pb4 0.00260 0.00104 0.00075
Pb5 -0.00053 -0.00182 0.00085
Pb6 -0.00138 0.00073 -0.00078

Cl2 moved by 0.01209 -0.00887 0.00000
Cl1 0.00091 0.00019 0.00133
Cl2 -0.10667 -0.00417 0.01929
Cl3 -0.00036 -0.00068 0.00196
Cl4 0.00161 -0.00074 -0.00089
Cl5 -0.00235 -0.00027 -0.00063
Cl6 0.01450 0.01144 -0.00159
Cl7 0.00013 -0.00008 -0.00126
Cl8 0.00011 0.00166 -0.00324
Cl9 -0.00769 -0.00052 0.00003
Cl10 -0.00079 -0.00204 -0.00091
Cl11 -0.00002 0.00034 -0.00011
Cl12 0.01088 -0.00328 -0.00117
Cl13 0.00032 -0.00034 -0.00050
Cl14 0.00044 -0.00018 -0.00162
Cl15 0.00254 0.00045 0.00354
Cl16 0.00139 -0.00234 0.00032
Cl17 0.00450 -0.00016 0.00119
Cl18 -0.00204 -0.00029 0.00018
Cl19 0.00142 -0.00210 -0.00265
Cl20 0.00107 0.00115 -0.00107
Pt1 0.08230 -0.00127 -0.01447
Pt2 -0.00088 0.00229 -0.00014
Pb1 0.00231 -0.00159 -0.00153
Pb2 0.00210 -0.00049 0.00109
Pb3 -0.00023 -0.00063 0.00133
Pb4 -0.00233 0.00361 0.00250
Pb5 -0.00178 -0.00167 -0.00136
Pb6 -0.00138 0.00170 0.00038

Cl2 moved by -0.01209 0.00887 0.00000
Cl1 0.00091 0.00108 0.00060
Cl2 0.11095 0.00593 -0.02255
Cl3 -0.00133 -0.00125 0.00146
Cl4 -0.00327 0.00265 0.00428
Cl5 -0.00018 -0.00039 -0.00048
Cl6 -0.01191 -0.00704 0.00235
Cl7 0.00000 -0.00017 -0.00134
Cl8 -0.00258 -0.00106 0.00205
Cl9 0.00633 0.00489 -0.00137
Cl10 -0.00067 -0.00229 -0.00043
Cl11 0.00003 0.00033 -0.00019
Cl12 -0.01139 0.00275 0.00094
Cl13 -0.00039 -0.00032 -0.00043
Cl14 -0.00054 0.00082 0.00072
Cl15 -0.00074 -0.00175 -0.00164
Cl16 0.00138 -0.00228 0.00039
Cl17 -0.00421 -0.00220 -0.00121
Cl18 0.00216 0.00264 -0.00028
Cl19 0.00004 -0.00183 -0.00148
Cl20 0.00039 0.00277 -0.00307
Pt1 -0.08863 -0.00350 0.01553
Pt2 -0.00177 0.00110 0.00054
Pb1 0.00058 0.00043 0.00165
Pb2 0.00079 0.00164 -0.00099
Pb3 0.00107 -0.00190 0.00214
Pb4 0.00319 -0.00106 0.00097
Pb5 0.00008 -0.00177 0.00177
Pb6 -0.00031 0.00177 0.00007

Cl2 moved by 0.01209 0.00887 0.00000
Cl1 0.00062 0.00018 0.00073
Cl2 -0.15942 -0.06939 0.01932
Cl3 -0.00010 -0.00084 0.00208
Cl4 -0.00141 0.00209 0.00275
Cl5 0.00115 0.00477 -0.00443
Cl6 0.02266 0.00418 -0.00331
Cl7 0.00011 -0.00014 -0.00132
Cl8 0.00082 0.00041 -0.00436
Cl9 0.00521 0.01086 -0.00186
Cl10 0.00011 -0.00289 -0.00023
Cl11 -0.00018 -0.00011 -0.00057
Cl12 0.00083 -0.00394 0.00000
Cl13 0.00077 -0.00071 -0.00093
Cl14 0.00111 0.00264 -0.00031
Cl15 0.00420 0.00045 0.00454
Cl16 0.00124 -0.00253 0.00057
Cl17 0.00721 0.00046 0.00199
Cl18 -0.00074 0.00249 0.00229
Cl19 0.00184 -0.00186 -0.00291
Cl20 0.00063 0.00149 -0.00194
Pt1 0.11702 0.04659 -0.01763
Pt2 -0.00034 0.00322 0.00029
Pb1 0.00220 -0.00197 -0.00150
Pb2 0.00005 -0.00159 -0.00322
Pb3 0.00117 -0.00080 0.00232
Pb4 -0.00429 0.00374 0.00336
Pb5 -0.00101 0.00171 0.00416
Pb6 -0.00146 0.00150 0.00015

Cl2 moved by -0.01209 -0.00887 0.00000
Cl1 0.00118 0.00110 0.00115
Cl2 0.16977 0.07242 -0.02352
Cl3 -0.00160 -0.00109 0.00134
Cl4 -0.00027 -0.00016 0.00068
Cl5 -0.00361 -0.00523 0.00311
Cl6 -0.02063 0.00035 0.00418
Cl7 0.00002 -0.00011 -0.00127
Cl8 -0.00329 0.00024 0.00320
Cl9 -0.00685 -0.00681 0.00060
Cl10 -0.00155 -0.00146 -0.00110
Cl11 0.00018 0.00076 0.00028
Cl12 -0.00071 0.00332 -0.00031
Cl13 -0.00084 0.00006 0.00001
Cl14 -0.00123 -0.00198 -0.00057
Cl15 -0.00246 -0.00175 -0.00272
Cl16 0.00153 -0.00209 0.00015
Cl17 -0.00679 -0.00281 -0.00197
Cl18 0.00087 -0.00008 -0.00233
Cl19 -0.00040 -0.00206 -0.00120
Cl20 0.00083 0.00245 -0.00219
Pt1 -0.12950 -0.05269 0.01971
Pt2 -0.00227 0.00022 0.00015
Pb1 0.00067 0.00081 0.00163
Pb2 0.00287 0.00274 0.00322
Pb3 -0.00033 -0.00171 0.00112
Pb4 0.00523 -0.00127 0.00010
Pb5 -0.00061 -0.00515 -0.00374
Pb6 -0.00021 0.00197 0.00030

Cl2 moved by 0.00191 0.00816 0.01244
Cl1 0.00088 0.00045 0.00092
Cl2 -0.02550 -0.03561 -0.04054
Cl3 -0.00075 -0.00088 0.00176
Cl4 -0.00382 0.00542 0.00752
Cl5 -0.00165 -0.00033 -0.00144
Cl6 0.00435 -0.00161 -0.00665
Cl7 0.00007 -0.00011 -0.00134
Cl8 -0.01019 -0.00291 0.00402
Cl9 0.00486 0.00715 -0.00236
Cl10 0.00129 -0.00399 0.00074
Cl11 -0.00037 -0.00027 -0.00012
Cl12 -0.00406 -0.00105 -0.00063
Cl13 0.00025 -0.00087 -0.00073
Cl14 0.00026 0.00361 0.00058
Cl15 0.00764 0.00156 0.00128
Cl16 0.00107 -0.00259 0.00062
Cl17 0.00164 -0.00036 0.00040
Cl18 0.00078 0.00638 0.00555
Cl19 0.00078 -0.00162 -0.00221
Cl20 -0.00015 0.00321 -0.00362
Pt1 0.01995 0.02365 0.02647
Pt2 -0.00043 0.00295 0.00043
Pb1 0.00138 -0.00051 -0.00053
Pb2 0.00069 -0.00132 0.00047
Pb3 0.00165 -0.00125 0.00217
Pb4 -0.00094 0.00090 0.00242
Pb5 0.00087 -0.00108 0.00427
Pb6 -0.00054 0.00106 0.00056

Cl2 moved by -0.00191 -0.00816 -0.01244
Cl1 0.00093 0.00082 0.00098
Cl2 0.02548 0.03631 0.03766
Cl3 -0.00093 -0.00104 0.00167
Cl4 0.00229 -0.00355 -0.00419
Cl5 -0.00089 -0.00032 0.00030
Cl6 -0.00145 0.00627 0.00739
Cl7 0.00006 -0.00015 -0.00125
Cl8 0.00756 0.00345 -0.00502
Cl9 -0.00638 -0.00289 0.00112
Cl10 -0.00269 -0.00038 -0.00205
Cl11 0.00037 0.00091 -0.00019
Cl12 0.00408 0.00037 0.00030
Cl13 -0.00036 0.00026 -0.00015
Cl14 -0.00034 -0.00288 -0.00145
Cl15 -0.00608 -0.00290 0.00054
Cl16 0.00170 -0.00204 0.00010
Cl17 -0.00147 -0.00201 -0.00045
Cl18 -0.00075 -0.00401 -0.00553
Cl19 0.00068 -0.00231 -0.00193
Cl20 0.00162 0.00068 -0.00047
Pt1 -0.02233 -0.02694 -0.02604
Pt2 -0.00221 0.00050 -0.00003
Pb1 0.00154 -0.00066 0.00060
Pb2 0.00236 0.00252 0.00021
Pb3 -0.00085 -0.00128 0.00125
Pb4 0.00175 0.00166 0.00108
Pb5 -0.00255 -0.00281 -0.00435
Pb6 -0.00114 0.00241 -0.00010

Cl3 moved by 0.01209 -0.00887 0.00000
Cl1 0.00229 0.00438 0.00241
Cl2 0.00053 0.00039 -0.00151
Cl3 -0.03195 0.01404 -0.00054
Cl4 -0.00043 0.00112 0.00196
Cl5 0.00324 -0.00208 0.00005
Cl6 0.00336 0.00105 -0.00102
Cl7 0.00079 0.00054 -0.00081
Cl8 -0.00125 0.00037 -0.00061
Cl9 0.00142 -0.00399 -0.00094
Cl10 -0.00008 -0.00173 -0.00062
Cl11 0.00064 0.00088 0.00385
Cl12 0.00074 -0.00283 0.00030
Cl13 0.00327 0.00188 0.00159
Cl14 0.00268 -0.00724 0.00673
Cl15 0.00061 -0.00129 0.00097
Cl16 0.00176 -0.00270 -0.00043
Cl17 0.00771 -0.00198 -0.00506
Cl18 -0.00087 0.00011 0.00175
Cl19 -0.00125 -0.00239 -0.00288
Cl20 0.00236 0.00396 -0.00387
Pt1 -0.00431 -0.00079 -0.00002
Pt2 -0.00204 0.00090 -0.00047
Pb1 -0.00016 -0.00092 -0.00213
Pb2 -0.00055 0.00263 0.00071
Pb3 -0.00025 -0.00224 0.00149
Pb4 0.00552 -0.00129 0.00280
Pb5 -0.00084 -0.00218 -0.00005
Pb6 0.00707 0.00139 -0.00364

Cl3 moved by -0.01209 0.00887 0.00000
Cl1 -0.00044 -0.00306 -0.00051
Cl2 -0.00041 -0.00014 -0.00108
Cl3 0.03051 -0.01650 0.00373
Cl4 -0.00125 0.00081 0.00146
Cl5 -0.00581 0.00146 -0.00125
Cl6 -0.00062 0.00359 0.00174
Cl7 -0.00067 -0.00075 -0.00189
Cl8 -0.00126 0.00025 -0.00054
Cl9 -0.00287 0.00847 -0.00037
Cl10 -0.00133 -0.00262 -0.00074
Cl11 -0.00064 -0.00021 -0.00413
Cl12 -0.00076 0.00220 -0.00060
Cl13 -0.00341 -0.00255 -0.00253
Cl14 -0.00272 0.00777 -0.00747
Cl15 0.00121 0.00003 0.00094
Cl16 0.00101 -0.00192 0.00114
Cl17 -0.00780 -0.00037 0.00513
Cl18 0.00102 0.00227 -0.00180
Cl19 0.00269 -0.00157 -0.00130
Cl20 -0.00089 -0.00003 -0.00027
Pt1 0.00171 -0.00261 0.00044
Pt2 -0.00060 0.00249 0.00092
Pb1 0.00272 0.00012 0.00207
Pb2 0.00345 -0.00147 -0.00061
Pb3 0.00109 -0.00028 0.00201
Pb4 -0.00431 0.00393 0.00088
Pb5 -0.00083 -0.00127 0.00048
Pb6 -0.00877 0.00198 0.00415

Cl3 moved by 0.01209 0.00887 0.00000
Cl1 0.00403 0.00569 0.00197
Cl2 0.00084 0.00023 -0.00133
Cl3 -0.03723 -0.02316 0.00852
Cl4 -0.00057 0.00099 0.00148
Cl5 0.00029 -0.00080 -0.00042
Cl6 0.00460 0.00055 -0.00150
Cl7 0.00120 0.00333 -0.00535
Cl8 -0.00084 0.00031 -0.00043
Cl9 -0.00327 0.00808 -0.00113
Cl10 0.00137 -0.00200 -0.00239
Cl11 0.00102 0.00171 0.00532
Cl12 -0.00134 0.00438 -0.00036
Cl13 0.00500 0.00178 0.00246
Cl14 -0.00251 -0.00244 0.00034
Cl15 0.00075 -0.00098 0.00100
Cl16 0.00210 -0.00234 0.00061
Cl17 0.00607 -0.00332 -0.00270
Cl18 -0.00052 0.00193 -0.00243
Cl19 -0.00310 -0.00467 -0.00024
Cl20 0.00468 0.00515 -0.00490
Pt1 -0.00011 -0.00607 0.00115
Pt2 -0.00362 -0.00002 0.00095
Pb1 0.00174 0.00318 -0.00049
Pb2 -0.00099 0.00122 0.00083
Pb3 -0.00084 -0.00311 0.00236
Pb4 0.01237 0.00440 0.00580
Pb5 -0.00171 -0.00275 0.00102
Pb6 0.01060 0.00873 -0.01015

Cl3 moved by -0.01209 -0.00887 0.00000
Cl1 -0.00220 -0.00438 -0.00005
Cl2 -0.00070 0.00003 -0.00126
Cl3 0.03533 0.02115 -0.00656
Cl4 -0.00113 0.00094 0.00193
Cl5 -0.00276 0.00017 -0.00072
Cl6 -0.00180 0.00405 0.00218
Cl7 -0.00108 -0.00360 0.00279
Cl8 -0.00166 0.00031 -0.00073
Cl9 0.00182 -0.00368 -0.00020
Cl10 -0.00282 -0.00233 0.00107
Cl11 -0.00100 -0.00103 -0.00555
Cl12 0.00134 -0.00505 0.00007
Cl13 -0.00522 -0.00241 -0.00345
Cl14 0.00237 0.00308 -0.00128
Cl15 0.00105 -0.00030 0.00091
Cl16 0.00068 -0.00227 0.00011
Cl17 -0.00599 0.00098 0.00266
Cl18 0.00063 0.00043 0.00237
Cl19 0.00457 0.00076 -0.00394
Cl20 -0.00307 -0.00113 0.00070
Pt1 -0.00258 0.00265 -0.00073
Pt2 0.00100 0.00341 -0.00055
Pb1 0.00099 -0.00425 0.00054
Pb2 0.00390 -0.00008 -0.00072
Pb3 0.00167 0.00057 0.00113
Pb4 -0.01066 -0.00169 -0.00164
Pb5 0.00006 -0.00069 -0.00057
Pb6 -0.01273 -0.00563 0.01150

Cl3 moved by 0.00191 0.00816 0.01244
Cl1 0.00051 0.00265 0.00235
Cl2 0.00062 0.00017 -0.00129
Cl3 -0.00606 -0.01191 -0.04878
Cl4 -0.00084 0.00125 0.00205
Cl5 0.00015 -0.00046 0.00045
Cl6 0.00410 0.00073 -0.00111
Cl7 -0.00039 -0.00103 0.00061
Cl8 -0.00113 0.00024 -0.00051
Cl9 -0.00301 0.00912 -0.00006
Cl10 -0.00068 -0.00175 -0.00045
Cl11 0.00054 0.00075 0.00306
Cl12 -0.00101 0.00253 -0.00039
Cl13 0.00460 0.00183 0.00218
Cl14 0.00022 -0.00302 0.00076
Cl15 0.00086 -0.00100 0.00097
Cl16 0.00082 -0.00120 0.00256
Cl17 -0.00129 -0.00075 -0.00059
Cl18 -0.00070 -0.00083 0.00344
Cl19 -0.00100 -0.00050 0.00629
Cl20 0.00041 0.00217 -0.00261
Pt1 0.00014 -0.00454 -0.00023
Pt2 -0.00046 0.00096 -0.00108
Pb1 -0.00510 0.00619 -0.00129
Pb2 0.00160 0.00033 -0.00150
Pb3 0.00094 -0.00437 -0.00053
Pb4 0.01629 0.00663 0.01646
Pb5 -0.00149 -0.00115 0.00016
Pb6 -0.00864 -0.00304 0.01908

Cl3 moved by -0.00191 -0.00816 -0.01244
Cl1 0.00132 -0.00135 -0.00043
Cl2 -0.00049 0.00009 -0.00131
Cl3 0.00374 0.01004 0.05147
Cl4 -0.00085 0.00068 0.00137
Cl5 -0.00262 -0.00018 -0.00161
Cl6 -0.00129 0.00387 0.00180
Cl7 0.00053 0.00080 -0.00322
Cl8 -0.00137 0.00039 -0.00065
Cl9 0.00155 -0.00462 -0.00125
Cl10 -0.00075 -0.00260 -0.00090
Cl11 -0.00053 -0.00007 -0.00333
Cl12 0.00101 -0.00319 0.00010
Cl13 -0.00483 -0.00247 -0.00313
Cl14 -0.00034 0.00364 -0.00168
Cl15 0.00095 -0.00029 0.00094
Cl16 0.00198 -0.00347 -0.00196
Cl17 0.00147 -0.00165 0.00050
Cl18 0.00084 0.00324 -0.00355
Cl19 0.00242 -0.00338 -0.01015
Cl20 0.00102 0.00174 -0.00151
Pt1 -0.00279 0.00113 0.00063
Pt2 -0.00222 0.00243 0.00148
Pb1 0.00798 -0.00738 0.00134
Pb2 0.00127 0.00081 0.00165
Pb3 -0.00006 0.00184 0.00401
Pb4 -0.01450 -0.00397 -0.01245
Pb5 -0.00016 -0.00229 0.00027
Pb6 0.00672 0.00619 -0.01843

Cl5 moved by 0.01209 -0.00887 0.00000
Cl1 -0.00384 0.00470 0.01081
Cl2 -0.00113 0.00003 -0.00142
Cl3 0.00303 -0.00366 0.00437
Cl4 -0.00061 0.00071 0.00158
Cl5 -0.04982 0.02660 -0.02306
Cl6 0.00150 0.00286 0.00105
Cl7 0.00236 0.00003 -0.01253
Cl8 -0.00124 0.00037 -0.00045
Cl9 0.00153 0.00405 0.00119
Cl10 -0.00113 -0.00340 0.00301
Cl11 -0.00087 0.00116 -0.00241
Cl12 -0.00024 0.00031 -0.00019
Cl13 -0.00073 -0.00264 -0.00101
Cl14 -0.00005 0.00057 -0.00012
Cl15 0.00100 -0.00039 0.00094
Cl16 0.00599 -0.00405 0.00876
Cl17 -0.00085 -0.00140 0.00089
Cl18 0.00397 0.00151 -0.00447
Cl19 0.00081 -0.00204 -0.00210
Cl20 0.00079 0.00184 -0.00155
Pt1 -0.00095 -0.00292 0.00059
Pt2 0.02738 -0.01926 0.01299
Pb1 0.01439 -0.00634 0.00000
Pb2 0.00056 0.00236 0.00108
Pb3 -0.00009 -0.00040 0.00198
Pb4 -0.00151 -0.00081 0.00095
Pb5 -0.00121 -0.00225 0.00005
Pb6 0.00098 0.00243 -0.00090

Cl5 moved by -0.01209 0.00887 0.00000
Cl1 0.00570 -0.00346 -0.00885
Cl2 0.00128 0.00025 -0.00120
Cl3 -0.00468 0.00171 -0.00087
Cl4 -0.00107 0.00121 0.00184
Cl5 0.04610 -0.02688 0.02202
Cl6 0.00129 0.00177 -0.00034
Cl7 -0.00209 -0.00028 0.00974
Cl8 -0.00126 0.00024 -0.00070
Cl9 -0.00294 0.00032 -0.00249
Cl10 -0.00029 -0.00096 -0.00438
Cl11 0.00086 -0.00049 0.00215
Cl12 0.00024 -0.00095 -0.00011
Cl13 0.00064 0.00196 0.00009
Cl14 -0.00005 0.00007 -0.00078
Cl15 0.00080 -0.00088 0.00097
Cl16 -0.00343 -0.00051 -0.00835
Cl17 0.00098 -0.00099 -0.00094
Cl18 -0.00377 0.00088 0.00434
Cl19 0.00065 -0.00188 -0.00204
Cl20 0.00066 0.00209 -0.00258
Pt1 -0.00170 -0.00051 -0.00018
Pt2 -0.03001 0.02267 -0.01236
Pb1 -0.01041 0.00481 0.00024
Pb2 0.00233 -0.00119 -0.00095
Pb3 0.00095 -0.00213 0.00150
Pb4 0.00233 0.00332 0.00250
Pb5 -0.00048 -0.00122 0.00038
Pb6 -0.00262 0.00104 0.00132

Cl5 moved by 0.01209 0.00887 0.00000
Cl1 -0.00446 -0.00398 0.00543
Cl2 0.00255 0.00489 -0.00516
Cl3 0.00136 -0.00237 0.00355
Cl4 -0.00066 0.00066 0.00166
Cl5 -0.03888 -0.01263 -0.00811
Cl6 0.00289 0.00336 0.00307
Cl7 0.00124 -0.00128 -0.00861
Cl8 -0.00128 0.00030 -0.00044
Cl9 0.00008 0.00293 0.00010
Cl10 -0.00194 0.00024 -0.00781
Cl11 0.00120 0.00175 0.00663
Cl12 -0.00019 -0.00016 -0.00015
Cl13 -0.00109 -0.00146 -0.00083
Cl14 0.00004 0.00050 -0.00023
Cl15 0.00102 -0.00046 0.00105
Cl16 0.00378 -0.00416 0.00546
Cl17 -0.00062 -0.00154 0.00084
Cl18 0.00214 0.00147 -0.00234
Cl19 0.00080 -0.00197 -0.00204
Cl20 0.00084 0.00167 -0.00188
Pt1 -0.00144 -0.00192 -0.00079
Pt2 0.02363 0.01610 0.00790
Pb1 0.00960 -0.00310 -0.00006
Pb2 0.00134 0.00164 0.00055
Pb3 0.00012 -0.00099 0.00186
Pb4 -0.00087 0.00050 0.00074
Pb5 -0.00128 -0.00229 0.00002
Pb6 0.00009 0.00228 -0.00039

Cl5 moved by -0.01209 -0.00887 0.00000
Cl1 0.00629 0.00528 -0.00354
Cl2 -0.00245 -0.00478 0.00271
Cl3 -0.00304 0.00044 -0.00011
Cl4 -0.00103 0.00127 0.00177
Cl5 0.03609 0.01234 0.00645
Cl6 -0.00010 0.00126 -0.00231
Cl7 -0.00110 0.00097 0.00595
Cl8 -0.00123 0.00032 -0.00072
Cl9 -0.00153 0.00141 -0.00143
Cl10 0.00046 -0.00450 0.00636
Cl11 -0.00122 -0.00116 -0.00711
Cl12 0.00019 -0.00051 -0.00014
Cl13 0.00098 0.00081 -0.00008
Cl14 -0.00014 0.00014 -0.00066
Cl15 0.00081 -0.00081 0.00085
Cl16 -0.00103 -0.00039 -0.00484
Cl17 0.00076 -0.00087 -0.00089
Cl18 -0.00199 0.00092 0.00227
Cl19 0.00066 -0.00196 -0.00209
Cl20 0.00062 0.00225 -0.00225
Pt1 -0.00120 -0.00148 0.00120
Pt2 -0.02619 -0.01271 -0.00677
Pb1 -0.00646 0.00175 0.00022
Pb2 0.00158 -0.00049 -0.00042
Pb3 0.00074 -0.00155 0.00160
Pb4 0.00170 0.00201 0.00275
Pb5 -0.00040 -0.00117 0.00040
Pb6 -0.00177 0.00118 0.00083

Cl5 moved by 0.00191 0.00816 0.01244
Cl1 0.00408 -0.00499 0.01850
Cl2 -0.00008 0.00020 -0.00226
Cl3 -0.00073 -0.00104 0.00290
Cl4 -0.00077 0.00077 0.00171
Cl5 -0.01798 -0.00709 -0.14868
Cl6 0.00349 0.00451 0.00345
Cl7 -0.00342 0.00002 0.00452
Cl8 -0.00114 0.00027 -0.00056
Cl9 -0.00076 0.00215 -0.00059
Cl10 -0.00207 -0.00415 -0.00380
Cl11 0.00224 0.00395 0.00615
Cl12 -0.00005 -0.00017 -0.00007
Cl13 -0.00066 -0.00096 -0.00055
Cl14 0.00003 0.00096 -0.00035
Cl15 0.00095 -0.00055 0.00094
Cl16 0.00486 -0.00390 0.00038
Cl17 0.00084 -0.00251 0.00107
Cl18 0.00151 0.00136 -0.00129
Cl19 0.00073 -0.00221 -0.00229
Cl20 0.00072 0.00202 -0.00120
Pt1 -0.00111 -0.00216 0.00087
Pt2 0.01171 0.01183 0.11783
Pb1 -0.00314 0.00166 0.00140
Pb2 0.00117 0.00238 0.00065
Pb3 0.00072 -0.00125 0.00170
Pb4 -0.00089 -0.00293 0.00009
Pb5 -0.00142 -0.00151 -0.00030
Pb6 0.00116 0.00334 -0.00022

Cl5 moved by -0.00191 -0.00816 -0.01244
Cl1 -0.00236 0.00646 -0.01702
Cl2 0.00026 0.00010 -0.00037
Cl3 -0.00099 -0.00087 0.00052
Cl4 -0.00091 0.00116 0.00171
Cl5 0.01670 0.00530 0.15571
Cl6 -0.00059 0.00020 -0.00262
Cl7 0.00362 -0.00025 -0.00723
Cl8 -0.00137 0.00035 -0.00059
Cl9 -0.00071 0.00218 -0.00076
Cl10 0.00066 -0.00019 0.00263
Cl11 -0.00234 -0.00344 -0.00672
Cl12 0.00005 -0.00050 -0.00023
Cl13 0.00056 0.00031 -0.00036
Cl14 -0.00013 -0.00033 -0.00052
Cl15 0.00086 -0.00073 0.00097
Cl16 -0.00209 -0.00071 0.00039
Cl17 -0.00067 0.00011 -0.00113
Cl18 -0.00140 0.00103 0.00124
Cl19 0.00073 -0.00171 -0.00183
Cl20 0.00073 0.00193 -0.00294
Pt1 -0.00155 -0.00124 -0.00045
Pt2 -0.01545 -0.00753 -0.12513
Pb1 0.00591 -0.00273 -0.00121
Pb2 0.00174 -0.00123 -0.00058
Pb3 0.00012 -0.00130 0.00178
Pb4 0.00175 0.00548 0.00335
Pb5 -0.00026 -0.00196 0.00077
Pb6 -0.00286 0.00012 0.00063

Cl6 moved by 0.01209 -0.00887 0.00000
Cl1 -0.00007 -0.00042 0.00043
Cl2 0.01346 0.00965 -0.00391
Cl3 0.00283 0.00009 0.00417
Cl4 -0.00046 0.00057 0.00162
Cl5 -0.00104 0.00038 -0.00061
Cl6 -0.10221 0.00465 0.01428
Cl7 -0.00010 0.00007 -0.00165
Cl8 0.00095 0.00195 0.00239
Cl9 0.01130 -0.00003 -0.00267
Cl10 -0.00056 -0.00247 -0.00072
Cl11 -0.00025 0.00003 -0.00091
Cl12 -0.00496 -0.00086 0.00060
Cl13 -0.00012 -0.00244 -0.00091
Cl14 0.00176 0.00228 -0.00121
Cl15 0.00182 0.00057 -0.00213
Cl16 0.00117 -0.00237 0.00043
Cl17 0.00146 -0.00358 0.00117
Cl18 0.00048 0.00126 -0.00032
Cl19 0.00615 -0.00187 -0.00637
Cl20 0.00177 -0.00151 0.00012
Pt1 0.06841 -0.00590 -0.00946
Pt2 -0.00048 0.00266 0.00088
Pb1 0.00026 0.00206 0.00185
Pb2 0.00062 -0.00098 -0.00295
Pb3 0.00066 -0.00007 0.00292
Pb4 0.00244 -0.00605 0.00096
Pb5 -0.00215 0.00123 0.00220
Pb6 -0.00310 0.00110 -0.00021

Cl6 moved by -0.01209 0.00887 0.00000
Cl1 0.00190 0.00171 0.00149
Cl2 -0.01321 -0.00918 0.00129
Cl3 -0.00458 -0.00204 -0.00079
Cl4 -0.00123 0.00138 0.00179
Cl5 -0.00146 -0.00100 -0.00053
Cl6 0.10208 -0.00165 -0.01301
Cl7 0.00023 -0.00032 -0.00095
Cl8 -0.00348 -0.00130 -0.00354
Cl9 -0.01219 0.00428 0.00126
Cl10 -0.00089 -0.00188 -0.00061
Cl11 0.00026 0.00064 0.00063
Cl12 0.00490 0.00021 -0.00088
Cl13 0.00001 0.00179 0.00000
Cl14 -0.00196 -0.00171 0.00036
Cl15 -0.00006 -0.00183 0.00407
Cl16 0.00161 -0.00225 0.00028
Cl17 -0.00137 0.00121 -0.00125
Cl18 -0.00033 0.00113 0.00024
Cl19 -0.00482 -0.00205 0.00234
Cl20 -0.00034 0.00553 -0.00432
Pt1 -0.06795 0.00356 0.00921
Pt2 -0.00215 0.00074 -0.00048
Pb1 0.00267 -0.00326 -0.00177
Pb2 0.00229 0.00216 0.00310
Pb3 0.00019 -0.00247 0.00053
Pb4 -0.00208 0.00896 0.00267
Pb5 0.00050 -0.00472 -0.00176
Pb6 0.00148 0.00236 0.00066

Cl6 moved by 0.01209 0.00887 0.00000
Cl1 0.00003 -0.00081 0.00092
Cl2 0.02190 0.00226 -0.00604
Cl3 0.00065 -0.00038 0.00260
Cl4 -0.00014 0.00091 0.00020
Cl5 0.00012 0.00088 0.00189
Cl6 -0.14639 -0.05780 0.02205
Cl7 0.00008 -0.00011 -0.00140
Cl8 0.00368 0.00183 0.00423
Cl9 0.00108 -0.00138 -0.00098
Cl10 -0.00048 -0.00245 -0.00071
Cl11 -0.00024 0.00027 -0.00081
Cl12 0.00228 0.00483 -0.00119
Cl13 0.00060 -0.00048 -0.00062
Cl14 0.00267 0.00221 -0.00146
Cl15 0.00183 -0.00078 -0.00377
Cl16 0.00126 -0.00238 0.00039
Cl17 0.00239 0.00115 0.00046
Cl18 -0.00089 0.00095 0.00058
Cl19 0.00415 -0.00184 -0.00458
Cl20 0.00036 0.00130 -0.00149
Pt1 0.10956 0.04591 -0.01502
Pt2 -0.00025 0.00324 0.00003
Pb1 0.00169 -0.00186 -0.00051
Pb2 0.00019 -0.00124 -0.00427
Pb3 0.00068 -0.00063 0.00272
Pb4 -0.00284 0.00294 0.00366
Pb5 -0.00183 0.00194 0.00340
Pb6 -0.00215 0.00151 -0.00030

Cl6 moved by -0.01209 -0.00887 0.00000
Cl1 0.00178 0.00212 0.00096
Cl2 -0.02113 -0.00193 0.00331
Cl3 -0.00233 -0.00155 0.00082
Cl4 -0.00153 0.00102 0.00323
Cl5 -0.00265 -0.00152 -0.00315
Cl6 0.13940 0.05944 -0.01948
Cl7 0.00004 -0.00014 -0.00119
Cl8 -0.00611 -0.00120 -0.00529
Cl9 -0.00261 0.00567 -0.00033
Cl10 -0.00096 -0.00189 -0.00063
Cl11 0.00024 0.00040 0.00052
Cl12 -0.00220 -0.00539 0.00087
Cl13 -0.00069 -0.00016 -0.00029
Cl14 -0.00291 -0.00162 0.00062
Cl15 -0.00010 -0.00054 0.00565
Cl16 0.00151 -0.00224 0.00032
Cl17 -0.00222 -0.00361 -0.00051
Cl18 0.00102 0.00143 -0.00064
Cl19 -0.00271 -0.00209 0.00045
Cl20 0.00110 0.00262 -0.00264
Pt1 -0.10298 -0.04628 0.01370
Pt2 -0.00240 0.00013 0.00041
Pb1 0.00116 0.00070 0.00064
Pb2 0.00276 0.00240 0.00434
Pb3 0.00015 -0.00190 0.00071
Pb4 0.00375 -0.00050 -0.00023
Pb5 0.00018 -0.00536 -0.00295
Pb6 0.00046 0.00197 0.00075

Cl6 moved by 0.00191 0.00816 0.01244
Cl1 0.00099 0.00048 0.00141
Cl2 0.00363 -0.00358 -0.00860
Cl3 -0.00310 -0.00138 0.00026
Cl4 -0.00089 0.00036 0.00276
Cl5 0.00110 0.00143 0.00260
Cl6 -0.01900 -0.02536 -0.02152
Cl7 0.00022 -0.00037 -0.00110
Cl8 0.00773 0.00292 0.00139
Cl9 -0.00519 0.00142 -0.00066
Cl10 -0.00076 -0.00217 -0.00077
Cl11 -0.00009 0.00036 0.00005
Cl12 0.00302 0.00177 -0.00137
Cl13 0.00048 0.00145 -0.00017
Cl14 0.00056 0.00004 -0.00035
Cl15 -0.00672 -0.00347 0.00504
Cl16 0.00146 -0.00230 0.00035
Cl17 0.00023 0.00083 -0.00066
Cl18 -0.00099 0.00099 0.00071
Cl19 -0.00092 -0.00191 -0.00058
Cl20 0.00097 0.00182 -0.00214
Pt1 0.01606 0.02222 0.02079
Pt2 -0.00095 0.00225 -0.00040
Pb1 0.00262 -0.00375 -0.00142
Pb2 0.00082 0.00023 -0.00035
Pb3 0.00057 -0.00166 0.00123
Pb4 -0.00114 0.00649 0.00291
Pb5 -0.00054 -0.00119 0.00049
Pb6 -0.00017 0.00207 0.00011

Cl6 moved by -0.00191 -0.00816 -0.01244
Cl1 0.00081 0.00079 0.00050
Cl2 -0.00353 0.00382 0.00596
Cl3 0.00143 -0.00055 0.00317
Cl4 -0.00080 0.00156 0.00067
Cl5 -0.00372 -0.00213 -0.00384
Cl6 0.02182 0.03026 0.02252
Cl7 -0.00010 0.00012 -0.00151
Cl8 -0.00995 -0.00225 -0.00244
Cl9 0.00376 0.00293 -0.00065
Cl10 -0.00069 -0.00217 -0.00056
Cl11 0.00008 0.00031 -0.00033
Cl12 -0.00298 -0.00241 0.00103
Cl13 -0.00060 -0.00214 -0.00074
Cl14 -0.00070 0.00058 -0.00053
Cl15 0.00866 0.00228 -0.00324
Cl16 0.00131 -0.00232 0.00036
Cl17 -0.00010 -0.00323 0.00059
Cl18 0.00116 0.00140 -0.00080
Cl19 0.00240 -0.00201 -0.00357
Cl20 0.00050 0.00209 -0.00198
Pt1 -0.01896 -0.02584 -0.02047
Pt2 -0.00169 0.00114 0.00081
Pb1 0.00030 0.00260 0.00152
Pb2 0.00207 0.00093 0.00050
Pb3 0.00029 -0.00086 0.00226
Pb4 0.00188 -0.00398 0.00051
Pb5 -0.00115 -0.00227 -0.00006
Pb6 -0.00150 0.00137 0.00033

Cl9 moved by 0.01209 -0.00887 0.00000
Cl1 0.00178 0.00068 0.00180
Cl2 -0.00267 0.00317 -0.00104
Cl3 -0.00094 -0.01034 0.00065
Cl4 0.00074 0.00010 0.00124
Cl5 -0.00069 -0.00074 -0.00039
Cl6 0.01011 -0.00363 -0.00083
Cl7 0.00024 -0.00032 -0.00079
Cl8 -0.00163 -0.00097 -0.00408
Cl9 -0.07094 0.13365 -0.01262
Cl10 -0.00052 -0.00216 -0.00081
Cl11 0.00007 0.00086 -0.00018
Cl12 0.00186 -0.02008 0.00136
Cl13 0.00150 0.00251 0.00043
Cl14 -0.00074 -0.00025 -0.00035
Cl15 0.00289 -0.00494 0.00603
Cl16 0.00138 -0.00237 0.00028
Cl17 0.00104 -0.00130 -0.00039
Cl18 -0.00049 0.00058 -0.00103
Cl19 -0.00091 -0.00471 -0.00033
Cl20 0.00534 0.00062 -0.00427
Pt1 0.05066 -0.09826 0.00575
Pt2 -0.00119 0.00170 -0.00045
Pb1 0.00751 0.00148 0.00436
Pb2 0.00073 0.00041 0.00026
Pb3 -0.00151 -0.00217 -0.00165
Pb4 -0.00012 0.00329 0.00158
Pb5 -0.00381 -0.00248 0.00366
Pb6 0.00030 0.00569 0.00181

Cl9 moved by -0.01209 0.00887 0.00000
Cl1 0.00006 0.00061 0.00016
Cl2 0.00282 -0.00307 -0.00156
Cl3 -0.00079 0.00816 0.00273
Cl4 -0.00243 0.00183 0.00218
Cl5 -0.00179 0.00010 -0.00074
Cl6 -0.00765 0.00850 0.00158
Cl7 -0.00010 0.00006 -0.00179
Cl8 -0.00086 0.00155 0.00293
Cl9 0.07190 -0.13699 0.01147
Cl10 -0.00093 -0.00218 -0.00053
Cl11 -0.00007 -0.00019 -0.00010
Cl12 -0.00184 0.01993 -0.00169
Cl13 -0.00161 -0.00314 -0.00134
Cl14 0.00064 0.00084 -0.00054
Cl15 -0.00108 0.00370 -0.00421
Cl16 0.00140 -0.00225 0.00042
Cl17 -0.00090 -0.00106 0.00031
Cl18 0.00062 0.00180 0.00095
Cl19 0.00235 0.00077 -0.00377
Cl20 -0.00373 0.00326 0.00004
Pt1 -0.05554 0.10232 -0.00536
Pt2 -0.00144 0.00172 0.00083
Pb1 -0.00463 -0.00272 -0.00431
Pb2 0.00219 0.00075 -0.00012
Pb3 0.00234 -0.00036 0.00515
Pb4 0.00091 -0.00065 0.00187
Pb5 0.00214 -0.00103 -0.00316
Pb6 -0.00197 -0.00227 -0.00141

Cl9 moved by 0.01209 0.00887 0.00000
Cl1 0.00161 0.00082 0.00231
Cl2 0.00188 0.01509 -0.00217
Cl3 -0.00119 0.00183 0.00256
Cl4 0.00030 -0.00018 0.00051
Cl5 0.00121 -0.00183 0.00001
Cl6 0.00603 -0.00509 -0.00036
Cl7 0.00065 -0.00114 0.00114
Cl8 -0.00250 0.00263 0.00122
Cl9 -0.02553 -0.07058 -0.00926
Cl10 -0.00071 -0.00193 -0.00062
Cl11 0.00013 0.00089 -0.00023
Cl12 -0.00888 0.00521 -0.00127
Cl13 0.00197 0.00698 0.00090
Cl14 0.00008 0.00033 -0.00030
Cl15 -0.00003 -0.00164 0.00037
Cl16 0.00179 -0.00235 0.00023
Cl17 0.00114 0.00026 -0.00142
Cl18 -0.00098 0.00088 0.00071
Cl19 0.00093 -0.00049 -0.00321
Cl20 0.00152 0.00145 -0.00297
Pt1 0.01449 0.04773 0.00119
Pt2 -0.00156 0.00172 -0.00101
Pb1 0.00861 0.00072 0.00605
Pb2 0.00126 0.00073 -0.00013
Pb3 0.00082 -0.00269 0.00254
Pb4 0.00006 0.00055 0.00214
Pb5 -0.00287 -0.00068 0.00211
Pb6 -0.00022 0.00079 -0.00103

Cl9 moved by -0.01209 -0.00887 0.00000
Cl1 0.00022 0.00046 -0.00040
Cl2 -0.00163 -0.01423 -0.00048
Cl3 -0.00053 -0.00389 0.00084
Cl4 -0.00197 0.00210 0.00289
Cl5 -0.00376 0.00123 -0.00117
Cl6 -0.00338 0.00978 0.00111
Cl7 -0.00055 0.00091 -0.00379
Cl8 -0.00004 -0.00202 -0.00239
Cl9 0.02518 0.07434 0.00851
Cl10 -0.00074 -0.00242 -0.00072
Cl11 -0.00012 -0.00023 -0.00007
Cl12 0.00881 -0.00585 0.00097
Cl13 -0.00208 -0.00774 -0.00182
Cl14 -0.00018 0.00032 -0.00061
Cl15 0.00186 0.00029 0.00158
Cl16 0.00097 -0.00227 0.00048
Cl17 -0.00107 -0.00270 0.00137
Cl18 0.00113 0.00152 -0.00077
Cl19 0.00054 -0.00344 -0.00091
Cl20 -0.00010 0.00246 -0.00112
Pt1 -0.01755 -0.05072 -0.00078
Pt2 -0.00105 0.00168 0.00144
Pb1 -0.00619 -0.00210 -0.00641
Pb2 0.00166 0.00042 0.00025
Pb3 0.00002 0.00019 0.00091
Pb4 0.00079 0.00196 0.00134
Pb5 0.00124 -0.00271 -0.00175
Pb6 -0.00148 0.00266 0.00149

Cl9 moved by 0.00191 0.00816 0.01244
Cl1 0.00152 0.00082 0.00227
Cl2 0.00177 0.00550 -0.00269
Cl3 -0.00138 0.00387 0.00328
Cl4 -0.00170 0.00194 0.00243
Cl5 0.00119 -0.00171 0.00004
Cl6 -0.00061 0.00173 -0.00017
Cl7 0.00042 -0.00107 0.00089
Cl8 -0.00357 0.00980 0.00384
Cl9 0.00275 -0.08721 -0.03781
Cl10 -0.00084 -0.00218 -0.00054
Cl11 0.00001 -0.00004 0.00007
Cl12 -0.00620 0.01132 -0.00833
Cl13 0.00032 0.00577 0.00039
Cl14 0.00035 0.00028 -0.00021
Cl15 0.00351 -0.00812 0.00235
Cl16 0.00156 -0.00232 0.00021
Cl17 -0.00028 -0.00058 -0.00095
Cl18 -0.00052 0.00219 0.00304
Cl19 0.00115 -0.00230 -0.00110
Cl20 -0.00095 0.00280 -0.00213
Pt1 -0.00974 0.05996 0.02457
Pt2 -0.00120 0.00194 -0.00070
Pb1 0.00892 0.00188 0.00793
Pb2 0.00130 0.00019 -0.00143
Pb3 0.00224 -0.00253 0.00408
Pb4 0.00078 0.00029 0.00132
Pb5 -0.00037 -0.00211 0.00108
Pb6 -0.00042 -0.00013 -0.00170

Cl9 moved by -0.00191 -0.00816 -0.01244
Cl1 0.00031 0.00045 -0.00037
Cl2 -0.00166 -0.00522 0.00003
Cl3 -0.00030 -0.00601 0.00009
Cl4 0.00000 0.00000 0.00099
Cl5 -0.00375 0.00112 -0.00120
Cl6 0.00342 0.00284 0.00086
Cl7 -0.00030 0.00083 -0.00352
Cl8 0.00095 -0.00878 -0.00480
Cl9 -0.00276 0.08946 0.03746
Cl10 -0.00061 -0.00217 -0.00080
Cl11 -0.00001 0.00070 -0.00037
Cl12 0.00613 -0.01184 0.00791
Cl13 -0.00044 -0.00651 -0.00131
Cl14 -0.00045 0.00037 -0.00070
Cl15 -0.00169 0.00682 -0.00048
Cl16 0.00121 -0.00230 0.00050
Cl17 0.00044 -0.00180 0.00089
Cl18 0.00067 0.00015 -0.00324
Cl19 0.00033 -0.00161 -0.00309
Cl20 0.00242 0.00112 -0.00200
Pt1 0.00634 -0.06126 -0.02439
Pt2 -0.00142 0.00147 0.00113
Pb1 -0.00657 -0.00327 -0.00818
Pb2 0.00161 0.00096 0.00158
Pb3 -0.00139 0.00002 -0.00057
Pb4 0.00008 0.00223 0.00214
Pb5 -0.00125 -0.00133 -0.00071
Pb6 -0.00128 0.00357 0.00214

Cl11 moved by 0.01209 -0.00887 0.00000
Cl1 -0.00035 -0.00248 0.00338
Cl2 0.00011 0.00024 -0.00132
Cl3 -0.00071 -0.00112 0.00203
Cl4 -0.00032 -0.00125 0.00125
Cl5 -0.00193 0.00077 -0.00162
Cl6 0.00128 0.00220 0.00034
Cl7 0.00361 0.00726 -0.00148
Cl8 -0.00117 0.00050 -0.00040
Cl9 -0.00103 0.00219 -0.00035
Cl10 -0.00947 -0.00763 -0.00064
Cl11 -0.01304 0.05918 -0.01023
Cl12 -0.00003 -0.00010 -0.00016
Cl13 0.00163 -0.00154 0.00059
Cl14 -0.00024 -0.00027 -0.00096
Cl15 0.00156 -0.00018 0.00075
Cl16 0.00170 -0.00986 -0.00032
Cl17 0.00015 -0.00131 0.00035
Cl18 -0.00074 0.00019 -0.00080
Cl19 0.00754 -0.00037 0.00182
Cl20 0.00239 -0.00071 -0.00090
Pt1 -0.00152 -0.00175 0.00029
Pt2 0.00966 -0.04446 0.00083
Pb1 0.00155 -0.00094 -0.00034
Pb2 -0.00022 0.00168 -0.00077
Pb3 0.00031 0.00039 0.00302
Pb4 0.00179 0.00045 0.00371
Pb5 -0.00251 -0.00150 0.00287
Pb6 0.00001 0.00040 -0.00093

Cl11 moved by -0.01209 0.00887 0.00000
Cl1 0.00220 0.00377 -0.00148
Cl2 0.00000 0.00001 -0.00127
Cl3 -0.00095 -0.00081 0.00141
Cl4 -0.00134 0.00313 0.00216
Cl5 -0.00060 -0.00143 0.00043
Cl6 0.00150 0.00242 0.00037
Cl7 -0.00342 -0.00747 -0.00114
Cl8 -0.00134 0.00012 -0.00076
Cl9 -0.00043 0.00215 -0.00097
Cl10 0.00815 0.00332 -0.00070
Cl11 0.01266 -0.05931 0.00987
Cl12 0.00003 -0.00057 -0.00013
Cl13 -0.00166 0.00086 -0.00145
Cl14 0.00013 0.00090 0.00003
Cl15 0.00026 -0.00111 0.00115
Cl16 0.00104 0.00556 0.00108
Cl17 -0.00001 -0.00108 -0.00042
Cl18 0.00087 0.00219 0.00072
Cl19 -0.00625 -0.00363 -0.00604
Cl20 -0.00089 0.00456 -0.00319
Pt1 -0.00110 -0.00165 0.00013
Pt2 -0.01194 0.04852 -0.00033
Pb1 0.00136 -0.00020 0.00045
Pb2 0.00310 -0.00053 0.00089
Pb3 0.00052 -0.00291 0.00048
Pb4 -0.00091 0.00206 -0.00024
Pb5 0.00072 -0.00192 -0.00240
Pb6 -0.00169 0.00304 0.00137

Cl11 moved by 0.01209 0.00887 0.00000
Cl1 0.00053 0.00354 -0.00252
Cl2 -0.00020 -0.00020 -0.00182
Cl3 0.00069 -0.00030 0.00185
Cl4 -0.00194 0.00600 0.00217
Cl5 -0.00026 0.00143 0.00300
Cl6 0.00100 0.00244 0.00026
Cl7 0.00862 0.00678 -0.00162
Cl8 -0.00176 0.00005 -0.00082
Cl9 -0.00023 0.00223 -0.00103
Cl10 0.00109 0.01814 -0.00206
Cl11 -0.06085 -0.12689 -0.00711
Cl12 -0.00001 -0.00059 -0.00009
Cl13 0.00035 -0.00090 0.00015
Cl14 0.00033 0.00186 -0.00024
Cl15 0.00197 0.00001 -0.00008
Cl16 -0.00165 -0.00444 0.00089
Cl17 0.00046 -0.00109 -0.00042
Cl18 0.00068 0.00223 0.00103
Cl19 0.00940 -0.00153 0.00122
Cl20 -0.00259 0.00530 -0.00202
Pt1 -0.00083 -0.00129 0.00068
Pt2 0.04225 0.09259 0.00338
Pb1 0.00065 -0.00060 -0.00011
Pb2 0.00537 -0.00157 0.00270
Pb3 -0.00073 -0.00168 0.00050
Pb4 0.00001 0.00179 0.00049
Pb5 0.00079 -0.00436 -0.00072
Pb6 -0.00315 0.00105 0.00234

Cl11 moved by -0.01209 -0.00887 0.00000
Cl1 0.00124 -0.00226 0.00441
Cl2 0.00032 0.00046 -0.00077
Cl3 -0.00237 -0.00163 0.00157
Cl4 0.00027 -0.00407 0.00126
Cl5 -0.00228 -0.00204 -0.00414
Cl6 0.00177 0.00217 0.00045
Cl7 -0.00815 -0.00673 -0.00099
Cl8 -0.00075 0.00057 -0.00032
Cl9 -0.00122 0.00211 -0.00030
Cl10 -0.00253 -0.02198 0.00069
Cl11 0.05915 0.12025 0.00636
Cl12 0.00002 -0.00008 -0.00020
Cl13 -0.00043 0.00028 -0.00106
Cl14 -0.00046 -0.00126 -0.00070
Cl15 -0.00021 -0.00132 0.00205
Cl16 0.00439 -0.00031 -0.00018
Cl17 -0.00032 -0.00129 0.00033
Cl18 -0.00057 0.00015 -0.00111
Cl19 -0.00817 -0.00237 -0.00547
Cl20 0.00410 -0.00146 -0.00207
Pt1 -0.00182 -0.00212 -0.00029
Pt2 -0.04318 -0.08250 -0.00246
Pb1 0.00230 -0.00055 0.00027
Pb2 -0.00245 0.00274 -0.00255
Pb3 0.00155 -0.00089 0.00297
Pb4 0.00086 0.00072 0.00303
Pb5 -0.00253 0.00096 0.00113
Pb6 0.00148 0.00244 -0.00189

Cl11 moved by 0.00191 0.00816 0.01244
Cl1 -0.00045 -0.00467 0.00003
Cl2 -0.00029 -0.00042 -0.00128
Cl3 0.00471 0.00045 0.00343
Cl4 -0.00150 0.00495 0.00218
Cl5 0.00196 0.00678 0.00369
Cl6 0.00049 0.00250 0.00055
Cl7 0.00277 -0.00017 -0.00236
Cl8 -0.00158 0.00007 -0.00072
Cl9 -0.00040 0.00217 -0.00074
Cl10 0.00384 0.01266 -0.00844
Cl11 -0.03662 -0.08859 -0.03448
Cl12 0.00003 -0.00061 -0.00008
Cl13 0.00055 -0.00107 0.00021
Cl14 0.00004 0.00213 -0.00084
Cl15 0.00053 -0.00117 0.00102
Cl16 -0.00051 0.00077 0.00054
Cl17 0.00050 -0.00123 -0.00046
Cl18 0.00009 0.00154 0.00051
Cl19 0.00685 -0.00201 -0.00130
Cl20 -0.00193 0.00195 0.00066
Pt1 -0.00049 -0.00104 0.00014
Pt2 0.02006 0.07109 0.02844
Pb1 0.00006 0.00000 -0.00088
Pb2 0.00465 -0.00134 0.00249
Pb3 0.00069 -0.00194 0.00042
Pb4 -0.00139 0.00067 0.00332
Pb5 0.00065 -0.00447 0.00094
Pb6 -0.00329 0.00099 0.00300

Cl11 moved by -0.00191 -0.00816 -0.01244
Cl1 0.00222 0.00585 0.00186
Cl2 0.00042 0.00067 -0.00128
Cl3 -0.00654 -0.00241 -0.00006
Cl4 -0.00017 -0.00307 0.00125
Cl5 -0.00436 -0.00708 -0.00467
Cl6 0.00230 0.00212 0.00014
Cl7 -0.00267 -0.00015 -0.00025
Cl8 -0.00092 0.00055 -0.00044
Cl9 -0.00104 0.00218 -0.00060
Cl10 -0.00523 -0.01684 0.00694
Cl11 0.03556 0.08505 0.03472
Cl12 -0.00002 -0.00005 -0.00021
Cl13 -0.00065 0.00043 -0.00113
Cl14 -0.00015 -0.00153 -0.00008
Cl15 0.00129 -0.00010 0.00087
Cl16 0.00329 -0.00535 0.00015
Cl17 -0.00037 -0.00115 0.00038
Cl18 0.00007 0.00086 -0.00057
Cl19 -0.00547 -0.00189 -0.00281
Cl20 0.00340 0.00208 -0.00491
Pt1 -0.00215 -0.00238 0.00028
Pt2 -0.02156 -0.06384 -0.02794
Pb1 0.00288 -0.00117 0.00105
Pb2 -0.00175 0.00251 -0.00238
Pb3 0.00015 -0.00062 0.00305
Pb4 0.00218 0.00186 -0.00017
Pb5 -0.00231 0.00097 -0.00058
Pb6 0.00164 0.00250 -0.00259

Cl13 moved by 0.01209 -0.00887 0.00000
Cl1 0.00087 0.00074 0.00145
Cl2 0.00077 0.00062 -0.00103
Cl3 0.00181 0.00031 0.00353
Cl4 -0.00448 0.00213 0.00092
Cl5 -0.00084 -0.00111 -0.00024
Cl6 0.00252 0.00181 -0.00026
Cl7 0.00158 -0.00199 -0.00015
Cl8 -0.00104 0.00029 -0.00008
Cl9 -0.00268 0.00022 -0.00311
Cl10 -0.00120 -0.00301 -0.00078
Cl11 0.00165 -0.00082 0.00146
Cl12 0.00047 -0.00182 0.00022
Cl13 -0.01903 0.02987 0.00611
Cl14 -0.00007 -0.00041 -0.00032
Cl15 0.00410 -0.00720 0.00341
Cl16 0.00519 -0.00292 -0.00020
Cl17 -0.00043 -0.00133 -0.00349
Cl18 0.00265 0.00616 0.00334
Cl19 0.00294 -0.00490 -0.00830
Cl20 -0.00274 0.00222 -0.00083
Pt1 -0.00245 -0.00048 -0.00056
Pt2 -0.00432 0.00444 -0.00091
Pb1 0.00497 -0.00510 0.00005
Pb2 0.00169 0.00042 -0.00014
Pb3 0.00490 -0.01453 -0.00007
Pb4 -0.00187 0.00159 0.00124
Pb5 0.00400 -0.00762 -0.00114
Pb6 0.00106 0.00243 -0.00010

Cl13 moved by -0.01209 0.00887 0.00000
Cl1 0.00094 0.00054 0.00046
Cl2 -0.00067 -0.00037 -0.00156
Cl3 -0.00347 -0.00222 -0.00010
Cl4 0.00279 -0.00014 0.00252
Cl5 -0.00165 0.00052 -0.00090
Cl6 0.00026 0.00280 0.00095
Cl7 -0.00141 0.00174 -0.00245
Cl8 -0.00145 0.00034 -0.00107
Cl9 0.00121 0.00411 0.00176
Cl10 -0.00024 -0.00134 -0.00055
Cl11 -0.00170 0.00150 -0.00180
Cl12 -0.00045 0.00112 -0.00050
Cl13 0.01896 -0.02946 -0.00672
Cl14 -0.00004 0.00104 -0.00059
Cl15 -0.00227 0.00586 -0.00147
Cl16 -0.00232 -0.00174 0.00089
Cl17 0.00060 -0.00106 0.00340
Cl18 -0.00254 -0.00381 -0.00343
Cl19 -0.00145 0.00095 0.00410
Cl20 0.00419 0.00175 -0.00329
Pt1 -0.00018 -0.00291 0.00098
Pt2 0.00166 -0.00102 0.00132
Pb1 -0.00200 0.00416 0.00014
Pb2 0.00119 0.00071 0.00027
Pb3 -0.00388 0.01092 0.00324
Pb4 0.00271 0.00096 0.00225
Pb5 -0.00605 0.00403 0.00157
Pb6 -0.00272 0.00102 0.00059

Cl13 moved by 0.01209 0.00887 0.00000
Cl1 0.00082 0.00088 0.00048
Cl2 0.00050 0.00025 -0.00155
Cl3 0.00502 0.00018 0.00623
Cl4 0.00304 0.00679 0.00754
Cl5 -0.00339 0.00004 -0.00153
Cl6 0.00084 0.00378 0.00129
Cl7 0.00022 0.00083 -0.00273
Cl8 -0.00136 0.00021 -0.00100
Cl9 0.00482 0.00477 0.00156
Cl10 -0.00080 -0.00245 -0.00042
Cl11 0.00037 -0.00022 0.00022
Cl12 -0.00026 0.00036 -0.00088
Cl13 -0.02852 -0.04346 -0.01508
Cl14 0.00050 0.00027 -0.00005
Cl15 0.00291 0.00287 -0.00155
Cl16 0.00228 -0.00298 0.00058
Cl17 -0.00146 -0.00161 0.00373
Cl18 0.00761 0.00864 0.00175
Cl19 -0.00007 0.00003 0.00165
Cl20 0.00372 0.00894 -0.00540
Pt1 -0.00146 -0.00317 0.00160
Pt2 -0.00157 0.00185 0.00127
Pb1 0.00244 0.01181 0.00207
Pb2 0.00104 -0.00109 -0.00217
Pb3 0.00429 0.00464 0.00223
Pb4 -0.00079 0.00006 0.00150
Pb5 0.00104 -0.00376 0.00013
Pb6 -0.00179 0.00154 -0.00146

Cl13 moved by -0.01209 -0.00887 0.00000
Cl1 0.00099 0.00040 0.00142
Cl2 -0.00037 0.00001 -0.00104
Cl3 -0.00659 -0.00211 -0.00270
Cl4 -0.00475 -0.00497 -0.00427
Cl5 0.00085 -0.00066 0.00036
Cl6 0.00193 0.00086 -0.00057
Cl7 -0.00010 -0.00107 0.00012
Cl8 -0.00114 0.00041 -0.00015
Cl9 -0.00624 -0.00040 -0.00285
Cl10 -0.00064 -0.00189 -0.00092
Cl11 -0.00035 0.00088 -0.00049
Cl12 0.00025 -0.00099 0.00059
Cl13 0.02910 0.04261 0.01404
Cl14 -0.00060 0.00037 -0.00085
Cl15 -0.00117 -0.00404 0.00345
Cl16 0.00050 -0.00163 0.00013
Cl17 0.00159 -0.00081 -0.00381
Cl18 -0.00753 -0.00635 -0.00188
Cl19 0.00149 -0.00393 -0.00572
Cl20 -0.00231 -0.00522 0.00134
Pt1 -0.00119 -0.00030 -0.00122
Pt2 -0.00105 0.00154 -0.00086
Pb1 0.00074 -0.01181 -0.00167
Pb2 0.00184 0.00225 0.00233
Pb3 -0.00331 -0.00757 0.00112
Pb4 0.00165 0.00246 0.00193
Pb5 -0.00371 0.00004 0.00023
Pb6 0.00013 0.00191 0.00192

Cl13 moved by 0.00191 0.00816 0.01244
Cl1 0.00096 0.00088 0.00039
Cl2 -0.00024 -0.00030 -0.00158
Cl3 0.00391 -0.00020 0.00529
Cl4 0.00660 0.00799 0.00857
Cl5 -0.00304 0.00031 -0.00131
Cl6 0.00035 0.00350 0.00129
Cl7 -0.00095 0.00017 -0.00201
Cl8 -0.00112 0.00035 -0.00091
Cl9 0.00418 0.00466 0.00192
Cl10 -0.00046 -0.00205 -0.00029
Cl11 0.00040 0.00018 0.00016
Cl12 -0.00045 0.00009 -0.00136
Cl13 -0.01270 -0.04948 -0.02526
Cl14 0.00053 0.00038 -0.00009
Cl15 0.00046 0.00618 -0.00189
Cl16 -0.00051 -0.00227 0.00103
Cl17 -0.00109 0.00129 0.00836
Cl18 0.00380 0.00323 -0.00085
Cl19 -0.00078 0.00102 0.00382
Cl20 0.00338 0.00421 -0.00521
Pt1 -0.00119 -0.00269 0.00141
Pt2 0.00026 0.00061 0.00117
Pb1 0.00049 0.01157 0.00365
Pb2 0.00132 -0.00072 -0.00259
Pb3 0.00055 0.00908 0.00534
Pb4 0.00035 0.00030 0.00065
Pb5 -0.00169 -0.00015 0.00318
Pb6 -0.00332 0.00186 -0.00287

Cl13 moved by -0.00191 -0.00816 -0.01244
Cl1 0.00085 0.00040 0.00152
Cl2 0.00037 0.00056 -0.00102
Cl3 -0.00550 -0.00173 -0.00183
Cl4 -0.00851 -0.00630 -0.00538
Cl5 0.00051 -0.00093 0.00015
Cl6 0.00242 0.00114 -0.00057
Cl7 0.00107 -0.00045 -0.00059
Cl8 -0.00140 0.00027 -0.00025
Cl9 -0.00557 -0.00029 -0.00322
Cl10 -0.00099 -0.00231 -0.00104
Cl11 -0.00039 0.00047 -0.00044
Cl12 0.00045 -0.00073 0.00109
Cl13 0.01228 0.04892 0.02426
Cl14 -0.00063 0.00026 -0.00081
Cl15 0.00139 -0.00748 0.00382
Cl16 0.00328 -0.00235 -0.00033
Cl17 0.00120 -0.00356 -0.00819
Cl18 -0.00360 -0.00081 0.00079
Cl19 0.00225 -0.00494 -0.00797
Cl20 -0.00192 -0.00025 0.00110
Pt1 -0.00146 -0.00076 -0.00103
Pt2 -0.00289 0.00282 -0.00073
Pb1 0.00268 -0.01167 -0.00333
Pb2 0.00164 0.00189 0.00269
Pb3 0.00059 -0.01258 -0.00205
Pb4 0.00049 0.00223 0.00282
Pb5 -0.00025 -0.00345 -0.00276
Pb6 0.00165 0.00162 0.00331

Cl17 moved by 0.01209 -0.00887 0.00000
Cl1 0.00043 0.00039 0.00221
Cl2 0.00471 0.00161 -0.00209
Cl3 0.00724 -0.00149 -0.00089
Cl4 -0.00171 -0.00020 -0.00112
Cl5 -0.00185 -0.00009 0.00102
Cl6 0.00325 0.00054 -0.00005
Cl7 -0.00146 -0.00241 0.00196
Cl8 0.00193 0.00156 0.00128
Cl9 -0.00019 0.00145 -0.00107
Cl10 -0.00186 -0.00198 -0.00021
Cl11 0.00025 0.00044 0.00020
Cl12 -0.00007 -0.00233 -0.00120
Cl13 -0.00088 -0.00085 -0.00279
Cl14 0.00965 -0.00434 0.00006
Cl15 0.00116 -0.00063 0.00164
Cl16 0.00105 -0.00123 -0.00008
Cl17 -0.04568 0.02434 0.00683
Cl18 0.00174 -0.00258 -0.00656
Cl19 0.00437 0.00048 0.00079
Cl20 0.00060 0.00250 -0.00263
Pt1 -0.00261 -0.00211 -0.00027
Pt2 -0.00009 0.00024 -0.00091
Pb1 0.00441 -0.00123 -0.00298
Pb2 0.00753 0.00438 -0.00254
Pb3 0.00159 -0.00183 0.00144
Pb4 -0.00338 0.00046 0.00187
Pb5 0.00048 -0.00095 0.00062
Pb6 0.00941 -0.01412 0.00546

Cl17 moved by -0.01209 0.00887 0.00000
Cl1 0.00138 0.00090 -0.00032
Cl2 -0.00470 -0.00139 -0.00052
Cl3 -0.00871 -0.00049 0.00422
Cl4 0.00005 0.00213 0.00455
Cl5 -0.00065 -0.00053 -0.00221
Cl6 -0.00048 0.00410 0.00076
Cl7 0.00158 0.00210 -0.00444
Cl8 -0.00444 -0.00094 -0.00245
Cl9 -0.00127 0.00288 -0.00027
Cl10 0.00043 -0.00236 -0.00112
Cl11 -0.00024 0.00023 -0.00049
Cl12 0.00008 0.00165 0.00089
Cl13 0.00077 0.00027 0.00191
Cl14 -0.00967 0.00495 -0.00095
Cl15 0.00065 -0.00067 0.00026
Cl16 0.00172 -0.00339 0.00079
Cl17 0.04496 -0.02522 -0.00790
Cl18 -0.00172 0.00500 0.00663
Cl19 -0.00285 -0.00435 -0.00485
Cl20 0.00086 0.00143 -0.00151
Pt1 -0.00004 -0.00128 0.00064
Pt2 -0.00255 0.00317 0.00134
Pb1 -0.00144 0.00011 0.00297
Pb2 -0.00506 -0.00330 0.00303
Pb3 -0.00071 -0.00074 0.00202
Pb4 0.00421 0.00204 0.00160
Pb5 -0.00217 -0.00250 -0.00018
Pb6 -0.00997 0.01621 -0.00440

Cl17 moved by 0.01209 0.00887 0.00000
Cl1 0.00152 0.00390 -0.00098
Cl2 0.00659 0.00222 -0.00163
Cl3 0.00500 -0.00285 0.00099
Cl4 -0.00148 0.00162 0.00293
Cl5 -0.00225 -0.00022 -0.00068
Cl6 0.00321 0.00533 -0.00029
Cl7 -0.00133 0.00038 -0.00375
Cl8 0.00150 0.00151 0.00108
Cl9 0.00086 0.00310 -0.00142
Cl10 -0.00118 -0.00168 -0.00158
Cl11 0.00024 0.00065 0.00001
Cl12 -0.00010 -0.00027 -0.00033
Cl13 -0.00127 -0.00114 0.00091
Cl14 0.00042 -0.00180 0.00022
Cl15 0.00127 0.00014 0.00155
Cl16 0.00118 -0.00154 -0.00001
Cl17 -0.03557 -0.01323 0.02386
Cl18 0.00717 -0.00235 -0.01128
Cl19 0.00354 -0.00273 -0.00009
Cl20 0.00072 0.00197 -0.00206
Pt1 -0.00268 -0.00340 0.00065
Pt2 0.00013 0.00145 0.00084
Pb1 0.00288 0.00311 -0.00594
Pb2 0.00973 0.00437 -0.00403
Pb3 0.00053 -0.00140 0.00165
Pb4 -0.00120 0.00118 0.00067
Pb5 -0.00028 -0.00198 -0.00007
Pb6 0.00086 0.00366 -0.00123

Cl17 moved by -0.01209 -0.00887 0.00000
Cl1 0.00026 -0.00273 0.00295
Cl2 -0.00672 -0.00201 -0.00101
Cl3 -0.00662 0.00085 0.00240
Cl4 -0.00020 0.00030 0.00047
Cl5 -0.00026 -0.00039 -0.00047
Cl6 -0.00050 -0.00067 0.00101
Cl7 0.00145 -0.00061 0.00110
Cl8 -0.00401 -0.00090 -0.00224
Cl9 -0.00222 0.00131 0.00005
Cl10 -0.00025 -0.00266 0.00025
Cl11 -0.00023 0.00002 -0.00030
Cl12 0.00010 -0.00037 0.00004
Cl13 0.00117 0.00051 -0.00178
Cl14 -0.00060 0.00248 -0.00113
Cl15 0.00054 -0.00142 0.00036
Cl16 0.00160 -0.00308 0.00072
Cl17 0.03626 0.01070 -0.02397
Cl18 -0.00707 0.00477 0.01130
Cl19 -0.00204 -0.00122 -0.00399
Cl20 0.00074 0.00195 -0.00208
Pt1 0.00007 0.00001 -0.00029
Pt2 -0.00278 0.00194 -0.00044
Pb1 0.00011 -0.00418 0.00570
Pb2 -0.00723 -0.00316 0.00457
Pb3 0.00033 -0.00115 0.00183
Pb4 0.00208 0.00136 0.00279
Pb5 -0.00144 -0.00149 0.00052
Pb6 -0.00253 -0.00018 0.00165

Cl17 moved by 0.00191 0.00816 0.01244
Cl1 0.00098 0.00072 0.00052
Cl2 0.00348 0.00124 -0.00135
Cl3 -0.00473 -0.00008 0.00127
Cl4 -0.00119 0.00477 0.00904
Cl5 -0.00065 -0.00038 -0.00028
Cl6 0.00254 0.00410 -0.00026
Cl7 0.00120 -0.00045 0.00054
Cl8 -0.00445 -0.00099 -0.00209
Cl9 -0.00099 0.00219 -0.00121
Cl10 -0.00067 -0.00322 0.00105
Cl11 0.00004 -0.00007 -0.00027
Cl12 0.00013 -0.00082 -0.00017
Cl13 -0.00021 0.00445 0.00598
Cl14 -0.00081 0.00205 -0.00079
Cl15 0.00034 -0.00149 0.00035
Cl16 0.00158 -0.00293 0.00064
Cl17 0.01404 -0.00567 -0.03629
Cl18 -0.00594 0.00400 0.00874
Cl19 0.00317 -0.00312 -0.00091
Cl20 0.00084 0.00200 -0.00196
Pt1 -0.00259 -0.00224 0.00227
Pt2 -0.00195 0.00274 0.00043
Pb1 0.00015 -0.00537 0.00963
Pb2 -0.00110 -0.00215 0.00130
Pb3 0.00007 -0.00288 0.00032
Pb4 0.00065 0.00118 0.00304
Pb5 -0.00115 -0.00280 -0.00137
Pb6 -0.00279 0.00523 0.00181

Cl17 moved by -0.00191 -0.00816 -0.01244
Cl1 0.00084 0.00058 0.00138
Cl2 -0.00339 -0.00099 -0.00124
Cl3 0.00307 -0.00186 0.00217
Cl4 -0.00053 -0.00269 -0.00537
Cl5 -0.00186 -0.00024 -0.00089
Cl6 0.00022 0.00053 0.00097
Cl7 -0.00107 0.00021 -0.00317
Cl8 0.00192 0.00160 0.00093
Cl9 -0.00045 0.00216 -0.00011
Cl10 -0.00078 -0.00116 -0.00234
Cl11 -0.00004 0.00073 -0.00003
Cl12 -0.00013 0.00018 -0.00011
Cl13 0.00014 -0.00520 -0.00712
Cl14 0.00065 -0.00139 -0.00012
Cl15 0.00147 0.00022 0.00156
Cl16 0.00120 -0.00169 0.00007
Cl17 -0.01390 0.00290 0.03642
Cl18 0.00609 -0.00163 -0.00883
Cl19 -0.00166 -0.00082 -0.00322
Cl20 0.00062 0.00192 -0.00216
Pt1 -0.00005 -0.00116 -0.00185
Pt2 -0.00070 0.00068 0.00000
Pb1 0.00293 0.00450 -0.00981
Pb2 0.00385 0.00323 -0.00109
Pb3 0.00077 0.00037 0.00314
Pb4 0.00021 0.00137 0.00043
Pb5 -0.00051 -0.00065 0.00179
Pb6 0.00107 -0.00170 -0.00136

Cl19 moved by 0.01209 -0.00887 0.00000
Cl1 0.00030 0.00091 0.00153
Cl2 0.00099 0.00031 -0.00176
Cl3 -0.00262 -0.00109 -0.00062
Cl4 0.00371 -0.00109 -0.00049
Cl5 -0.00115 -0.00036 -0.00039
Cl6 0.00578 0.00089 -0.00105
Cl7 -0.00029 0.00001 -0.00113
Cl8 -0.00132 0.00036 -0.00051
Cl9 -0.00097 0.00131 0.00058
Cl10 0.00128 -0.00005 -0.00061
Cl11 0.00718 0.00225 0.00360
Cl12 -0.00058 0.00008 -0.00242
Cl13 0.00100 -0.00479 -0.00127
Cl14 0.00244 -0.00763 -0.00184
Cl15 0.00102 -0.00038 0.00157
Cl16 0.00020 -0.00277 0.00037
Cl17 0.00264 -0.00018 0.00203
Cl18 0.00019 0.00137 0.00020
Cl19 -0.02818 0.01540 0.01228
Cl20 0.00437 0.00522 -0.00819
Pt1 -0.00265 -0.00368 0.00029
Pt2 0.00029 -0.00092 -0.00050
Pb1 0.00236 0.00044 0.00044
Pb2 -0.00032 0.00215 -0.00144
Pb3 -0.00155 -0.00017 0.00285
Pb4 0.00698 -0.00276 -0.00116
Pb5 -0.00181 -0.00141 0.00116
Pb6 0.00069 -0.00343 -0.00351

Cl19 moved by -0.01209 0.00887 0.00000
Cl1 0.00153 0.00039 0.00038
Cl2 -0.00085 -0.00005 -0.00084
Cl3 0.00089 -0.00085 0.00406
Cl4 -0.00556 0.00312 0.00398
Cl5 -0.00136 -0.00026 -0.00077
Cl6 -0.00297 0.00372 0.00175
Cl7 0.00042 -0.00026 -0.00149
Cl8 -0.00119 0.00026 -0.00065
Cl9 -0.00046 0.00304 -0.00192
Cl10 -0.00273 -0.00431 -0.00071
Cl11 -0.00699 -0.00154 -0.00380
Cl12 0.00058 -0.00070 0.00217
Cl13 -0.00110 0.00417 0.00037
Cl14 -0.00247 0.00805 0.00087
Cl15 0.00079 -0.00091 0.00032
Cl16 0.00258 -0.00185 0.00034
Cl17 -0.00254 -0.00223 -0.00215
Cl18 -0.00006 0.00101 -0.00027
Cl19 0.02897 -0.01938 -0.01615
Cl20 -0.00290 -0.00126 0.00401
Pt1 0.00001 0.00026 0.00017
Pt2 -0.00292 0.00433 0.00094
Pb1 0.00053 -0.00157 -0.00033
Pb2 0.00321 -0.00098 0.00156
Pb3 0.00237 -0.00232 0.00074
Pb4 -0.00559 0.00523 0.00416
Pb5 0.00015 -0.00206 -0.00073
Pb6 -0.00235 0.00698 0.00400

Cl19 moved by 0.01209 0.00887 0.00000
Cl1 0.00421 0.00237 0.00024
Cl2 0.00096 0.00054 -0.00141
Cl3 -0.00488 -0.00337 0.00329
Cl4 0.00004 0.00001 0.00050
Cl5 -0.00121 -0.00028 -0.00078
Cl6 0.00594 0.00093 -0.00102
Cl7 0.00066 0.00034 -0.00285
Cl8 -0.00101 0.00020 -0.00073
Cl9 -0.00191 0.00551 -0.00254
Cl10 0.00256 0.00075 -0.00146
Cl11 0.00871 0.00098 0.00409
Cl12 -0.00112 0.00605 0.00166
Cl13 0.00032 0.00006 -0.00015
Cl14 -0.00296 -0.00067 0.00034
Cl15 0.00091 -0.00071 0.00060
Cl16 0.00328 0.00013 0.00200
Cl17 0.00385 -0.00332 0.00228
Cl18 -0.00020 0.00085 -0.00014
Cl19 -0.04006 -0.03547 -0.01858
Cl20 0.00045 0.00409 -0.00436
Pt1 -0.00111 -0.00613 0.00226
Pt2 -0.00250 -0.00130 0.00032
Pb1 0.00197 0.00035 -0.00063
Pb2 -0.00012 0.00060 0.00090
Pb3 0.00227 -0.00134 -0.00168
Pb4 0.00371 0.00302 0.00301
Pb5 -0.00033 -0.00178 0.00063
Pb6 0.01760 0.02758 0.01420

Cl19 moved by -0.01209 -0.00887 0.00000
Cl1 -0.00239 -0.00108 0.00168
Cl2 -0.00082 -0.00028 -0.00119
Cl3 0.00322 0.00148 0.00014
Cl4 -0.00170 0.00193 0.00292
Cl5 -0.00129 -0.00034 -0.00037
Cl6 -0.00314 0.00369 0.00172
Cl7 -0.00053 -0.00059 0.00025
Cl8 -0.00150 0.00042 -0.00043
Cl9 0.00046 -0.00119 0.00119
Cl10 -0.00412 -0.00515 0.00017
Cl11 -0.00848 -0.00039 -0.00426
Cl12 0.00113 -0.00675 -0.00200
Cl13 -0.00040 -0.00079 -0.00078
Cl14 0.00286 0.00132 -0.00123
Cl15 0.00089 -0.00058 0.00130
Cl16 -0.00046 -0.00466 -0.00123
Cl17 -0.00377 0.00096 -0.00241
Cl18 0.00034 0.00154 0.00007
Cl19 0.04199 0.03326 0.01566
Cl20 0.00105 -0.00015 0.00018
Pt1 -0.00154 0.00274 -0.00186
Pt2 -0.00016 0.00471 0.00010
Pb1 0.00093 -0.00149 0.00076
Pb2 0.00301 0.00052 -0.00078
Pb3 -0.00145 -0.00111 0.00524
Pb4 -0.00259 -0.00055 0.00023
Pb5 -0.00136 -0.00166 -0.00018
Pb6 -0.02015 -0.02581 -0.01490

Cl19 moved by 0.00191 0.00816 0.01244
Cl1 0.00451 0.00157 -0.00038
Cl2 -0.00055 0.00009 -0.00109
Cl3 -0.00181 -0.00042 0.01024
Cl4 -0.00454 0.00196 0.00217
Cl5 -0.00127 -0.00024 -0.00102
Cl6 -0.00139 0.00340 0.00135
Cl7 0.00110 0.00068 -0.00346
Cl8 -0.00073 0.00046 0.00028
Cl9 -0.00096 0.00228 0.00013
Cl10 -0.00126 -0.00226 -0.00151
Cl11 0.00570 -0.00046 0.00114
Cl12 0.00023 0.00373 0.00494
Cl13 -0.00157 0.00863 0.00159
Cl14 -0.00363 0.00597 -0.00038
Cl15 0.00140 -0.00063 0.00274
Cl16 0.00433 0.00037 0.00170
Cl17 0.00358 -0.00334 0.00161
Cl18 -0.00041 0.00054 -0.00030
Cl19 -0.01152 -0.04817 -0.05479
Cl20 -0.00519 -0.00085 0.00473
Pt1 -0.00031 -0.00217 0.00159
Pt2 -0.00372 0.00154 0.00155
Pb1 -0.00017 -0.00114 -0.00295
Pb2 0.00168 -0.00087 0.00318
Pb3 0.00422 -0.00242 0.00208
Pb4 -0.00152 0.00597 0.00620
Pb5 0.00101 -0.00135 -0.00108
Pb6 0.01277 0.02713 0.01975

Cl19 moved by -0.00191 -0.00816 -0.01244
Cl1 -0.00274 -0.00031 0.00231
Cl2 0.00067 0.00016 -0.00151
Cl3 0.00013 -0.00160 -0.00708
Cl4 0.00279 -0.00002 0.00123
Cl5 -0.00124 -0.00038 -0.00014
Cl6 0.00411 0.00123 -0.00062
Cl7 -0.00096 -0.00094 0.00087
Cl8 -0.00177 0.00016 -0.00143
Cl9 -0.00046 0.00203 -0.00144
Cl10 -0.00016 -0.00209 0.00017
Cl11 -0.00565 0.00108 -0.00146
Cl12 -0.00020 -0.00444 -0.00518
Cl13 0.00144 -0.00910 -0.00247
Cl14 0.00358 -0.00538 -0.00052
Cl15 0.00042 -0.00068 -0.00080
Cl16 -0.00147 -0.00488 -0.00094
Cl17 -0.00346 0.00097 -0.00168
Cl18 0.00054 0.00184 0.00022
Cl19 0.01395 0.04606 0.05144
Cl20 0.00651 0.00471 -0.00872
Pt1 -0.00233 -0.00116 -0.00116
Pt2 0.00106 0.00190 -0.00116
Pb1 0.00304 -0.00005 0.00303
Pb2 0.00121 0.00201 -0.00303
Pb3 -0.00352 0.00017 0.00207
Pb4 0.00288 -0.00347 -0.00311
Pb5 -0.00264 -0.00212 0.00153
Pb6 -0.01571 -0.02571 -0.02041

Pt1 moved by 0.01209 -0.00887 0.00000
Cl1 0.00050 0.00104 0.00104
Cl2 0.08778 0.00236 -0.01328
Cl3 -0.00048 0.00454 0.00148
Cl4 -0.00330 0.00251 0.00343
Cl5 -0.00062 -0.00114 0.00042
Cl6 0.07190 0.00216 -0.01086
Cl7 0.00155 -0.00095 -0.00032
Cl8 0.02302 -0.01480 0.00559
Cl9 0.05371 -0.10188 0.00563
Cl10 -0.00079 -0.00192 -0.00022
Cl11 0.00001 0.00057 0.00002
Cl12 0.04098 -0.08553 0.00322
Cl13 -0.00061 0.00167 -0.00089
Cl14 -0.00062 -0.00029 0.00001
Cl15 0.02700 -0.01954 0.00706
Cl16 0.00327 -0.00276 0.00051
Cl17 -0.00048 -0.00059 -0.00116
Cl18 0.00079 0.00043 -0.00053
Cl19 0.00253 0.00034 -0.00248
Cl20 -0.00110 0.00404 -0.00289
Pt1 -0.31407 0.22661 0.00104
Pt2 -0.00333 0.00005 0.00024
Pb1 -0.00574 -0.00156 -0.00310
Pb2 0.00419 0.00324 0.00560
Pb3 0.00331 -0.00255 0.01083
Pb4 0.00730 -0.00280 0.00168
Pb5 0.00483 -0.00607 -0.00841
Pb6 -0.00155 -0.00720 -0.00371

Pt1 moved by -0.01209 0.00887 0.00000
Cl1 0.00130 0.00026 0.00087
Cl2 -0.08364 -0.00057 0.00999
Cl3 -0.00123 -0.00651 0.00195
Cl4 0.00157 -0.00057 -0.00001
Cl5 -0.00191 0.00051 -0.00153
Cl6 -0.07213 0.00114 0.01219
Cl7 -0.00140 0.00066 -0.00229
Cl8 -0.02576 0.01541 -0.00725
Cl9 -0.05281 0.09825 -0.00707
Cl10 -0.00066 -0.00241 -0.00111
Cl11 0.00000 0.00008 -0.00031
Cl12 -0.04260 0.09207 -0.00415
Cl13 0.00050 -0.00235 -0.00006
Cl14 0.00052 0.00086 -0.00089
Cl15 -0.02516 0.01824 -0.00495
Cl16 -0.00049 -0.00184 0.00018
Cl17 0.00062 -0.00175 0.00112
Cl18 -0.00065 0.00197 0.00044
Cl19 -0.00105 -0.00423 -0.00162
Cl20 0.00260 -0.00013 -0.00129
Pt1 0.30973 -0.22938 0.00047
Pt2 0.00066 0.00335 0.00014
Pb1 0.00873 0.00039 0.00332
Pb2 -0.00116 -0.00201 -0.00550
Pb3 -0.00245 0.00011 -0.00725
Pb4 -0.00654 0.00534 0.00172
Pb5 -0.00641 0.00254 0.00885
Pb6 -0.00014 0.01055 0.00403

Pt1 moved by 0.01209 0.00887 0.00000
Cl1 0.00133 0.00145 0.00066
Cl2 0.12833 0.05142 -0.01522
Cl3 -0.00301 -0.00073 0.00127
Cl4 -0.00142 0.00158 0.00359
Cl5 -0.00163 -0.00015 -0.00076
Cl6 0.09893 0.05207 -0.01396
Cl7 0.00000 -0.00003 -0.00122
Cl8 0.02783 0.02049 0.01436
Cl9 0.01540 0.05134 -0.00013
Cl10 -0.00079 -0.00189 -0.00054
Cl11 0.00028 0.00104 0.00064
Cl12 0.01149 0.04535 -0.00018
Cl13 -0.00076 -0.00095 -0.00048
Cl14 -0.00276 -0.00286 0.00022
Cl15 0.02787 0.01931 0.01617
Cl16 0.00142 -0.00218 0.00040
Cl17 -0.00200 -0.00191 -0.00085
Cl18 0.00203 0.00165 -0.00137
Cl19 -0.00219 -0.00212 -0.00085
Cl20 0.00303 0.00367 -0.00349
Pt1 -0.31975 -0.23745 -0.00458
Pt2 -0.00132 0.00063 0.00000
Pb1 0.00314 0.00723 0.00442
Pb2 0.00563 0.00459 0.00964
Pb3 -0.00061 -0.00478 -0.00214
Pb4 0.00883 -0.00246 -0.00245
Pb5 -0.00122 -0.00934 -0.00472
Pb6 0.00193 0.00505 0.00155

Pt1 moved by -0.01209 -0.00887 0.00000
Cl1 0.00048 -0.00015 0.00120
Cl2 -0.11769 -0.04853 0.01101
Cl3 0.00130 -0.00124 0.00214
Cl4 -0.00023 0.00034 -0.00017
Cl5 -0.00084 -0.00046 -0.00044
Cl6 -0.10593 -0.05058 0.01655
Cl7 0.00013 -0.00023 -0.00136
Cl8 -0.03059 -0.02003 -0.01572
Cl9 -0.01629 -0.04757 -0.00118
Cl10 -0.00066 -0.00244 -0.00079
Cl11 -0.00028 -0.00038 -0.00092
Cl12 -0.01194 -0.04512 -0.00016
Cl13 0.00067 0.00034 -0.00044
Cl14 0.00260 0.00344 -0.00111
Cl15 -0.02604 -0.02054 -0.01448
Cl16 0.00135 -0.00244 0.00031
Cl17 0.00221 -0.00049 0.00082
Cl18 -0.00191 0.00073 0.00132
Cl19 0.00362 -0.00176 -0.00323
Cl20 -0.00153 0.00027 -0.00062
Pt1 0.31620 0.23444 0.00528
Pt2 -0.00131 0.00275 0.00046
Pb1 -0.00037 -0.00849 -0.00429
Pb2 -0.00254 -0.00340 -0.00967
Pb3 0.00143 0.00227 0.00555
Pb4 -0.00777 0.00483 0.00587
Pb5 -0.00042 0.00600 0.00522
Pb6 -0.00364 -0.00157 -0.00115

Pt1 moved by 0.00191 0.00816 0.01244
Cl1 0.00106 0.00091 0.00147
Cl2 0.01628 0.02390 0.02661
Cl3 -0.00177 -0.00213 0.00055
Cl4 -0.00021 -0.00029 0.00013
Cl5 -0.00203 -0.00088 0.00032
Cl6 0.01699 0.02633 0.02140
Cl7 -0.00068 -0.00007 -0.00158
Cl8 0.01645 0.02083 0.13241
Cl9 -0.00863 0.06250 0.02340
Cl10 -0.00170 -0.00171 -0.00128
Cl11 0.00044 0.00091 -0.00009
Cl12 -0.00808 0.05707 0.02512
Cl13 0.00011 0.00013 -0.00012
Cl14 -0.00132 -0.00270 -0.00032
Cl15 0.01653 0.02479 0.09534
Cl16 0.00093 -0.00145 0.00007
Cl17 -0.00084 -0.00114 0.00157
Cl18 0.00064 0.00050 -0.00113
Cl19 -0.00041 -0.00151 -0.00099
Cl20 0.00236 0.00149 -0.00150
Pt1 -0.05661 -0.21862 -0.32917
Pt2 -0.00064 0.00197 -0.00137
Pb1 0.00558 0.00807 0.00261
Pb2 0.01357 0.00536 0.00233
Pb3 0.00198 -0.01271 -0.00262
Pb4 -0.00028 0.00250 0.00138
Pb5 -0.00973 -0.00020 0.00254
Pb6 0.00003 0.00616 0.00292

Pt1 moved by -0.00191 -0.00816 -0.01244
Cl1 0.00075 0.00035 0.00044
Cl2 -0.01635 -0.02373 -0.02932
Cl3 0.00011 0.00015 0.00289
Cl4 -0.00148 0.00225 0.00332
Cl5 -0.00047 0.00025 -0.00145
Cl6 -0.01415 -0.02157 -0.02055
Cl7 0.00079 -0.00022 -0.00104
Cl8 -0.01715 -0.01997 -0.12367
Cl9 0.00810 -0.06055 -0.02446
Cl10 0.00024 -0.00264 -0.00007
Cl11 -0.00044 -0.00024 -0.00020
Cl12 0.00750 -0.05599 -0.02574
Cl13 -0.00020 -0.00070 -0.00075
Cl14 0.00119 0.00332 -0.00060
Cl15 -0.01613 -0.02676 -0.10206
Cl16 0.00182 -0.00317 0.00063
Cl17 0.00100 -0.00124 -0.00167
Cl18 -0.00044 0.00190 0.00107
Cl19 0.00190 -0.00237 -0.00318
Cl20 -0.00088 0.00241 -0.00261
Pt1 0.05350 0.21657 0.32841
Pt2 -0.00197 0.00146 0.00179
Pb1 -0.00266 -0.00931 -0.00258
Pb2 -0.01084 -0.00427 -0.00199
Pb3 -0.00105 0.01005 0.00603
Pb4 0.00103 0.00003 0.00208
Pb5 0.00800 -0.00329 -0.00220
Pb6 -0.00173 -0.00273 -0.00250

Pb1 moved by 0.01209 -0.00887 0.00000
Cl1 0.00002 0.00047 -0.00577
Cl2 0.00175 0.00025 -0.00177
Cl3 -0.00235 -0.00200 -0.00863
Cl4 -0.00208 0.00196 0.00255
Cl5 0.01135 -0.00467 -0.00558
Cl6 0.00039 0.00528 0.00195
Cl7 -0.00150 0.00184 -0.00200
Cl8 -0.00072 0.00014 0.00024
Cl9 0.00480 0.00348 0.00343
Cl10 -0.00118 -0.00270 -0.00136
Cl11 -0.00022 -0.00047 -0.00138
Cl12 0.00074 -0.00248 0.00006
Cl13 -0.00059 -0.01048 -0.00321
Cl14 -0.00079 0.00154 -0.00064
Cl15 0.00220 -0.00014 0.00171
Cl16 -0.00092 -0.00187 0.00015
Cl17 0.00111 -0.00441 0.00410
Cl18 0.01051 -0.00022 -0.00717
Cl19 0.00075 -0.00220 -0.00310
Cl20 -0.00036 0.00257 -0.00228
Pt1 -0.00656 -0.00002 -0.00232
Pt2 0.00445 0.00007 0.01341
Pb1 -0.03371 0.01759 0.00548
Pb2 0.00681 -0.00437 -0.00864
Pb3 0.00300 -0.00508 0.00105
Pb4 0.01115 0.00361 0.00792
Pb5 0.00157 0.00459 0.00154
Pb6 -0.00961 -0.00226 0.01029

Pb1 moved by -0.01209 0.00887 0.00000
Cl1 0.00181 0.00079 0.00777
Cl2 -0.00164 0.00000 -0.00082
Cl3 0.00105 -0.00025 0.01210
Cl4 0.00038 -0.00004 0.00087
Cl5 -0.01495 0.00442 0.00443
Cl6 0.00234 -0.00066 -0.00123
Cl7 0.00163 -0.00208 -0.00068
Cl8 -0.00180 0.00048 -0.00139
Cl9 -0.00610 0.00098 -0.00464
Cl10 -0.00025 -0.00165 0.00003
Cl11 0.00022 0.00113 0.00108
Cl12 -0.00075 0.00185 -0.00035
Cl13 0.00034 0.00954 0.00221
Cl14 0.00069 -0.00087 -0.00028
Cl15 -0.00039 -0.00111 0.00020
Cl16 0.00368 -0.00274 0.00058
Cl17 -0.00103 0.00201 -0.00412
Cl18 -0.00984 0.00268 0.00653
Cl19 0.00073 -0.00174 -0.00107
Cl20 0.00180 0.00132 -0.00183
Pt1 0.00397 -0.00344 0.00269
Pt2 -0.00716 0.00337 -0.01325
Pb1 0.03693 -0.01879 -0.00478
Pb2 -0.00383 0.00551 0.00872
Pb3 -0.00220 0.00264 0.00245
Pb4 -0.01024 -0.00103 -0.00437
Pb5 -0.00319 -0.00803 -0.00109
Pb6 0.00779 0.00572 -0.00976

Pb1 moved by 0.01209 0.00887 0.00000
Cl1 0.00019 0.00052 -0.00294
Cl2 0.00002 -0.00013 -0.00115
Cl3 -0.00018 0.00241 -0.00210
Cl4 -0.00406 0.00058 0.00228
Cl5 0.00584 -0.00163 -0.00364
Cl6 0.00142 0.00137 -0.00013
Cl7 0.00086 0.00076 -0.00036
Cl8 -0.00281 -0.00057 -0.00249
Cl9 0.00757 0.00284 0.00732
Cl10 -0.00118 -0.00238 -0.00060
Cl11 -0.00050 -0.00013 -0.00071
Cl12 0.00152 -0.00577 0.00055
Cl13 0.00455 0.00544 0.00163
Cl14 0.00055 -0.00001 0.00002
Cl15 0.00087 -0.00493 0.00033
Cl16 0.00155 -0.00212 0.00009
Cl17 0.00322 -0.00015 -0.00588
Cl18 0.00488 -0.00035 -0.00241
Cl19 0.00215 -0.00227 -0.00402
Cl20 -0.00153 0.00107 -0.00105
Pt1 -0.00156 0.00889 0.00356
Pt2 -0.00035 0.00143 0.00831
Pb1 -0.04312 -0.03082 0.00763
Pb2 0.01271 -0.00253 -0.01174
Pb3 -0.00420 0.01303 0.00320
Pb4 0.00212 0.00154 0.00432
Pb5 0.01856 0.00841 -0.00060
Pb6 -0.00908 0.00548 0.00059

Pb1 moved by -0.01209 -0.00887 0.00000
Cl1 0.00161 0.00076 0.00484
Cl2 0.00015 0.00039 -0.00146
Cl3 -0.00146 -0.00431 0.00555
Cl4 0.00237 0.00137 0.00116
Cl5 -0.00872 0.00117 0.00244
Cl6 0.00135 0.00331 0.00088
Cl7 -0.00076 -0.00096 -0.00235
Cl8 0.00028 0.00118 0.00131
Cl9 -0.00848 0.00172 -0.00821
Cl10 -0.00027 -0.00197 -0.00073
Cl11 0.00051 0.00077 0.00044
Cl12 -0.00150 0.00507 -0.00084
Cl13 -0.00505 -0.00742 -0.00291
Cl14 -0.00064 0.00063 -0.00092
Cl15 0.00096 0.00368 0.00153
Cl16 0.00118 -0.00249 0.00062
Cl17 -0.00326 -0.00237 0.00632
Cl18 -0.00432 0.00271 0.00199
Cl19 -0.00070 -0.00164 -0.00009
Cl20 0.00297 0.00286 -0.00308
Pt1 -0.00114 -0.01219 -0.00307
Pt2 -0.00225 0.00198 -0.00790
Pb1 0.04586 0.03059 -0.00754
Pb2 -0.00972 0.00366 0.01180
Pb3 0.00504 -0.01557 0.00024
Pb4 -0.00127 0.00095 -0.00086
Pb5 -0.02013 -0.01188 0.00098
Pb6 0.00738 -0.00203 -0.00014

Pb1 moved by 0.00191 0.00816 0.01244
Cl1 0.00072 0.00093 0.00066
Cl2 -0.00226 -0.00005 -0.00137
Cl3 -0.00118 0.00230 0.00180
Cl4 -0.00137 0.00029 -0.00005
Cl5 -0.00250 0.00067 0.00101
Cl6 0.00241 -0.00103 -0.00098
Cl7 -0.00006 0.00260 0.00157
Cl8 -0.00153 0.00027 -0.00116
Cl9 0.00724 0.00344 0.00854
Cl10 -0.00079 -0.00182 -0.00169
Cl11 -0.00049 0.00053 -0.00100
Cl12 0.00146 -0.00487 0.00086
Cl13 0.00347 0.00767 0.00414
Cl14 -0.00071 0.00112 -0.00164
Cl15 0.00062 -0.00283 0.00131
Cl16 -0.00140 -0.00148 0.00104
Cl17 -0.00321 -0.00149 0.00704
Cl18 -0.00483 0.00200 0.00374
Cl19 0.00134 -0.00279 -0.00521
Cl20 -0.00042 -0.00040 0.00065
Pt1 0.00120 0.00870 0.00196
Pt2 0.00478 -0.00068 -0.00138
Pb1 -0.00262 -0.02183 -0.04150
Pb2 -0.00503 0.00296 0.01328
Pb3 -0.00337 0.01182 0.00405
Pb4 -0.00116 0.00189 0.00344
Pb5 0.00713 -0.00155 -0.00519
Pb6 0.00257 -0.00638 0.00610

Pb1 moved by -0.00191 -0.00816 -0.01244
Cl1 0.00108 0.00035 0.00120
Cl2 0.00236 0.00030 -0.00124
Cl3 -0.00048 -0.00421 0.00170
Cl4 -0.00032 0.00165 0.00346
Cl5 -0.00007 -0.00127 -0.00220
Cl6 0.00036 0.00562 0.00172
Cl7 0.00012 -0.00280 -0.00451
Cl8 -0.00099 0.00034 0.00003
Cl9 -0.00813 0.00114 -0.00946
Cl10 -0.00065 -0.00254 0.00036
Cl11 0.00049 0.00012 0.00071
Cl12 -0.00145 0.00418 -0.00115
Cl13 -0.00394 -0.00958 -0.00530
Cl14 0.00062 -0.00048 0.00073
Cl15 0.00122 0.00162 0.00061
Cl16 0.00419 -0.00315 -0.00034
Cl17 0.00315 -0.00113 -0.00672
Cl18 0.00525 0.00041 -0.00401
Cl19 0.00013 -0.00112 0.00107
Cl20 0.00187 0.00433 -0.00478
Pt1 -0.00377 -0.01197 -0.00157
Pt2 -0.00746 0.00412 0.00189
Pb1 0.00540 0.02169 0.04157
Pb2 0.00796 -0.00180 -0.01310
Pb3 0.00422 -0.01439 -0.00059
Pb4 0.00194 0.00063 0.00002
Pb5 -0.00885 -0.00193 0.00559
Pb6 -0.00424 0.00986 -0.00570

Pb3 moved by 0.01209 -0.00887 0.00000
Cl1 0.00147 0.00045 0.00088
Cl2 -0.00029 0.00117 -0.00073
Cl3 -0.00077 -0.00093 0.00438
Cl4 0.00705 -0.00623 0.01398
Cl5 -0.00209 0.00012 -0.00045
Cl6 0.00097 0.00261 0.00064
Cl7 -0.00190 0.00114 -0.00173
Cl8 -0.00390 -0.00078 -0.00519
Cl9 -0.00062 0.00401 0.00077
Cl10 -0.00069 -0.00094 -0.00021
Cl11 -0.00110 0.00063 0.00056
Cl12 0.00038 0.00018 -0.00195
Cl13 0.00632 -0.00952 -0.00258
Cl14 -0.00213 0.00034 -0.00088
Cl15 0.00008 -0.00351 -0.00265
Cl16 -0.00117 -0.00316 0.00246
Cl17 0.00094 -0.00211 0.00125
Cl18 -0.00296 -0.00062 -0.00061
Cl19 0.00037 0.00118 0.00048
Cl20 0.00447 0.00119 -0.00181
Pt1 0.00140 -0.00323 0.01049
Pt2 0.00344 0.00063 -0.00104
Pb1 -0.00340 -0.01457 -0.00304
Pb2 0.00860 0.00771 0.00259
Pb3 -0.04084 0.03489 0.00202
Pb4 0.00745 0.00263 -0.00767
Pb5 0.02393 -0.01211 -0.00575
Pb6 -0.00500 -0.00117 -0.00417

Pb3 moved by -0.01209 0.00887 0.00000
Cl1 0.00034 0.00083 0.00103
Cl2 0.00042 -0.00092 -0.00188
Cl3 -0.00092 -0.00100 -0.00096
Cl4 -0.00971 0.00841 -0.01133
Cl5 -0.00041 -0.00075 -0.00069
Cl6 0.00182 0.00200 0.00007
Cl7 0.00207 -0.00142 -0.00086
Cl8 0.00138 0.00139 0.00399
Cl9 -0.00081 0.00031 -0.00212
Cl10 -0.00074 -0.00342 -0.00112
Cl11 0.00106 -0.00001 -0.00082
Cl12 -0.00034 -0.00089 0.00177
Cl13 -0.00672 0.01012 0.00204
Cl14 0.00203 0.00029 -0.00003
Cl15 0.00190 0.00179 0.00461
Cl16 0.00411 -0.00150 -0.00179
Cl17 -0.00080 -0.00026 -0.00133
Cl18 0.00312 0.00302 0.00055
Cl19 0.00117 -0.00521 -0.00483
Cl20 -0.00335 0.00270 -0.00207
Pt1 -0.00403 -0.00012 -0.00990
Pt2 -0.00612 0.00294 0.00145
Pb1 0.00627 0.01343 0.00317
Pb2 -0.00571 -0.00658 -0.00246
Pb3 0.04318 -0.03839 0.00153
Pb4 -0.00664 -0.00008 0.01114
Pb5 -0.02588 0.00872 0.00627
Pb6 0.00333 0.00459 0.00460

Pb3 moved by 0.01209 0.00887 0.00000
Cl1 0.00097 0.00037 0.00137
Cl2 0.00051 0.00099 -0.00071
Cl3 -0.00284 -0.00181 0.00082
Cl4 0.00698 -0.00061 0.01038
Cl5 -0.00126 -0.00046 -0.00016
Cl6 0.00231 0.00205 0.00023
Cl7 -0.00551 0.00132 -0.00053
Cl8 -0.00181 0.00054 0.00140
Cl9 -0.00234 0.00348 -0.00042
Cl10 -0.00162 -0.00358 -0.00043
Cl11 -0.00016 -0.00138 0.00081
Cl12 0.00056 0.00155 -0.00031
Cl13 0.00158 0.00875 0.00110
Cl14 -0.00148 -0.00118 -0.00059
Cl15 0.00006 0.00388 0.00191
Cl16 0.00331 0.00634 0.00030
Cl17 0.00044 -0.00169 -0.00126
Cl18 -0.00233 0.00006 -0.00012
Cl19 0.00105 0.00002 -0.00063
Cl20 0.00591 0.00694 -0.00484
Pt1 -0.00218 -0.00545 -0.00388
Pt2 0.00922 0.00091 -0.00340
Pb1 0.00428 0.00358 0.00257
Pb2 0.00668 0.00574 0.00062
Pb3 -0.03038 -0.02325 -0.00012
Pb4 0.00413 0.00442 -0.00432
Pb5 0.00485 -0.01472 -0.00153
Pb6 -0.00094 0.00320 0.00176

Pb3 moved by -0.01209 -0.00887 0.00000
Cl1 0.00083 0.00092 0.00054
Cl2 -0.00039 -0.00074 -0.00189
Cl3 0.00115 -0.00015 0.00257
Cl4 -0.00913 0.00272 -0.00731
Cl5 -0.00127 -0.00015 -0.00099
Cl6 0.00047 0.00257 0.00047
Cl7 0.00557 -0.00157 -0.00206
Cl8 -0.00068 0.00009 -0.00250
Cl9 0.00090 0.00085 -0.00091
Cl10 0.00019 -0.00070 -0.00089
Cl11 0.00017 0.00208 -0.00109
Cl12 -0.00056 -0.00221 0.00001
Cl13 -0.00176 -0.00926 -0.00197
Cl14 0.00138 0.00179 -0.00032
Cl15 0.00184 -0.00526 0.00007
Cl16 0.00009 -0.01046 0.00019
Cl17 -0.00032 -0.00069 0.00120
Cl18 0.00246 0.00230 0.00004
Cl19 0.00045 -0.00400 -0.00358
Cl20 -0.00515 -0.00311 0.00129
Pt1 -0.00048 0.00205 0.00422
Pt2 -0.01166 0.00237 0.00380
Pb1 -0.00137 -0.00474 -0.00242
Pb2 -0.00379 -0.00450 -0.00056
Pb3 0.03165 0.02003 0.00362
Pb4 -0.00335 -0.00189 0.00783
Pb5 -0.00656 0.01133 0.00196
Pb6 -0.00067 0.00031 -0.00133

Pb3 moved by 0.00191 0.00816 0.01244
Cl1 0.00038 0.00023 0.00120
Cl2 0.00053 0.00090 -0.00122
Cl3 -0.00178 -0.00083 -0.00248
Cl4 0.00250 0.00099 0.01434
Cl5 -0.00074 -0.00064 -0.00042
Cl6 0.00317 0.00193 -0.00042
Cl7 -0.00091 -0.00045 -0.00065
Cl8 -0.00147 0.00101 0.00084
Cl9 -0.00297 0.00516 -0.00048
Cl10 -0.00108 -0.00377 -0.00139
Cl11 0.00034 -0.00247 -0.00006
Cl12 0.00057 0.00278 0.00388
Cl13 -0.00234 0.01034 0.00413
Cl14 -0.00041 -0.00069 -0.00153
Cl15 0.00106 0.00099 0.00259
Cl16 0.00385 0.00056 -0.00063
Cl17 -0.00024 -0.00098 -0.00265
Cl18 -0.00054 0.00212 0.00207
Cl19 -0.00006 -0.00542 -0.00039
Cl20 0.00147 0.00211 -0.00078
Pt1 -0.00013 -0.01221 -0.00469
Pt2 0.00032 0.00466 0.00064
Pb1 0.00520 0.00855 0.00383
Pb2 0.00603 0.00311 0.00209
Pb3 -0.00093 -0.02867 -0.03091
Pb4 -0.00813 0.00013 0.01313
Pb5 -0.00876 -0.00361 -0.01070
Pb6 0.00506 0.01419 0.01066

Pb3 moved by -0.00191 -0.00816 -0.01244
Cl1 0.00143 0.00105 0.00069
Cl2 -0.00041 -0.00064 -0.00138
Cl3 0.00007 -0.00113 0.00590
Cl4 -0.00462 0.00108 -0.01120
Cl5 -0.00177 0.00002 -0.00074
Cl6 -0.00041 0.00270 0.00114
Cl7 0.00107 0.00018 -0.00197
Cl8 -0.00104 -0.00039 -0.00198
Cl9 0.00152 -0.00077 -0.00082
Cl10 -0.00035 -0.00052 0.00007
Cl11 -0.00034 0.00315 -0.00024
Cl12 -0.00049 -0.00338 -0.00373
Cl13 0.00195 -0.00995 -0.00482
Cl14 0.00028 0.00134 0.00062
Cl15 0.00080 -0.00241 -0.00065
Cl16 -0.00101 -0.00521 0.00127
Cl17 0.00040 -0.00142 0.00259
Cl18 0.00068 0.00026 -0.00214
Cl19 0.00179 0.00117 -0.00450
Cl20 -0.00021 0.00179 -0.00317
Pt1 -0.00249 0.00872 0.00505
Pt2 -0.00300 -0.00124 -0.00020
Pb1 -0.00232 -0.00965 -0.00374
Pb2 -0.00315 -0.00195 -0.00193
Pb3 0.00220 0.02554 0.03483
Pb4 0.00912 0.00243 -0.00979
Pb5 0.00709 0.00008 0.01113
Pb6 -0.00678 -0.01085 -0.01028

Pb5 moved by 0.01209 -0.00887 0.00000
Cl1 0.00071 0.00119 0.00026
Cl2 -0.00178 -0.00104 0.00084
Cl3 -0.00073 -0.00127 0.00085
Cl4 0.01176 -0.00556 -0.01555
Cl5 -0.00126 -0.00034 -0.00128
Cl6 -0.00220 0.00218 0.00090
Cl7 -0.00062 0.00004 -0.00128
Cl8 0.00055 0.00097 0.00264
Cl9 -0.00336 0.00193 0.00061
Cl10 0.00128 0.00065 -0.00003
Cl11 0.00093 0.00402 0.00066
Cl12 -0.00147 0.00152 -0.00165
Cl13 0.00671 -0.00403 -0.00086
Cl14 0.00061 0.00272 -0.00132
Cl15 0.00228 0.00143 0.00330
Cl16 -0.00073 -0.00319 0.00101
Cl17 0.00083 -0.00119 0.00030
Cl18 0.00087 -0.00192 -0.00161
Cl19 0.00040 -0.00075 -0.00130
Cl20 0.01932 -0.02679 0.01019
Pt1 0.00568 -0.00412 -0.00889
Pt2 -0.00234 -0.00676 -0.00117
Pb1 0.00631 0.00903 0.00060
Pb2 -0.00711 -0.00359 -0.00381
Pb3 0.02443 -0.01305 -0.00066
Pb4 -0.00225 -0.00365 0.01361
Pb5 -0.05839 0.05092 0.00198
Pb6 -0.00040 0.00063 0.00166

Pb5 moved by -0.01209 0.00887 0.00000
Cl1 0.00110 0.00009 0.00165
Cl2 0.00190 0.00135 -0.00340
Cl3 -0.00094 -0.00065 0.00258
Cl4 -0.01288 0.00703 0.01804
Cl5 -0.00125 -0.00028 0.00013
Cl6 0.00499 0.00243 -0.00019
Cl7 0.00075 -0.00029 -0.00132
Cl8 -0.00309 -0.00036 -0.00388
Cl9 0.00188 0.00242 -0.00193
Cl10 -0.00271 -0.00496 -0.00130
Cl11 -0.00091 -0.00332 -0.00100
Cl12 0.00147 -0.00217 0.00135
Cl13 -0.00636 0.00351 -0.00003
Cl14 -0.00070 -0.00206 0.00041
Cl15 -0.00073 -0.00262 -0.00145
Cl16 0.00348 -0.00144 -0.00028
Cl17 -0.00069 -0.00120 -0.00038
Cl18 -0.00080 0.00427 0.00152
Cl19 0.00106 -0.00317 -0.00281
Cl20 -0.01684 0.02878 -0.01316
Pt1 -0.00833 0.00072 0.00953
Pt2 -0.00034 0.01018 0.00158
Pb1 -0.00335 -0.01026 -0.00054
Pb2 0.01000 0.00479 0.00403
Pb3 -0.02339 0.01052 0.00403
Pb4 0.00310 0.00617 -0.01013
Pb5 0.05484 -0.05229 -0.00182
Pb6 -0.00128 0.00283 -0.00123

Pb5 moved by 0.01209 0.00887 0.00000
Cl1 0.00090 -0.00002 0.00116
Cl2 0.00076 0.00236 -0.00050
Cl3 -0.00185 -0.00185 0.00218
Cl4 0.00642 0.00212 -0.00281
Cl5 -0.00204 -0.00040 -0.00080
Cl6 0.00265 0.00286 0.00047
Cl7 -0.00041 -0.00018 -0.00048
Cl8 -0.00034 0.00083 0.00043
Cl9 -0.00317 0.00364 -0.00110
Cl10 -0.00096 -0.00427 -0.00028
Cl11 -0.00088 0.00118 -0.00105
Cl12 0.00002 0.00213 -0.00037
Cl13 0.00127 0.00002 -0.00018
Cl14 0.00021 0.00180 -0.00200
Cl15 0.00342 0.00077 0.00131
Cl16 -0.00009 -0.00278 0.00067
Cl17 0.00121 -0.00221 -0.00064
Cl18 0.01002 0.01447 0.00289
Cl19 0.00059 -0.00113 -0.00054
Cl20 0.00304 0.00609 -0.00472
Pt1 -0.00309 -0.00748 -0.00326
Pt2 0.00175 0.00543 -0.00017
Pb1 0.01831 0.01295 -0.00342
Pb2 -0.00689 0.00412 0.01271
Pb3 0.00709 -0.01576 0.00110
Pb4 -0.00116 0.00071 -0.00160
Pb5 -0.03777 -0.02635 0.00027
Pb6 0.00097 0.00096 0.00073

Pb5 moved by -0.01209 -0.00887 0.00000
Cl1 0.00091 0.00131 0.00076
Cl2 -0.00066 -0.00202 -0.00196
Cl3 0.00013 -0.00008 0.00120
Cl4 -0.00810 -0.00026 0.00624
Cl5 -0.00044 -0.00025 -0.00034
Cl6 0.00012 0.00174 0.00024
Cl7 0.00056 -0.00010 -0.00211
Cl8 -0.00216 -0.00021 -0.00159
Cl9 0.00165 0.00065 -0.00019
Cl10 -0.00049 -0.00004 -0.00105
Cl11 0.00088 -0.00041 0.00072
Cl12 0.00000 -0.00280 0.00010
Cl13 -0.00047 -0.00029 -0.00066
Cl14 -0.00034 -0.00120 0.00111
Cl15 -0.00176 -0.00199 0.00061
Cl16 0.00287 -0.00183 0.00004
Cl17 -0.00108 -0.00017 0.00052
Cl18 -0.01109 -0.01351 -0.00352
Cl19 0.00086 -0.00280 -0.00358
Cl20 -0.00159 -0.00215 0.00059
Pt1 0.00048 0.00410 0.00363
Pt2 -0.00441 -0.00201 0.00053
Pb1 -0.01549 -0.01401 0.00366
Pb2 0.00986 -0.00298 -0.01273
Pb3 -0.00633 0.01303 0.00232
Pb4 0.00210 0.00188 0.00501
Pb5 0.03664 0.02394 0.00071
Pb6 -0.00264 0.00248 -0.00027

Pb5 moved by 0.00191 0.00816 0.01244
Cl1 0.00096 0.00000 0.00076
Cl2 0.00238 0.00583 0.00007
Cl3 -0.00115 -0.00058 0.00172
Cl4 -0.00867 0.00849 0.02802
Cl5 -0.00186 -0.00037 -0.00092
Cl6 0.00613 0.00350 -0.00047
Cl7 0.00011 -0.00005 -0.00043
Cl8 -0.00233 -0.00001 -0.00178
Cl9 0.00172 0.00203 -0.00021
Cl10 -0.00142 -0.00233 -0.00134
Cl11 0.00007 -0.00312 0.00136
Cl12 0.00107 -0.00199 0.00152
Cl13 -0.00273 0.00217 0.00234
Cl14 -0.00119 0.00114 -0.00326
Cl15 0.00231 -0.00177 0.00039
Cl16 0.00090 -0.00216 0.00029
Cl17 0.00044 -0.00223 -0.00175
Cl18 0.00686 0.01393 0.00636
Cl19 0.00147 -0.00237 -0.00270
Cl20 0.00061 0.00198 0.00284
Pt1 -0.01204 -0.00137 0.00361
Pt2 -0.00060 0.00324 0.00102
Pb1 0.00898 0.00153 -0.00654
Pb2 0.00553 0.01082 0.01793
Pb3 -0.00908 -0.00156 -0.00992
Pb4 -0.00088 -0.00130 0.00338
Pb5 0.00143 -0.03585 -0.04446
Pb6 0.00096 0.00241 0.00218

Pb5 moved by -0.00191 -0.00816 -0.01244
Cl1 0.00085 0.00128 0.00115
Cl2 -0.00225 -0.00518 -0.00227
Cl3 -0.00055 -0.00136 0.00170
Cl4 0.00801 -0.00730 -0.02612
Cl5 -0.00064 -0.00027 -0.00022
Cl6 -0.00327 0.00113 0.00118
Cl7 0.00003 -0.00021 -0.00216
Cl8 -0.00016 0.00064 0.00065
Cl9 -0.00317 0.00231 -0.00105
Cl10 -0.00001 -0.00194 -0.00001
Cl11 -0.00004 0.00380 -0.00157
Cl12 -0.00106 0.00133 -0.00181
Cl13 0.00276 -0.00270 -0.00320
Cl14 0.00111 -0.00055 0.00238
Cl15 -0.00053 0.00052 0.00153
Cl16 0.00188 -0.00245 0.00042
Cl17 -0.00033 -0.00015 0.00167
Cl18 -0.00746 -0.01242 -0.00674
Cl19 -0.00002 -0.00158 -0.00145
Cl20 0.00078 0.00204 -0.00704
Pt1 0.00921 -0.00210 -0.00322
Pt2 -0.00209 0.00011 -0.00066
Pb1 -0.00609 -0.00271 0.00664
Pb2 -0.00264 -0.00974 -0.01781
Pb3 0.00988 -0.00099 0.01348
Pb4 0.00176 0.00391 0.00004
Pb5 -0.00331 0.03351 0.04621
Pb6 -0.00265 0.00106 -0.00173
```

### The modes' shifts

Each relaxed mode's eigenvector was applied to the two cells' dynamical matrices, which gives its frequency in each to first order and keeps the modes paired. The bulk modulus from the two cells is 0.6656/0.02400 = 27.7 GPa. For the highest mode the slope is (348.37 − 344.95)/0.6656 = 5.13 cm⁻¹ per GPa, and its Grüneisen parameter, the modulus times the slope over the frequency, is 27.7 × 5.13/346.7 = 0.41. An error bar is half the difference between the slopes from squeezing and from stretching, so it holds both the noise and the curvature.

| cm⁻¹ | Symmetry | Squeezed | Stretched | Slope (cm⁻¹ per GPa) | Grüneisen parameter | Kinetic energy and motion |
| --- | --- | --- | --- | --- | --- | --- |
| 29.94 | A′ | 31.03 | 28.96 | 3.11 ± 0.08 | 2.88 | Pb 76%, Cl 21% |
| 30.12 | A″ | 30.62 | 29.66 | 1.45 ± 0.01 | 1.33 | Pb 81%, Cl 16% |
| 30.63 | A′ | 31.73 | 29.75 | 2.96 ± 0.26 | 2.69 | Pb 64%, Cl 27% |
| 32.25 | A″ | 32.49 | 32.10 | 0.58 ± 0.11 | 0.50 | Pb 64%, Cl 32% |
| 34.16 | A″ | 35.05 | 33.33 | 2.59 ± 0.02 | 2.10 | Pb 80% |
| 34.36 | A′ | 35.10 | 33.74 | 2.05 ± 0.12 | 1.65 | Pb 64%, Cl 35% |
| 37.13 | A′ | 38.29 | 36.11 | 3.27 ± 0.11 | 2.44 | Pb 55%, Cl 37% |
| 38.19 | A″ | 38.64 | 37.81 | 1.26 ± 0.05 | 0.91 | Pb 50%, Cl 31%, Pt 19% |
| 38.70 | A′ | 39.62 | 37.82 | 2.72 ± 0.02 | 1.95 | Pb 75%, Cl 16% |
| 44.03 | A″ | 44.84 | 43.30 | 2.32 ± 0.05 | 1.46 | Pb 58%, Cl 35% |
| 46.38 | A″ | 47.25 | 45.58 | 2.50 ± 0.05 | 1.50 | Cl 49%, Pb 44% |
| 48.59 | A′ | 49.70 | 47.57 | 3.20 ± 0.04 | 1.83 | Pb 47%, Cl 44% |
| 51.80 | A′ | 52.46 | 51.21 | 1.88 ± 0.04 | 1.01 | Pb 46%, Cl 34%, Pt 20% |
| 53.47 | A″ | 54.75 | 52.30 | 3.68 ± 0.08 | 1.91 | Pb 63%, Cl 24% |
| 54.77 | A′ | 55.95 | 53.64 | 3.48 ± 0.04 | 1.76 | Pb 70%, Cl 26% |
| 55.19 | A″ | 56.62 | 53.89 | 4.10 ± 0.08 | 2.06 | Cl 54%, Pb 36% |
| 59.90 | A′ | 61.01 | 58.85 | 3.24 ± 0.02 | 1.50 | Pb 46%, Cl 44% |
| 62.65 | A″ | 64.84 | 60.61 | 6.35 ± 0.03 | 2.81 | Cl 50%, Pt 26%, Pb 24% |
| 63.66 | A″ | 65.70 | 61.74 | 5.95 ± 0.01 | 2.59 | Cl 57%, Pb 26%, Pt 17% |
| 64.52 | A′ | 65.10 | 63.99 | 1.66 ± 0.03 | 0.71 | Cl 58%, Pb 27%, Pt 15% |
| 69.39 | A″ | 70.53 | 68.33 | 3.30 ± 0.03 | 1.32 | Pb 52%, Cl 43% |
| 70.81 | A′ | 73.11 | 68.59 | 6.78 ± 0.08 | 2.65 | Pb 42%, Cl 39%, Pt 19% |
| 79.45 | A′ | 81.44 | 77.58 | 5.80 ± 0.02 | 2.02 | Pb 48%, Cl 46% |
| 80.23 | A″ | 81.83 | 78.73 | 4.65 ± 0.01 | 1.61 | Cl 64%, Pb 32% |
| 80.52 | A′ | 82.69 | 78.47 | 6.33 ± 0.01 | 2.18 | Cl 58%, Pb 40% |
| 84.67 | A″ | 86.61 | 82.85 | 5.65 ± 0.01 | 1.85 | Cl 54%, Pb 40% |
| 92.92 | A′ | 94.79 | 91.18 | 5.43 ± 0.03 | 1.62 | Cl 81%, Pb 16% |
| 94.14 | A″ | 96.38 | 91.98 | 6.61 ± 0.07 | 1.95 | Cl 62%, Pb 35% |
| 95.17 | A′ | 97.68 | 92.75 | 7.42 ± 0.08 | 2.16 | Cl 87%; turns PtCl₆ groups |
| 96.03 | A″ | 97.26 | 94.88 | 3.58 ± 0.02 | 1.03 | Cl 65%, Pb 30% |
| 101.07 | A″ | 102.80 | 99.38 | 5.14 ± 0.10 | 1.41 | Pb 54%, Cl 44% |
| 105.07 | A′ | 106.90 | 103.34 | 5.36 ± 0.02 | 1.41 | Cl 86% |
| 106.81 | A″ | 109.22 | 104.50 | 7.09 ± 0.07 | 1.84 | Cl 81%, Pb 18%; stretches Pb–Cl |
| 113.32 | A″ | 115.72 | 111.04 | 7.03 ± 0.03 | 1.72 | Cl 81%, Pb 17% |
| 113.81 | A′ | 116.08 | 111.64 | 6.68 ± 0.06 | 1.63 | Cl 90%; stretches Pb–Cl |
| 123.66 | A″ | 125.19 | 122.15 | 4.57 ± 0.10 | 1.02 | Cl 93%; stretches Pb–Cl |
| 124.77 | A′ | 126.31 | 123.28 | 4.55 ± 0.07 | 1.01 | Cl 94%; stretches Pb–Cl |
| 131.21 | A′ | 133.62 | 128.88 | 7.13 ± 0.09 | 1.51 | Cl 93%; stretches Pb–Cl |
| 131.22 | A″ | 133.05 | 129.43 | 5.44 ± 0.11 | 1.15 | Cl 95%; stretches Pb–Cl |
| 135.36 | A′ | 137.19 | 133.57 | 5.43 ± 0.10 | 1.11 | Cl 96%; stretches Pb–Cl |
| 141.79 | A″ | 143.57 | 140.07 | 5.26 ± 0.09 | 1.03 | Cl 94%; stretches Pb–Cl |
| 143.53 | A′ | 145.59 | 141.58 | 6.02 ± 0.02 | 1.16 | Cl 97%; bends PtCl₆ groups |
| 145.31 | A″ | 146.84 | 143.84 | 4.51 ± 0.07 | 0.86 | Cl 94%; stretches Pb–Cl |
| 148.83 | A′ | 150.72 | 147.00 | 5.59 ± 0.08 | 1.04 | Cl 94%; stretches Pb–Cl |
| 149.54 | A″ | 151.30 | 147.87 | 5.15 ± 0.03 | 0.95 | Cl 96%; bends PtCl₆ groups |
| 152.13 | A′ | 153.99 | 150.39 | 5.41 ± 0.02 | 0.99 | Cl 96%; bends PtCl₆ groups |
| 154.27 | A″ | 155.98 | 152.68 | 4.95 ± 0.02 | 0.89 | Cl 98%; bends PtCl₆ groups |
| 156.25 | A′ | 159.08 | 153.50 | 8.39 ± 0.13 | 1.49 | Cl 93%; stretches Pb–Cl |
| 160.01 | A′ | 161.83 | 158.31 | 5.28 ± 0.02 | 0.92 | Cl 98%; bends PtCl₆ groups |
| 160.73 | A″ | 162.59 | 158.95 | 5.46 ± 0.04 | 0.94 | Cl 98%; bends PtCl₆ groups |
| 163.31 | A″ | 165.03 | 161.68 | 5.03 ± 0.03 | 0.85 | Cl 95%; bends PtCl₆ groups |
| 169.48 | A′ | 171.98 | 167.00 | 7.48 ± 0.20 | 1.22 | Cl 94%; stretches Pb–Cl |
| 172.96 | A′ | 174.87 | 171.14 | 5.59 ± 0.04 | 0.90 | Cl 96%; stretches Pb–Cl |
| 173.62 | A″ | 175.77 | 171.52 | 6.39 ± 0.11 | 1.02 | Cl 96%; stretches Pb–Cl |
| 178.16 | A″ | 180.56 | 175.84 | 7.09 ± 0.11 | 1.10 | Cl 93%; stretches Pb–Cl |
| 178.19 | A′ | 179.90 | 176.54 | 5.06 ± 0.07 | 0.79 | Cl 89%; bends PtCl₆ groups |
| 182.75 | A″ | 183.87 | 181.64 | 3.35 ± 0.07 | 0.51 | Cl 83%, Pt 15%; bends PtCl₆ groups |
| 185.10 | A″ | 186.72 | 183.51 | 4.82 ± 0.10 | 0.72 | Cl 88%; bends PtCl₆ groups |
| 187.04 | A′ | 189.89 | 184.23 | 8.50 ± 0.20 | 1.26 | Cl 94%; stretches Pb–Cl |
| 188.58 | A′ | 190.17 | 187.05 | 4.67 ± 0.06 | 0.69 | Cl 93%; bends PtCl₆ groups |
| 192.12 | A′ | 193.87 | 190.41 | 5.20 ± 0.09 | 0.75 | Cl 87%; bends PtCl₆ groups |
| 196.06 | A″ | 197.94 | 194.26 | 5.53 ± 0.05 | 0.78 | Cl 93%; stretches Pb–Cl |
| 201.67 | A′ | 202.76 | 200.59 | 3.26 ± 0.08 | 0.45 | Cl 88%; bends PtCl₆ groups |
| 202.76 | A″ | 204.51 | 201.05 | 5.20 ± 0.10 | 0.71 | Cl 95%; stretches Pb–Cl |
| 203.00 | A″ | 204.54 | 201.48 | 4.59 ± 0.10 | 0.63 | Cl 89%; bends PtCl₆ groups |
| 217.63 | A′ | 219.07 | 216.21 | 4.30 ± 0.09 | 0.55 | Cl 94%; stretches Pb–Cl |
| 220.85 | A′ | 223.27 | 218.48 | 7.21 ± 0.16 | 0.91 | Cl 98%; stretches Pb–Cl |
| 225.66 | A″ | 228.14 | 223.24 | 7.36 ± 0.13 | 0.90 | Cl 98%; stretches Pb–Cl |
| 237.79 | A″ | 241.43 | 234.17 | 10.90 ± 0.30 | 1.27 | Cl 99%; stretches Pb–Cl |
| 299.54 | A′ | 299.92 | 299.14 | 1.16 ± 0.07 | 0.11 | Cl 90%; stretches Pt–Cl out of phase |
| 300.87 | A″ | 301.24 | 300.50 | 1.11 ± 0.06 | 0.10 | Cl 88%; stretches Pt–Cl out of phase |
| 309.47 | A′ | 311.34 | 307.53 | 5.72 ± 0.28 | 0.51 | Cl 92%; stretches Pt–Cl out of phase |
| 310.36 | A″ | 312.22 | 308.44 | 5.68 ± 0.27 | 0.51 | Cl 94%; stretches Pt–Cl out of phase |
| 316.38 | A″ | 318.29 | 314.42 | 5.82 ± 0.26 | 0.51 | Cl 80%, Pt 20%; stretches Pt–Cl out of phase |
| 317.79 | A′ | 319.53 | 316.00 | 5.31 ± 0.25 | 0.46 | Cl 80%, Pt 20%; stretches Pt–Cl out of phase |
| 329.54 | A′ | 331.05 | 327.95 | 4.65 ± 0.27 | 0.39 | Cl 82%, Pt 18%; stretches Pt–Cl out of phase |
| 330.18 | A″ | 331.74 | 328.55 | 4.80 ± 0.26 | 0.40 | Cl 80%, Pt 20%; stretches Pt–Cl out of phase |
| 332.62 | A′ | 334.22 | 330.96 | 4.90 ± 0.24 | 0.41 | Cl 81%, Pt 19%; stretches Pt–Cl out of phase |
| 336.47 | A″ | 338.22 | 334.67 | 5.33 ± 0.24 | 0.44 | Cl 84%, Pt 16%; stretches Pt–Cl out of phase |
| 342.20 | A″ | 343.57 | 340.77 | 4.21 ± 0.23 | 0.34 | Cl 94%; stretches Pt–Cl |
| 346.69 | A′ | 348.37 | 344.95 | 5.13 ± 0.23 | 0.41 | Cl 93%; stretches Pt–Cl |

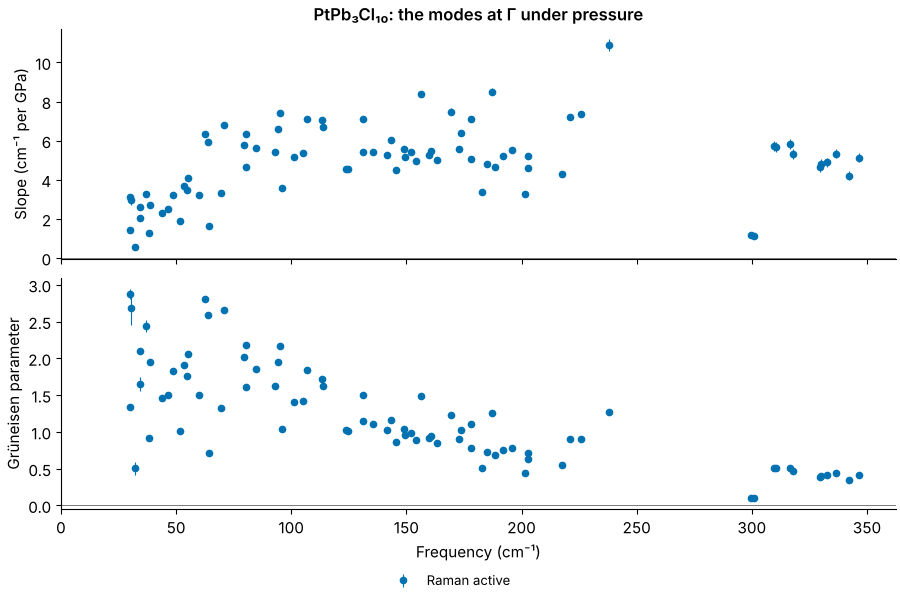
The slope with pressure (top) and the Grüneisen parameter (bottom) of each mode at Γ of polymorph S6 of PtPb3Cl10. An error bar is half the difference between the slopes from squeezing and from stretching.

The error bars are numerical, and rounded up. They leave out the functional's own error, which is usually the larger, and all effects of temperature.


```
Our DFT code, r²SCAN+rVV10, the forces in the squeezed cell: 28 atoms (Cc at rest), 3×3×3 k-points, 500 eV, 4 s (median of 85 runs) on one NVIDIA GB200 GPU
Our DFT code, r²SCAN+rVV10, the forces in the stretched cell: 28 atoms (Cc at rest), 3×3×3 k-points, 500 eV, 4 s (median of 85 runs) on one NVIDIA GB200 GPU
```

## Thermal expansion and heat capacity of polymorph S6

The phonons here are calculated in the learned interatomic potential that was used for the structure search.

A harmonic crystal doesn't expand. A real one does because its frequencies change with strain, so that straining it can lower the phonons' free energy at the cost of some elastic energy. Two routes are taken. The first expands to first order about the static structure, which gives every direction. The second finds the least of the free energy over several volumes, which also gives the bulk modulus against temperature, but it keeps the static shape of the cell at each volume. Neither includes the change of frequency that the phonons' own amplitudes bring.

### Polymorph S6

The structure (Cc, 28 atoms) was taken from DFT and relaxed again in the learned potential, since phonons need a structure at rest in the forces that are used. Its volume went from 26.601 to 26.151 Å³ per atom, a change of −1.7%, and the furthest that an atom moved within the cell was 0.047 Å. The conventional cell is then a = 15.303, b = 11.227 and c = 10.634 Å, with α = 90.0°, β = 126.7° and γ = 90.0°.

The force constants come from moving each of the 28 atoms of the primitive cell by ±0.02 Å along three axes, in a supercell of 224 atoms whose shortest repeat is 19.0 Å. On a mesh of 8×8×8 wave vectors, which avoids Γ, the frequencies reach 10.75 THz and average 4.42 THz. As interpolated, the lowest is imaginary, at 0.05i THz, and the 0.01% of the modes that are imaginary or under 0.1 THz are left out of every sum.

The softest interpolated modes were calculated again in supercells that hold their wave vectors, which are given in the conventional cell's reciprocal axes.

| q | Atoms in the supercell | Lowest mode as interpolated (THz) | Calculated directly (THz) |
| --- | --- | --- | --- |
| (−1/9, 0, 1/9) | 504 | 0.06i | 0.14 |

The mesh's modes are spread as follows, per atom of the crystal. Each mode is divided among the elements by their shares of its kinetic energy.

| Frequency (THz) | All | Cl | Pt | Pb |
| --- | --- | --- | --- | --- |
| 0.00 to 0.36 | 0.0064 | 0.0018 | 0.0010 | 0.0036 |
| 0.36 to 0.72 | 0.0688 | 0.0191 | 0.0093 | 0.0404 |
| 0.72 to 1.08 | 0.2291 | 0.0582 | 0.0198 | 0.1511 |
| 1.08 to 1.43 | 0.1844 | 0.0549 | 0.0180 | 0.1115 |
| 1.43 to 1.79 | 0.1758 | 0.0707 | 0.0224 | 0.0827 |
| 1.79 to 2.15 | 0.1929 | 0.0907 | 0.0228 | 0.0795 |
| 2.15 to 2.51 | 0.1528 | 0.0831 | 0.0111 | 0.0585 |
| 2.51 to 2.87 | 0.1172 | 0.0752 | 0.0038 | 0.0381 |
| 2.87 to 3.23 | 0.1401 | 0.1093 | 0.0029 | 0.0279 |
| 3.23 to 3.58 | 0.0896 | 0.0747 | 0.0014 | 0.0135 |
| 3.58 to 3.94 | 0.0718 | 0.0654 | 0.0008 | 0.0057 |
| 3.94 to 4.30 | 0.1168 | 0.1109 | 0.0021 | 0.0037 |
| 4.30 to 4.66 | 0.2229 | 0.2145 | 0.0037 | 0.0048 |
| 4.66 to 5.02 | 0.1384 | 0.1329 | 0.0027 | 0.0029 |
| 5.02 to 5.38 | 0.1334 | 0.1249 | 0.0058 | 0.0027 |
| 5.38 to 5.74 | 0.1868 | 0.1682 | 0.0148 | 0.0038 |
| 5.74 to 6.09 | 0.1362 | 0.1226 | 0.0096 | 0.0039 |
| 6.09 to 6.45 | 0.0589 | 0.0550 | 0.0014 | 0.0024 |
| 6.45 to 6.81 | 0.0523 | 0.0495 | 0.0004 | 0.0024 |
| 6.81 to 7.17 | 0.0688 | 0.0659 | 0.0004 | 0.0025 |
| 7.17 to 7.53 | 0.0280 | 0.0271 | 0.0001 | 0.0008 |
| 9.32 to 9.68 | 0.0714 | 0.0635 | 0.0079 | 0.0001 |
| 9.68 to 10.04 | 0.1147 | 0.1006 | 0.0140 | 0.0001 |
| 10.04 to 10.40 | 0.1011 | 0.0822 | 0.0188 | 0.0001 |
| 10.40 to 10.75 | 0.1413 | 0.1220 | 0.0192 | 0.0001 |

#### Heat capacity and entropy

With x = hν/kT, a mode adds k·x²eˣ/(eˣ − 1)² to the heat capacity, k[x/(eˣ − 1) − ln(1 − e⁻ˣ)] to the entropy, and hν/2 + kT ln(1 − e⁻ˣ) to the free energy. These are averaged over the mesh, and given per atom. The mean square frequency is 28.13 THz², which corresponds to a Debye temperature of (h/k)·√(5⟨ν²⟩/3) = 329 K.

| T (K) | Free energy (meV) | Energy (meV) | Entropy (k) | Cv (k) | Cv (J/(g K)) |
| --- | --- | --- | --- | --- | --- |
| 0 | 27.44 | 27.44 | 0.0000 | 0.0000 | 0.0000 |
| 30 | 27.02 | 28.22 | 0.4635 | 0.7411 | 0.0737 |
| 40 | 26.52 | 28.98 | 0.7141 | 1.0099 | 0.1004 |
| 50 | 25.79 | 29.95 | 0.9660 | 1.2522 | 0.1245 |
| 75 | 23.05 | 33.20 | 1.5709 | 1.7359 | 0.1725 |
| 100 | 19.06 | 37.33 | 2.1191 | 2.0706 | 0.2058 |
| 125 | 13.96 | 42.05 | 2.6075 | 2.3013 | 0.2287 |
| 150 | 7.87 | 47.19 | 3.0422 | 2.4624 | 0.2447 |
| 200 | −6.89 | 58.27 | 3.7807 | 2.6603 | 0.2644 |
| 250 | −24.52 | 69.99 | 4.3871 | 2.7692 | 0.2752 |
| 300 | −44.56 | 82.07 | 4.8982 | 2.8341 | 0.2817 |
| 350 | −66.63 | 94.38 | 5.3384 | 2.8754 | 0.2858 |
| 400 | −90.48 | 106.83 | 5.7243 | 2.9032 | 0.2885 |
| 450 | −115.90 | 119.39 | 6.0674 | 2.9227 | 0.2905 |
| 500 | −142.72 | 132.01 | 6.3762 | 2.9369 | 0.2919 |
| 600 | −200.04 | 157.41 | 6.9134 | 2.9557 | 0.2938 |
| 700 | −261.64 | 182.93 | 7.3700 | 2.9672 | 0.2949 |
| 800 | −326.89 | 208.53 | 7.7667 | 2.9747 | 0.2957 |
| 900 | −395.36 | 234.19 | 8.1174 | 2.9799 | 0.2962 |
| 1000 | −466.69 | 259.89 | 8.4316 | 2.9837 | 0.2965 |

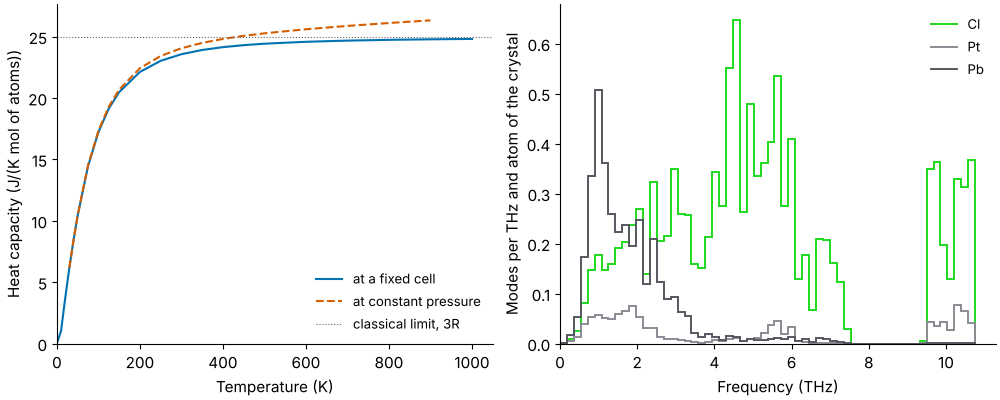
The lattice's heat capacity in S6 (left), and the density of the phonons from which it comes, divided among the elements by their shares of each mode's kinetic energy (right). The curve at constant pressure ends before the strain from warming passes 1.7% in the mean or 3% in one direction.

#### Stiffness

The cell was strained by ±0.6% in each of the six Voigt directions, with shears as engineering strains, and its atoms were relaxed each time. x, y and z are the Cartesian axes in which the conventional cell's unit vectors are a = (1.000, 0.000, 0.000), b = (0.000, 1.000, 0.000), c = (−0.598, 0.000, 0.802). Stresses are in GPa, and positive in tension.

| Strain | xx | yy | zz | yz | xz | xy | Energy (meV/atom) | Largest shift (Å) |
| --- | --- | --- | --- | --- | --- | --- | --- | --- |
| +xx | 0.249 | 0.121 | 0.123 | 0.000 | 0.011 | 0.000 | 0.125 | 0.020 |
| −xx | −0.264 | −0.128 | −0.130 | 0.000 | −0.010 | 0.000 | 0.130 | 0.020 |
| +yy | 0.122 | 0.249 | 0.124 | 0.000 | 0.006 | 0.000 | 0.125 | 0.014 |
| −yy | −0.128 | −0.261 | −0.130 | 0.000 | −0.006 | 0.000 | 0.129 | 0.015 |
| +zz | 0.123 | 0.125 | 0.225 | 0.000 | −0.001 | 0.000 | 0.113 | 0.020 |
| −zz | −0.130 | −0.131 | −0.237 | 0.000 | 0.002 | 0.000 | 0.117 | 0.019 |
| +yz | −0.001 | 0.001 | 0.000 | 0.070 | −0.001 | −0.007 | 0.036 | 0.017 |
| −yz | −0.001 | 0.000 | 0.000 | −0.070 | −0.001 | 0.007 | 0.036 | 0.017 |
| +xz | 0.009 | 0.005 | −0.002 | 0.000 | 0.071 | 0.000 | 0.037 | 0.011 |
| −xz | −0.011 | −0.006 | 0.001 | 0.000 | −0.073 | 0.000 | 0.037 | 0.010 |
| +xy | −0.001 | −0.001 | 0.000 | −0.007 | 0.000 | 0.045 | 0.024 | 0.011 |
| −xy | −0.001 | −0.001 | 0.000 | 0.007 | 0.000 | −0.045 | 0.024 | 0.011 |

Each column of the stiffness is the difference between two such stresses over 0.012. So C₁₁ = (0.249 − (−0.264))/0.012 = 42.7 GPa. Making the matrix symmetric and giving it the relaxed structure's symmetry changes no entry by more than 0.1 GPa.

| C (GPa) | xx | yy | zz | yz | xz | xy |
| --- | --- | --- | --- | --- | --- | --- |
| xx | 42.7 | 20.8 | 21.1 | 0.0 | 1.7 | 0.0 |
| yy | 20.8 | 42.5 | 21.3 | 0.0 | 1.0 | 0.0 |
| zz | 21.1 | 21.3 | 38.5 | 0.0 | −0.2 | 0.0 |
| yz | 0.0 | 0.0 | 0.0 | 11.6 | 0.0 | −1.2 |
| xz | 1.7 | 1.0 | −0.2 | 0.0 | 12.0 | 0.0 |
| xy | 0.0 | 0.0 | 0.0 | −1.2 | 0.0 | 7.6 |

Its least eigenvalue is 7.2 GPa, so it resists every strain. Its inverse is the compliance S, and one over the sum of S's upper left nine entries is the static bulk modulus under even pressure, 27.7 GPa.

#### Grüneisen parameters

The force constants were calculated again in each of the twelve strained cells. A mode with eigenvector e and angular frequency ω then has γᵢ = −⟨e|∂D/∂εᵢ|e⟩/(2ω²) = −∂ln ω/∂εᵢ, where D is the dynamical matrix, and its volume parameter is the mean of γ along x, y and z. The optical modes at Γ are these. Each tensor is given the relaxed structure's symmetry, since a supercell can have less. Modes within 0.005 THz share their mean. No separate long-range electric term is added to the phonons, so the splitting of longitudinal from transverse optical modes is missing at Γ and rough near it.

| Mode | THz | Mostly | γ xx | γ yy | γ zz | γ volume |
| --- | --- | --- | --- | --- | --- | --- |
| 4 | 0.86 | Pb 82% | 3.42 | 1.82 | 0.16 | 1.80 |
| 5 | 0.88 | Pb 82% | 2.22 | 2.23 | 3.26 | 2.57 |
| 6 | 0.96 | Pb 63% | 0.66 | 1.54 | −0.33 | 0.62 |
| 7 | 0.98 | Pb 59% | 3.49 | −3.19 | −1.72 | −0.47 |
| 8 | 1.00 | Pb 83% | 1.71 | 2.83 | 2.24 | 2.26 |
| 9 | 1.02 | Pb 78% | 1.82 | 3.35 | 3.45 | 2.87 |
| 10 | 1.11 | Pb 59% | −0.55 | 0.08 | 3.07 | 0.87 |
| 11 | 1.14 | Pb 54% | 1.39 | −0.19 | 1.62 | 0.94 |
| 12 | 1.17 | Pb 72% | 2.43 | 0.13 | 1.26 | 1.27 |
| 13 | 1.30 | Pb 63% | 2.20 | 1.95 | 1.48 | 1.88 |
| 14 | 1.38 | Cl 56% | 1.16 | 0.76 | 1.93 | 1.28 |
| 15 | 1.44 | Cl 58% | 3.22 | −0.57 | 2.05 | 1.57 |
| 16 | 1.55 | Pb 44% | 0.79 | 1.29 | 0.99 | 1.02 |
| 17 | 1.64 | Pb 66% | 1.90 | 0.75 | 2.55 | 1.73 |
| 18 | 1.64 | Pb 49% | 1.90 | 0.75 | 2.55 | 1.73 |
| 19 | 1.67 | Pb 63% | 1.86 | 0.49 | 0.24 | 0.87 |
| 20 | 1.82 | Cl 53% | 1.29 | 1.64 | 1.11 | 1.34 |
| 21 | 1.89 | Pt 36% | 1.91 | 1.34 | 3.23 | 2.16 |
| 22 | 1.94 | Cl 53% | 0.84 | 0.48 | 1.06 | 0.79 |
| 23 | 1.95 | Cl 79% | 3.11 | 0.77 | 1.30 | 1.72 |
| 24 | 2.10 | Pb 51% | 1.80 | 1.17 | 1.61 | 1.52 |
| 25 | 2.12 | Pb 43% | 1.87 | 2.85 | 2.13 | 2.29 |
| 26 | 2.40 | Cl 70% | 1.79 | 2.05 | 2.31 | 2.05 |
| 27 | 2.43 | Cl 68% | 2.47 | 1.44 | 1.26 | 1.73 |
| 28 | 2.43 | Pb 58% | 2.47 | 1.44 | 1.26 | 1.73 |
| 29 | 2.54 | Cl 50% | 2.17 | 0.81 | 1.08 | 1.35 |
| 30 | 2.81 | Cl 85% | 0.77 | 1.98 | 2.33 | 1.69 |
| 31 | 2.85 | Cl 64% | 2.04 | 1.88 | 1.81 | 1.91 |
| 32 | 2.85 | Cl 82% | 1.87 | 2.15 | 1.18 | 1.73 |
| 33 | 2.91 | Cl 67% | 0.98 | 0.97 | 1.08 | 1.01 |
| 34 | 3.07 | Cl 53% | 1.87 | 1.41 | 1.12 | 1.47 |
| 35 | 3.15 | Cl 85% | 2.06 | 1.60 | 1.16 | 1.61 |
| 36 | 3.20 | Cl 72% | 2.18 | 1.39 | 0.98 | 1.52 |
| 37 | 3.39 | Cl 91% | 2.79 | 1.37 | 0.88 | 1.68 |
| 38 | 3.43 | Cl 80% | 1.65 | 2.31 | 1.47 | 1.81 |
| 39 | 3.72 | Cl 91% | 0.68 | 1.64 | 0.54 | 0.95 |
| 40 | 3.74 | Cl 95% | 0.63 | 1.17 | 1.33 | 1.04 |
| 41 | 3.97 | Cl 92% | 1.69 | 0.76 | 1.06 | 1.17 |
| 42 | 3.97 | Cl 95% | 1.69 | 0.76 | 1.06 | 1.17 |
| 43 | 4.07 | Cl 95% | 1.03 | 0.93 | 1.41 | 1.12 |
| 44 | 4.30 | Cl 94% | 1.06 | 1.08 | 0.79 | 0.98 |
| 45 | 4.33 | Cl 97% | 1.01 | 0.81 | 1.34 | 1.05 |
| 46 | 4.41 | Cl 94% | 0.77 | 0.37 | 0.87 | 0.67 |
| 47 | 4.50 | Cl 94% | 1.37 | 0.64 | 0.78 | 0.93 |
| 48 | 4.52 | Cl 96% | 0.63 | 1.08 | 0.95 | 0.89 |
| 49 | 4.58 | Cl 96% | 0.86 | 0.60 | 0.92 | 0.79 |
| 50 | 4.67 | Cl 93% | 1.31 | 1.45 | 1.96 | 1.57 |
| 51 | 4.68 | Cl 98% | 0.61 | 0.85 | 0.96 | 0.81 |
| 52 | 4.88 | Cl 97% | 0.87 | 0.61 | 0.77 | 0.75 |
| 53 | 4.89 | Cl 98% | 1.15 | 0.10 | 0.57 | 0.61 |
| 54 | 4.97 | Cl 96% | 1.17 | 0.72 | 0.33 | 0.74 |
| 55 | 5.11 | Cl 95% | 1.30 | 0.42 | 1.25 | 0.99 |
| 56 | 5.21 | Cl 96% | 0.87 | 1.52 | 0.62 | 1.00 |
| 57 | 5.28 | Cl 95% | 0.96 | 0.70 | 0.53 | 0.73 |
| 58 | 5.34 | Cl 92% | 0.82 | 1.09 | 0.71 | 0.87 |
| 59 | 5.43 | Cl 95% | 0.90 | 0.70 | 0.75 | 0.79 |
| 60 | 5.50 | Cl 81% | 0.65 | 0.42 | 0.46 | 0.51 |
| 61 | 5.60 | Cl 89% | 0.76 | 0.72 | 0.85 | 0.78 |
| 62 | 5.63 | Cl 92% | 0.65 | 0.68 | 1.19 | 0.84 |
| 63 | 5.73 | Cl 93% | 0.37 | 0.63 | 0.95 | 0.65 |
| 64 | 5.79 | Cl 87% | 0.59 | 0.72 | 0.78 | 0.70 |
| 65 | 6.02 | Cl 93% | 0.52 | 0.79 | 0.54 | 0.62 |
| 66 | 6.09 | Cl 88% | 0.65 | 0.57 | 0.50 | 0.57 |
| 67 | 6.09 | Cl 89% | 0.65 | 0.57 | 0.50 | 0.57 |
| 68 | 6.22 | Cl 95% | 0.54 | 0.52 | 0.85 | 0.64 |
| 69 | 6.71 | Cl 96% | 0.34 | 1.03 | 0.39 | 0.59 |
| 70 | 6.79 | Cl 96% | 0.55 | 0.63 | 0.82 | 0.67 |
| 71 | 6.92 | Cl 97% | 0.50 | 0.73 | 0.94 | 0.72 |
| 72 | 7.20 | Cl 99% | 1.41 | 0.60 | 1.73 | 1.24 |
| 73 | 9.51 | Cl 90% | −0.15 | −0.19 | 0.38 | 0.01 |
| 74 | 9.55 | Cl 88% | −0.17 | −0.19 | 0.38 | 0.01 |
| 75 | 9.79 | Cl 90% | 0.59 | 0.36 | 0.46 | 0.47 |
| 76 | 9.81 | Cl 93% | 0.56 | 0.28 | 0.50 | 0.45 |
| 77 | 9.96 | Cl 80% | 0.52 | 0.44 | 0.46 | 0.48 |
| 78 | 9.98 | Cl 81% | 0.46 | 0.34 | 0.43 | 0.41 |
| 79 | 10.35 | Cl 83% | 0.25 | 0.60 | 0.23 | 0.36 |
| 80 | 10.36 | Cl 79% | 0.33 | 0.53 | 0.23 | 0.36 |
| 81 | 10.39 | Cl 80% | 0.54 | 0.45 | 0.23 | 0.41 |
| 82 | 10.51 | Cl 83% | 0.54 | 0.60 | 0.19 | 0.45 |
| 83 | 10.59 | Cl 93% | 0.37 | 0.50 | 0.23 | 0.37 |
| 84 | 10.69 | Cl 92% | 0.44 | 0.58 | 0.26 | 0.42 |

Over the whole mesh, with the branches numbered by frequency at each wave vector:

| Branch | Range (THz) | Mean γ | Its standard deviation | Heat capacity at 300 K (k) | Mostly |
| --- | --- | --- | --- | --- | --- |
| 1 | 0.05i to 0.68 | 0.75 | 0.77 | 0.992 | Pb 59% |
| 2 | 0.13 to 0.75 | 0.93 | 0.55 | 0.999 | Pb 59% |
| 3 | 0.30 to 0.85 | 1.17 | 0.67 | 0.999 | Pb 58% |
| 4 | 0.77 to 0.88 | 1.26 | 0.49 | 0.999 | Pb 64% |
| 5 | 0.83 to 0.94 | 1.25 | 0.44 | 0.998 | Pb 66% |
| 6 | 0.88 to 0.99 | 1.35 | 0.46 | 0.998 | Pb 67% |
| 7 | 0.93 to 1.06 | 1.42 | 0.47 | 0.998 | Pb 69% |
| 8 | 0.96 to 1.07 | 1.47 | 0.46 | 0.998 | Pb 69% |
| 9 | 1.02 to 1.16 | 1.60 | 0.36 | 0.998 | Pb 68% |
| 10 | 1.07 to 1.20 | 1.67 | 0.45 | 0.997 | Pb 64% |
| 11 | 1.11 to 1.27 | 1.44 | 0.28 | 0.997 | Pb 65% |
| 12 | 1.16 to 1.33 | 1.47 | 0.27 | 0.997 | Pb 63% |
| 13 | 1.26 to 1.45 | 1.61 | 0.25 | 0.996 | Pb 56% |
| 14 | 1.33 to 1.50 | 1.54 | 0.23 | 0.996 | Pb 48% |
| 15 | 1.41 to 1.58 | 1.60 | 0.34 | 0.995 | Pb 49% |
| 16 | 1.51 to 1.67 | 1.59 | 0.32 | 0.995 | Pb 45% |
| 17 | 1.57 to 1.71 | 1.64 | 0.29 | 0.994 | Cl 46% |
| 18 | 1.66 to 1.78 | 1.37 | 0.42 | 0.994 | Pb 52% |
| 19 | 1.68 to 1.87 | 1.48 | 0.41 | 0.993 | Pb 44% |
| 20 | 1.78 to 1.91 | 1.63 | 0.30 | 0.993 | Cl 48% |
| 21 | 1.83 to 2.04 | 1.61 | 0.27 | 0.992 | Cl 45% |
| 22 | 1.92 to 2.06 | 1.45 | 0.25 | 0.992 | Cl 46% |
| 23 | 1.94 to 2.14 | 1.46 | 0.25 | 0.991 | Cl 47% |
| 24 | 2.06 to 2.17 | 1.54 | 0.20 | 0.990 | Cl 51% |
| 25 | 2.11 to 2.34 | 1.63 | 0.23 | 0.990 | Cl 48% |
| 26 | 2.23 to 2.40 | 1.60 | 0.15 | 0.988 | Cl 53% |
| 27 | 2.32 to 2.45 | 1.63 | 0.21 | 0.988 | Cl 55% |
| 28 | 2.39 to 2.51 | 1.70 | 0.20 | 0.987 | Cl 60% |
| 29 | 2.44 to 2.67 | 1.56 | 0.19 | 0.987 | Cl 58% |
| 30 | 2.54 to 2.80 | 1.50 | 0.18 | 0.985 | Cl 66% |
| 31 | 2.62 to 2.85 | 1.58 | 0.30 | 0.984 | Cl 61% |
| 32 | 2.71 to 2.92 | 1.37 | 0.22 | 0.983 | Cl 79% |
| 33 | 2.90 to 3.04 | 1.55 | 0.20 | 0.982 | Cl 78% |
| 34 | 2.94 to 3.09 | 1.52 | 0.10 | 0.981 | Cl 74% |
| 35 | 3.07 to 3.27 | 1.78 | 0.13 | 0.979 | Cl 80% |
| 36 | 3.10 to 3.31 | 1.74 | 0.13 | 0.978 | Cl 79% |
| 37 | 3.28 to 3.43 | 1.57 | 0.08 | 0.976 | Cl 83% |
| 38 | 3.36 to 3.48 | 1.63 | 0.07 | 0.975 | Cl 87% |
| 39 | 3.68 to 3.82 | 0.94 | 0.05 | 0.971 | Cl 90% |
| 40 | 3.70 to 3.87 | 0.96 | 0.05 | 0.970 | Cl 92% |
| 41 | 3.94 to 4.13 | 1.15 | 0.09 | 0.966 | Cl 94% |
| 42 | 3.96 to 4.18 | 1.11 | 0.11 | 0.965 | Cl 95% |
| 43 | 4.08 to 4.34 | 0.91 | 0.10 | 0.963 | Cl 96% |
| 44 | 4.26 to 4.38 | 0.87 | 0.07 | 0.961 | Cl 96% |
| 45 | 4.31 to 4.42 | 0.92 | 0.08 | 0.960 | Cl 96% |
| 46 | 4.35 to 4.49 | 0.99 | 0.12 | 0.959 | Cl 96% |
| 47 | 4.44 to 4.54 | 0.99 | 0.09 | 0.958 | Cl 96% |
| 48 | 4.50 to 4.60 | 0.98 | 0.10 | 0.957 | Cl 96% |
| 49 | 4.56 to 4.64 | 0.86 | 0.08 | 0.956 | Cl 96% |
| 50 | 4.60 to 4.74 | 0.90 | 0.17 | 0.955 | Cl 96% |
| 51 | 4.67 to 4.90 | 1.00 | 0.14 | 0.953 | Cl 96% |
| 52 | 4.83 to 4.93 | 0.77 | 0.10 | 0.951 | Cl 97% |
| 53 | 4.89 to 5.02 | 0.81 | 0.10 | 0.949 | Cl 96% |
| 54 | 4.96 to 5.09 | 0.92 | 0.09 | 0.948 | Cl 95% |
| 55 | 5.09 to 5.25 | 0.87 | 0.11 | 0.945 | Cl 94% |
| 56 | 5.12 to 5.32 | 0.94 | 0.09 | 0.944 | Cl 95% |
| 57 | 5.19 to 5.45 | 0.81 | 0.10 | 0.942 | Cl 91% |
| 58 | 5.26 to 5.47 | 0.70 | 0.09 | 0.940 | Cl 89% |
| 59 | 5.43 to 5.57 | 0.68 | 0.12 | 0.938 | Cl 90% |
| 60 | 5.49 to 5.61 | 0.64 | 0.08 | 0.937 | Cl 90% |
| 61 | 5.53 to 5.70 | 0.72 | 0.09 | 0.935 | Cl 90% |
| 62 | 5.62 to 5.73 | 0.75 | 0.07 | 0.934 | Cl 90% |
| 63 | 5.68 to 5.90 | 0.76 | 0.09 | 0.932 | Cl 91% |
| 64 | 5.78 to 5.96 | 0.65 | 0.10 | 0.929 | Cl 90% |
| 65 | 5.91 to 6.07 | 0.69 | 0.09 | 0.927 | Cl 91% |
| 66 | 5.95 to 6.09 | 0.58 | 0.07 | 0.926 | Cl 89% |
| 67 | 6.06 to 6.45 | 0.71 | 0.10 | 0.922 | Cl 93% |
| 68 | 6.21 to 6.52 | 0.67 | 0.07 | 0.918 | Cl 94% |
| 69 | 6.52 to 6.83 | 0.67 | 0.09 | 0.910 | Cl 95% |
| 70 | 6.75 to 6.92 | 0.61 | 0.10 | 0.906 | Cl 95% |
| 71 | 6.88 to 7.10 | 0.80 | 0.07 | 0.902 | Cl 96% |
| 72 | 7.03 to 7.40 | 1.07 | 0.10 | 0.895 | Cl 97% |
| 73 | 9.50 to 9.57 | 0.03 | 0.01 | 0.827 | Cl 89% |
| 74 | 9.52 to 9.58 | 0.00 | 0.01 | 0.826 | Cl 89% |
| 75 | 9.78 to 9.82 | 0.46 | 0.01 | 0.818 | Cl 90% |
| 76 | 9.80 to 9.84 | 0.46 | 0.01 | 0.817 | Cl 92% |
| 77 | 9.93 to 10.06 | 0.46 | 0.01 | 0.812 | Cl 82% |
| 78 | 9.98 to 10.11 | 0.42 | 0.02 | 0.809 | Cl 82% |
| 79 | 10.31 to 10.36 | 0.37 | 0.01 | 0.801 | Cl 81% |
| 80 | 10.31 to 10.38 | 0.37 | 0.01 | 0.800 | Cl 80% |
| 81 | 10.39 to 10.52 | 0.38 | 0.02 | 0.797 | Cl 82% |
| 82 | 10.48 to 10.58 | 0.39 | 0.02 | 0.793 | Cl 83% |
| 83 | 10.59 to 10.68 | 0.42 | 0.02 | 0.790 | Cl 91% |
| 84 | 10.68 to 10.75 | 0.42 | 0.01 | 0.787 | Cl 89% |

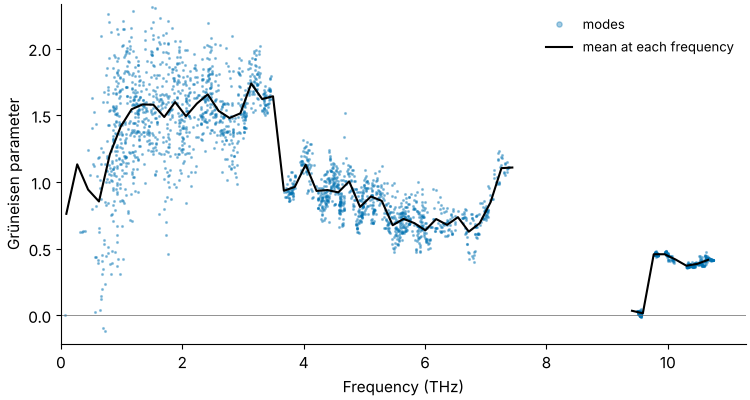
The volume Grüneisen parameters of 2,500 modes of S6 picked at random from the mesh, of which 13 lie outside the plot. A positive one softens as the crystal swells. Modes with a negative one hold 0.6% of the heat capacity at 300 K.

#### Expansion to first order

Warming at a fixed cell builds up a thermal pressure, positive in compression, whose slope with temperature is Σ c·γᵢ/V over the modes, where c is a mode's heat capacity. Letting the cell yield turns that into α = S·Σ c·γ/V. At 300 K, Cv = 2.8341 k per atom and V = 26.151 Å³ per atom, so Cv/V = 1.4963 MPa/K.

| Direction | γ, weighted by heat capacity | Thermal pressure's slope (MPa/K) | α (10⁻⁶/K) |
| --- | --- | --- | --- |
| xx | 1.239 | 1.853 | 27.76 |
| yy | 0.938 | 1.403 | 7.63 |
| zz | 1.086 | 1.625 | 22.86 |
| yz | 0.000 | 0.000 | 0.00 |
| xz | 0.159 | 0.238 | 15.70 |
| xy | 0.000 | 0.000 | 0.00 |

The first three add up to a volume coefficient of 58.2×10⁻⁶/K, and the shears are engineering strains. The tensor's principal values are 7.6, 17.1, 33.5×10⁻⁶/K. Zero-point motion alone swells the static cell by 0.49% in volume. The heat capacity at constant pressure adds T·V·α·C·α, which is 0.0585 k per atom at 300 K.

| T (K) | γ = αBV/Cv | α along a (10⁻⁶/K) | along b | along c | α volume | Volume over the static one (%) | Cp (J/(K mol of atoms)) |
| --- | --- | --- | --- | --- | --- | --- | --- |
| 30 | 1.393 | 11.06 | −0.10 | 5.57 | 19.69 | 0.509 | 6.168 |
| 40 | 1.378 | 14.38 | 0.95 | 7.75 | 26.55 | 0.532 | 8.411 |
| 50 | 1.345 | 17.00 | 1.97 | 9.38 | 32.12 | 0.562 | 10.437 |
| 75 | 1.262 | 21.29 | 3.92 | 12.16 | 41.80 | 0.655 | 14.498 |
| 100 | 1.203 | 23.65 | 5.13 | 13.85 | 47.53 | 0.768 | 17.326 |
| 125 | 1.164 | 25.05 | 5.92 | 14.91 | 51.07 | 0.891 | 19.292 |
| 150 | 1.136 | 25.93 | 6.45 | 15.61 | 53.38 | 1.022 | 20.679 |
| 200 | 1.104 | 26.94 | 7.08 | 16.42 | 56.04 | 1.296 | 22.420 |
| 250 | 1.087 | 27.45 | 7.43 | 16.84 | 57.44 | 1.580 | 23.419 |
| 300 | 1.077 | 27.75 | 7.63 | 17.09 | 58.24 | 1.870 | 24.050 |
| 350 | 1.071 | 27.94 | 7.76 | 17.24 | 58.75 | 2.162 | 24.485 |
| 400 | 1.067 | 28.06 | 7.85 | 17.34 | 59.09 | 2.457 | 24.806 |
| 450 | 1.064 | 28.15 | 7.91 | 17.41 | 59.32 | 2.753 | 25.057 |
| 500 | 1.062 | 28.21 | 7.95 | 17.46 | 59.50 | 3.050 | 25.263 |
| 600 | 1.059 | 28.30 | 8.01 | 17.53 | 59.72 | 3.646 | 25.596 |
| 700 | 1.058 | 28.35 | 8.05 | 17.57 | 59.86 | 4.244 | 25.867 |
| 800 | 1.056 | 28.38 | 8.07 | 17.60 | 59.95 | 4.843 | 26.104 |
| 900 | 1.056 | 28.40 | 8.09 | 17.62 | 60.01 | 5.443 | 26.322 |

Under 30 K the mesh is too coarse for the few modes that count. By 1000 K the strain from warming has passed 1.7% in the mean or 3% in one direction, and a theory of first order gives no value.

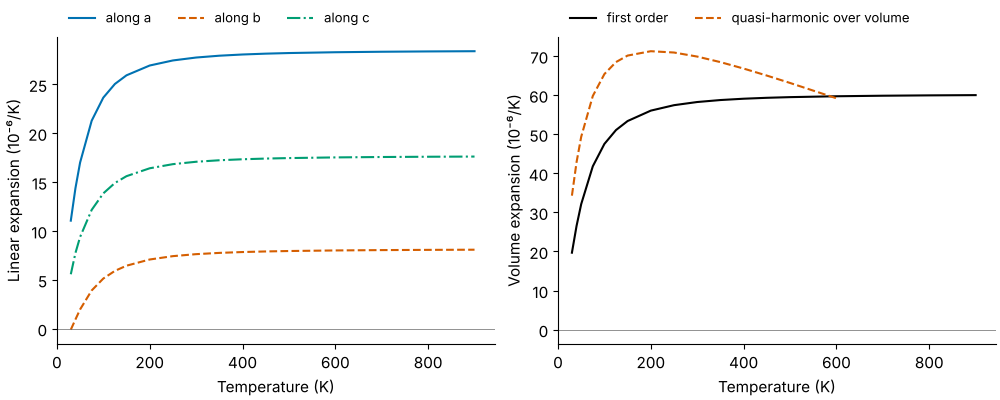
The coefficients of thermal expansion of S6, along the conventional cell's axes to first order (left) and of its volume (right). The first-order curves end before the strain from warming passes 1.7% in the mean or 3% in one direction. The quasi-harmonic curve ends where its least free energy leaves the volumes in the fit, or at 1,000 K.

#### The quasi-harmonic approximation over volume

At each of these volumes the cell's shape and the atoms were relaxed in the static potential, and the phonons were calculated again. Energies are in meV per atom, the static one being measured from the static minimum.

| Change (%) | Volume (Å³/atom) | Static energy | Static pressure (GPa) | Lowest mode (THz) | Mean (THz) | Phonons' free energy at 0 K | 300 K | 600 K | 900 K | In the fit |
| --- | --- | --- | --- | --- | --- | --- | --- | --- | --- | --- |
| −3.5 | 25.235 | 3.00 | 1.095 | 0.00i | 4.561 | 28.29 | −41.44 | −193.99 | −386.32 | no |
| −2.0 | 25.628 | 0.95 | 0.589 | 0.04i | 4.490 | 27.86 | −43.22 | −197.46 | −391.51 | no |
| −1.0 | 25.889 | 0.23 | 0.287 | 0.04i | 4.457 | 27.65 | −43.79 | −198.56 | −393.14 | no |
| 0.0 | 26.151 | 0.00 | 0.000 | 0.05i | 4.423 | 27.44 | −44.56 | −200.05 | −395.37 | yes |
| 1.0 | 26.412 | 0.22 | −0.266 | 0.07i | 4.387 | 27.21 | −45.47 | −201.84 | −398.04 | yes |
| 2.0 | 26.674 | 0.86 | −0.510 | 0.08i | 4.345 | 26.96 | −46.80 | −204.45 | −401.94 | yes |
| 3.5 | 27.066 | 2.49 | −0.825 | 0.08i | 4.298 | 26.67 | −48.05 | −206.88 | −405.58 | yes |
| 5.0 | 27.458 | 4.84 | −1.091 | 0.09i | 4.255 | 26.40 | −49.35 | −209.44 | −409.40 | yes |
| 7.0 | 27.981 | 8.90 | −1.387 | 0.11i | 4.202 | 26.07 | −51.14 | −212.96 | −414.66 | no |
| 9.5 | 28.635 | 15.14 | −1.653 | 0.14i | 4.149 | 25.74 | −53.25 | −217.08 | −420.78 | no |

Modes that are imaginary or under 0.1 THz are left out of the sums, and take their entropy with them. So the fit uses the longest run of volumes round the static one in which a real lowest mode keeps a third of its frequency, the share that is left out changes by under 0.05%, the cell relaxed, and the results lie on smooth curves.

The static energy is fitted by a third-order Birch–Murnaghan curve, which gives the calculated pressures within 0.01 GPa, and the phonons' free energy by a parabola, which misses it at 300 K by at most 0.150 meV per atom. Their sum F is least at the equilibrium volume. There B = V·∂²F/∂V², α = (∂s/∂V)/B with s the entropy, and Cp = Cv + T·V·B·α².

| T (K) | Volume (Å³/atom) | B (GPa) | α volume (10⁻⁶/K) | The same to first order | Cp (J/(K mol of atoms)) |
| --- | --- | --- | --- | --- | --- |
| 0 | 26.2948 | 27.7 | 0.0 | 0.0 | 0.000 |
| 50 | 26.3295 | 27.6 | 49.4 | 32.1 | 10.548 |
| 75 | 26.3658 | 27.5 | 59.8 | 41.8 | 14.635 |
| 100 | 26.4073 | 27.4 | 65.4 | 47.5 | 17.482 |
| 125 | 26.4514 | 27.4 | 68.5 | 51.1 | 19.462 |
| 150 | 26.4975 | 27.3 | 70.1 | 53.4 | 20.861 |
| 200 | 26.5913 | 27.2 | 71.2 | 56.0 | 22.615 |
| 250 | 26.6861 | 27.1 | 70.9 | 57.4 | 23.616 |
| 300 | 26.7803 | 27.0 | 69.9 | 58.2 | 24.240 |
| 350 | 26.8731 | 27.0 | 68.5 | 58.8 | 24.656 |
| 400 | 26.9643 | 27.0 | 66.8 | 59.1 | 24.950 |
| 450 | 27.0532 | 27.1 | 65.0 | 59.3 | 25.165 |
| 500 | 27.1402 | 27.2 | 63.1 | 59.5 | 25.326 |
| 600 | 27.3065 | 27.5 | 59.2 | 59.7 | 25.544 |

By 700 K the least free energy has left the volumes in the fit, and no value is given.

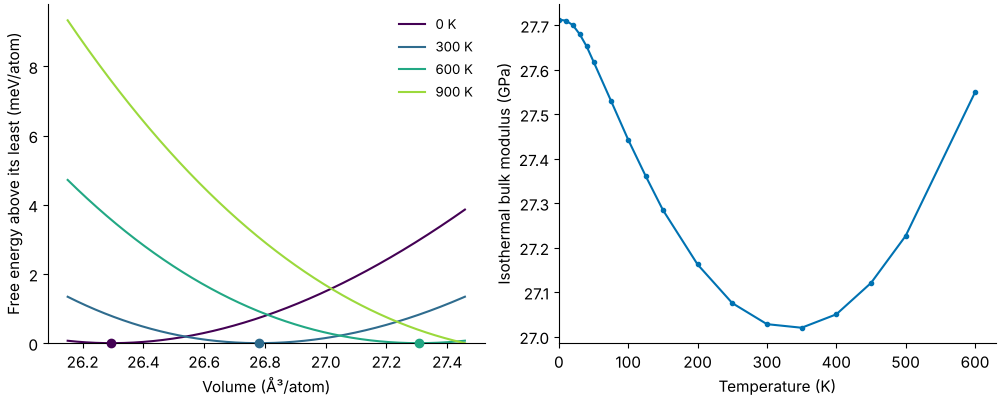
The fitted quasi-harmonic free energy of S6 against volume, each curve measured from its own lowest value, with a dot on each minimum that lies inside the range (left). The bulk modulus is the curvature at the minimum (right).

#### Error bars

The first-order calculation was repeated with a supercell of 112 atoms, a mesh of 6×6×6 and strains of ±1.0%. Its lowest mode is 0.35i THz. At 300 K the two runs give the following.

| Run | α along a (10⁻⁶/K) | along b | along c | α volume | γ = αBV/Cv | Static B (GPa) | Cp (J/(K mol of atoms)) | Entropy (J/(K mol of atoms)) |
| --- | --- | --- | --- | --- | --- | --- | --- | --- |
| Main | 27.75 | 7.63 | 17.09 | 58.24 | 1.08 | 27.68 | 24.05 | 40.73 |
| Repeated | 29.43 | 5.68 | 16.02 | 61.52 | 1.13 | 27.40 | 24.09 | 40.75 |

The potential was tested against r²SCAN+rVV10 in a cell of 28 atoms of S6, at rest and with every atom moved at random by about 0.06 Å along each axis, one way and then the opposite way. The part of the forces that changes sign is harmonic, and the part that keeps its sign is anharmonic.

| Part | DFT's rms force (eV/Å) | The potential's over DFT's, by least squares | Rms miss |
| --- | --- | --- | --- |
| Harmonic | 0.4365 | 1.01 | 7% |
| Anharmonic | 0.0571 | 0.96 | 9% |

Scaling each set of constants to match DFT gives a further row. The expansion goes as the cubic constants over the square of the harmonic ones, γ as their plain ratio, B as the harmonic ones, and the entropy as −1.5R times their logarithm.

| Value | Source | Arithmetic | Change |
| --- | --- | --- | --- |
| Volume expansion, first order (10⁻⁶/K) | supercell, mesh and strain | 61.52 − 58.24 | 3.28 |
| Volume expansion, first order (10⁻⁶/K) | the two theories | 69.87 − 58.24 | 11.63 |
| Volume expansion, first order (10⁻⁶/K) | the potential against DFT | 58.24 × (1.01²/0.96 − 1) | 3.65 |
| Volume expansion, quasi-harmonic over volume (10⁻⁶/K) | the two theories | 58.24 − 69.87 | −11.63 |
| Volume expansion, quasi-harmonic over volume (10⁻⁶/K) | the potential against DFT | 69.87 × (1.01²/0.96 − 1) | 4.37 |
| Grüneisen parameter, αBV/Cv | supercell, mesh and strain | 1.13 − 1.08 | 0.05 |
| Grüneisen parameter, αBV/Cv | the two theories | 11.63 × 0.0185, which is BV/Cv in 10⁶ K | 0.22 |
| Grüneisen parameter, αBV/Cv | the potential against DFT | 1.08 × (1.01/0.96 − 1) | 0.06 |
| Cp (J/(K mol of atoms)) | supercell, mesh and strain | 24.09 − 24.05 | 0.04 |
| Cp (J/(K mol of atoms)) | the expansion's bar | 2 × 12.62/58.24 × 0.49, which is Cp − Cv | 0.21 |
| Vibrational entropy (J/(K mol of atoms)) | supercell, mesh and strain | 40.75 − 40.73 | 0.02 |
| Vibrational entropy (J/(K mol of atoms)) | the potential against DFT | 1.5R × ln 1.01 | 0.12 |
| Static bulk modulus (GPa) | supercell, mesh and strain | 27.40 − 27.68 | −0.28 |
| Static bulk modulus (GPa) | the potential against DFT | 27.68 × (1/1.01 − 1) | −0.27 |
| Bulk modulus, quasi-harmonic over volume (GPa) | the potential against DFT | 27.03 × (1/1.01 − 1) | −0.27 |

A value's bar is the root of the sum of the squares of its changes, and at least one in the last place that is printed.

### The polymorph's values

| At 300 K | Value | Error bar | The bar covers |
| --- | --- | --- | --- |
| Volume expansion, first order (10⁻⁶/K) | 58.2 | ±12.6 | supercell, mesh and strain; the two theories; the potential against DFT |
| Volume expansion, quasi-harmonic over volume (10⁻⁶/K) | 69.9 | ±12.4 | the two theories; the potential against DFT |
| Grüneisen parameter, αBV/Cv | 1.08 | ±0.23 | supercell, mesh and strain; the two theories; the potential against DFT |
| Cp (J/(K mol of atoms)) | 24.05 | ±0.21 | supercell, mesh and strain; the expansion's bar |
| Vibrational entropy (J/(K mol of atoms)) | 40.73 | ±0.12 | supercell, mesh and strain; the potential against DFT |
| Static bulk modulus (GPa) | 27.7 | ±0.4 | supercell, mesh and strain; the potential against DFT |
| Bulk modulus, quasi-harmonic over volume (GPa) | 27.0 | ±0.3 | the potential against DFT |
| Cp (J/(g K)) | 0.287 | ±0.003 | supercell, mesh and strain; the expansion's bar |
| Debye temperature of the hot limit, from the mean square frequency (K) | 329 | not calculated | nothing |

The linear expansion of S6 at 300 K, to first order and in 10⁻⁶/K, is:

| Run | Along a | Along b | Along c | Least principal value | Middle | Greatest |
| --- | --- | --- | --- | --- | --- | --- |
| Main | 27.8 | 7.6 | 17.1 | 7.6 | 17.1 | 33.5 |
| Repeated with other settings | 29.4 | 5.7 | 16.0 | 5.7 | 15.9 | 40.0 |

As a test, six supercells were drawn from the harmonic phonons' own distribution of displacements, with zero-point motion. This is the rms force that the harmonic constants miss in them, as a share of the whole, at the first of 100, 300 and 600 K where it passes 40%. A large share need not shift an element's mean frequency much.

| T (K) | All atoms of S6 | Cl | Pt | Pb |
| --- | --- | --- | --- | --- |
| 300 | 31% | 32% | 19% | 44% |
| 600 | 44% | 44% | 27% | 58% |

No bar covers anharmonicity beyond the quasi-harmonic level or the functional's error. The test against DFT enters only as overall ratios of the forces in a fixed cell, and strains nothing, so the potential's error can be far over these bars, most of all in the bulk modulus. With the force constants interpolated between the supercell's own wave vectors, S6 has imaginary modes down to 0.06i THz, which are left out of any sum that meets them. At q = (−1/9, 0, 1/9) in the conventional cell's reciprocal axes, interpolation gives 0.06i THz, and a supercell that holds that wave vector gives 0.14 THz. So that mode is an artefact of the interpolation. In S6 44% of the rms force at 600 K isn't harmonic, so its values at that temperature and above are rough. For Pb in S6 44% of the rms force isn't harmonic at 300 K, so that element's motion is rough from there. No separate long-range electric term is added to the phonons, so the splitting of longitudinal from transverse optical modes is missing at Γ and rough near it. Values above room temperature assume that the phase survives.

The quasi-harmonic bulk modulus rises on warming here, which is suspect. The scan over volume keeps the shape of least static energy at each volume, and not that of least free energy. In another structure, where that was tested by freeing all six strains, it had left the expansion above 300 K too low. So the quasi-harmonic values are rough, most of all when hot.

## Optical properties of PtPb3Cl10 in polymorph S6

It is one ordered structure, in space group Cc.

#### Set-up

The cell has 28 atoms, and these vectors in Å, which fix the axes x, y and z and all fractional coordinates: a₁ = (7.6949, -5.6396, 0.0100); a₂ = (7.6949, 5.6396, 0.0100); a₃ = (1.3153, -5.6396, 8.5833). The ground state is that of r²SCAN+rVV10 in VASP, at 600 eV on a 3×3×3 mesh, with 272 valence electrons.

```
       N       E                     dE             d eps       ncg     rms          rms(c)
DAV:   1    -0.582680723511E+03   -0.58268E+03   -0.51825E+00  4005   0.125E+01    0.731E+00
DAV:   2    -0.582683658169E+03   -0.29347E-02   -0.39255E-01  5685   0.337E+00    0.231E+00
DAV:   3    -0.582689893390E+03   -0.62352E-02   -0.42940E-02  4830   0.100E+00    0.135E+00
DAV:   4    -0.582691292725E+03   -0.13993E-02   -0.68948E-03  4125   0.383E-01    0.436E-01
DAV:   5    -0.582691565384E+03   -0.27266E-03   -0.14211E-03  5565   0.169E-01    0.267E-01
DAV:   6    -0.582691569939E+03   -0.45553E-05   -0.27588E-04  5010   0.815E-02    0.150E-01
DAV:   7    -0.582691579995E+03   -0.10055E-04   -0.52838E-05  4050   0.212E-02    0.835E-02
DAV:   8    -0.582691580544E+03   -0.54940E-06   -0.38232E-06  2100   0.169E-02
   1 F= -.58269158E+03 E0= -.58269158E+03  d E =-.394522E-77
```

Its density was then held while many empty bands were found on other meshes. ε₂ is the sum of the squared dipoles of all the vertical transitions at each energy, integrated by tetrahedra, and ε₁ follows from it by the Kramers–Kronig relation. This treats electrons and holes as independent, so it has no excitons, no local fields and no transitions that need a phonon. These are the optical run's main settings.

```
ENCUT = 600
NBANDS = 350
ISMEAR = -5
SIGMA = 0.03
METAGGA = R2SCAN
LUSE_VDW = True
BPARAM = 11.95
CPARAM = 0.0093
ICHARG = 11
LOPTICS = True
OMEGAMAX = 120
NEDOS = 12001
CSHIFT = 1e-06
```

#### Convergence

On the 3×3×3 mesh VASP's real part begins with the static tensor:

```
  frequency dependent      REAL DIELECTRIC FUNCTION (independent particle, no local field effects) density-density
     E(ev)        X           Y           Z          XY          YZ          ZX
    0.000000    5.143240    5.189678    4.936949    0.000000    0.000000   -0.067748
```

On the 4×4×4 mesh VASP's real part begins with the static tensor:

```
  frequency dependent      REAL DIELECTRIC FUNCTION (independent particle, no local field effects) density-density
     E(ev)        X           Y           Z          XY          YZ          ZX
    0.000000    5.137343    5.185056    4.930611    0.000000    0.000000   -0.066767
```

| Mesh | Distinct points | Bands | Complete to (eV) | Least direct gap (eV) | ε₁(0) along x | Along y | Along z | Mean |
| --- | --- | --- | --- | --- | --- | --- | --- | --- |
| 3×3×3 | 10 | 360 | 24.61 | 2.105 | 5.143 | 5.190 | 4.937 | 5.090 |
| 4×4×4 | 24 | 360 | 24.36 | 2.102 | 5.137 | 5.185 | 4.931 | 5.084 |

A run is complete up to its top band's lowest level, measured from the valence top. VASP rounds the number of bands up to suit its processors, so two meshes can have unlike numbers. The finer mesh is the one used from here on. As a check, the static limit was also summed directly from the dipoles at the mesh's points, as ε = 1 + (8π e²/V) Σ w r²/ΔE, where r² is the squared dipole as a mean over x, y and z, with e² = 14.400 eV Å, V = 744.82 Å³ and w each point's weight with its spins. That gives 5.085, against 5.084 from VASP. Up to 22 eV, where both runs are complete, this sum is 5.016 on the coarser mesh and 5.016 on the finer. The table shows how this sum and the oscillator strengths build up with the transitions' energy.

| Up to (eV) | ε₁(0) so far | Electrons' worth of strength |
| --- | --- | --- |
| 3 | 1.247 | 0.95 |
| 4 | 1.684 | 3.78 |
| 5 | 2.138 | 9.00 |
| 6 | 3.067 | 24.22 |
| 7 | 3.556 | 35.23 |
| 8 | 3.759 | 41.27 |
| 9 | 3.850 | 44.81 |
| 10 | 3.962 | 50.35 |
| 12 | 4.397 | 78.90 |
| 14 | 4.670 | 103.42 |
| 16 | 4.822 | 121.79 |
| 18 | 4.914 | 136.05 |
| 20 | 4.966 | 146.09 |
| 22 | 5.016 | 157.86 |
| 24 | 5.037 | 163.73 |
| 26 | 5.048 | 167.46 |
| 28 | 5.054 | 169.82 |
| 30 | 5.058 | 171.55 |
| all | 5.085 | 192.86 |

A complete set of bands would give about the cell's 272 electrons, so 79 are missing, all in transitions above 24.36 eV. One electron's strength at the energy ΔE adds (4π e² ħ²/mV)/ΔE² = 1.85 eV²/ΔE² to the static permittivity. So the permittivity here is too low, by at most 79 × 1.85/24.36² = 0.25, and by less as far as those transitions lie higher.

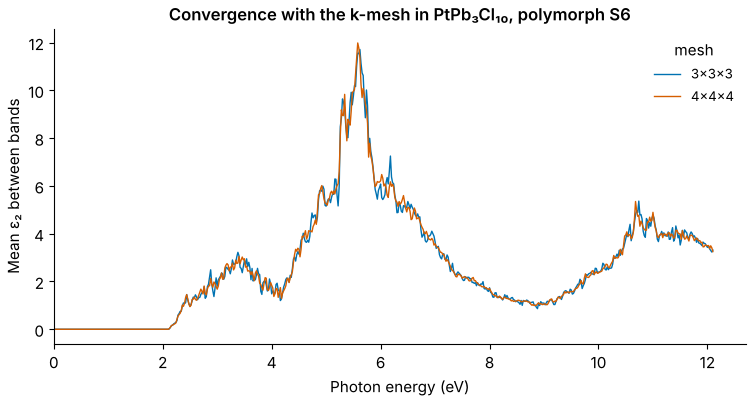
The mean ε₂ of transitions between bands on each k-mesh, as calculated, with no shift and no further smoothing.

#### The gap

The band edges were sought on the finer mesh and in a further run at the held density, at Γ and at the band edges' own points. These are VASP's levels in eV round the gap, where the edges and the least direct gap lie.

```
 k-point     2 :      -0.4582    0.4582   -0.4582
  band No.  band energies     occupation
    135       0.7301      2.00000
    136       0.8919      2.00000
    137       3.0276      0.00000
    138       3.0430      0.00000
 k-point     3 :       0.0000    0.0000    0.5000
  band No.  band energies     occupation
    135       0.7527      2.00000
    136       0.7527      2.00000
    137       2.9120      0.00000
    138       2.9121      0.00000
 k-point     1 :       0.2500    0.2500    0.5000
  band No.  band energies     occupation
    135       0.7496      2.00000
    136       0.8200      2.00000
    137       2.9219      0.00000
    138       2.9925      0.00000
```

So r²SCAN+rVV10 has the valence top at (-0.458, 0.458, -0.458) and the conduction bottom at (0, 0, 0.5), and its gap is 2.9120 − 0.8919 = 2.020 eV. The least direct gap is 2.102 eV, at (0.25, 0.25, 0.5).

A semilocal functional tends to make gaps too narrow, so the levels were calculated again in the hybrid HSE06. A gap needs fewer k-points than a spectrum does. It was run at 500 eV on a 2×2×2 mesh, with the band edges' own points added at no weight where the mesh lacks them. r²SCAN was run first with the same settings and no rVV10, to give the starting orbitals and a gap to compare with.

```
 k-point     7 :      -0.4582    0.4582   -0.4582
  band No.  band energies     occupation
    135       0.7387      2.00000
    136       0.8999      2.00000
    137       3.0459      0.00000
    138       3.0610      0.00000
 k-point     5 :       0.0000    0.0000    0.5000
  band No.  band energies     occupation
    135       0.7623      2.00000
    136       0.7623      2.00000
    137       2.9322      0.00000
    138       2.9322      0.00000
 k-point     1 :       0.0000    0.0000    0.0000
  band No.  band energies     occupation
    135       0.7772      2.00000
    136       0.8668      2.00000
    137       2.9827      0.00000
    138       3.0231      0.00000
```

Its gap is 2.9322 − 0.8999 = 2.032 eV, and its least direct gap among these few points 2.116 eV. The hybrid then took these settings and cycles.

```
ENCUT = 500
NBANDS = 150
GGA = PE
LHFCALC = True
HFSCREEN = 0.20787
PRECFOCK = Fast
```

```
       N       E                     dE             d eps       ncg     rms          rms(c)
DAV:   1    -0.116737363998E+03   -0.11674E+03   -0.16736E+01  3165   0.426E+01    0.467E+00
DAV:   2    -0.116622975157E+03    0.11439E+00   -0.76208E-01  3465   0.517E+00    0.390E+00
DAV:   3    -0.116488562501E+03    0.13441E+00   -0.18649E-01  3375   0.398E+00    0.314E+00
DAV:   4    -0.116440729631E+03    0.47833E-01   -0.74784E-02  3015   0.252E+00    0.241E+00
DAV:   5    -0.116423282875E+03    0.17447E-01   -0.23632E-02  2175   0.148E+00    0.177E+00
DAV:   6    -0.116416958233E+03    0.63246E-02   -0.10779E-02  2490   0.866E-01    0.130E+00
DAV:   7    -0.116414625048E+03    0.23332E-02   -0.36042E-03  2160   0.510E-01    0.953E-01
DAV:   8    -0.116413655632E+03    0.96942E-03   -0.11884E-03  1680   0.307E-01    0.707E-01
DAV:   9    -0.116413241851E+03    0.41378E-03   -0.58170E-04  1275   0.214E-01    0.525E-01
DAV:  10    -0.116413051055E+03    0.19080E-03   -0.35267E-04  1185   0.158E-01
   1 F= -.11641305E+03 E0= -.11641305E+03  d E =-.495818-117
```

These are its levels at every point that was run.

```
 k-point     1 :       0.0000    0.0000    0.0000
  band No.  band energies     occupation
    135       0.2853      2.00000
    136       0.4189      2.00000
    137       3.3234      0.00000
    138       3.3773      0.00000
 k-point     2 :       0.5000    0.0000    0.0000
  band No.  band energies     occupation
    135       0.1983      2.00000
    136       0.3058      2.00000
    137       3.3453      0.00000
    138       3.4191      0.00000
 k-point     3 :       0.0000    0.5000    0.0000
  band No.  band energies     occupation
    135       0.2009      2.00000
    136       0.4202      2.00000
    137       3.4003      0.00000
    138       3.4554      0.00000
 k-point     4 :       0.5000    0.5000    0.0000
  band No.  band energies     occupation
    135       0.2281      2.00000
    136       0.2281      2.00000
    137       3.4431      0.00000
    138       3.4431      0.00000
 k-point     5 :       0.0000    0.0000    0.5000
  band No.  band energies     occupation
    135       0.2028      2.00000
    136       0.2028      2.00000
    137       3.2695      0.00000
    138       3.2695      0.00000
 k-point     6 :       0.5000    0.5000    0.5000
  band No.  band energies     occupation
    135       0.1974      2.00000
    136       0.4412      2.00000
    137       3.4023      0.00000
    138       3.4125      0.00000
 k-point     7 :      -0.4582    0.4582   -0.4582
  band No.  band energies     occupation
    135       0.1970      2.00000
    136       0.4414      2.00000
    137       3.3999      0.00000
    138       3.4207      0.00000
```

The valence top lies at (-0.458, 0.458, -0.458) and the conduction bottom at (0, 0, 0.5), so the gap is 3.2695 − 0.4414 = 2.828 eV. Among these points the least direct gap is 2.905 eV, at Γ. At the same settings the hybrid thus changes the gap by +0.796 eV. Those settings, with no rVV10, a lower cutoff and fewer points, take the gap from r²SCAN+rVV10's 2.020 to 2.032 eV, which no error bar here covers. Against the gap of the spectrum's own bands, HSE06's lies 2.8281 − 2.0201 = 0.8080 eV higher. Moving all their empty levels up by that puts their least direct gap at 2.102 + 0.808 = 2.91 eV.

For an error bar both were run again on a 1×1×1 mesh. First r²SCAN, then HSE06:

```
 k-point     2 :      -0.4582    0.4582   -0.4582
  band No.  band energies     occupation
    135       0.7416      2.00000
    136       0.9003      2.00000
    137       3.0489      0.00000
    138       3.0631      0.00000
 k-point     3 :       0.0000    0.0000    0.5000
  band No.  band energies     occupation
    135       0.7655      2.00000
    136       0.7655      2.00000
    137       2.9335      0.00000
    138       2.9335      0.00000
```

```
 k-point     2 :      -0.4582    0.4582   -0.4582
  band No.  band energies     occupation
    135       0.2211      2.00000
    136       0.4433      2.00000
    137       3.3951      0.00000
    138       3.4180      0.00000
 k-point     3 :       0.0000    0.0000    0.5000
  band No.  band energies     occupation
    135       0.1974      2.00000
    136       0.1974      2.00000
    137       3.2782      0.00000
    138       3.2782      0.00000
```

Here the gaps are 2.9335 − 0.9003 = 2.033 eV and 3.2782 − 0.4433 = 2.835 eV, so the hybrid's change is +0.802 eV. HSE06's gaps on the two meshes differ by |2.8281 − 2.8349| = 0.0068 eV.

Heavy atoms' orbitals make up part of the band edges, so r²SCAN was also run with spinors and spin–orbit coupling, self-consistently on a 2×2×2 mesh with the band edges' own points added. Without the coupling it gave edges that are already printed above. These are the edges with it, where each level holds one electron.

```
 k-point     7 :      -0.4582    0.4582   -0.4582
  band No.  band energies     occupation
    269       0.7648      1.00000
    270       0.7850      1.00000
    271       0.9180      1.00000
    272       0.9344      1.00000
    273       3.0322      0.00000
    274       3.0407      0.00000
    275       3.0497      0.00000
    276       3.0630      0.00000
 k-point     5 :       0.0000    0.0000    0.5000
  band No.  band energies     occupation
    269       0.7069      1.00000
    270       0.7069      1.00000
    271       0.8782      1.00000
    272       0.8782      1.00000
    273       2.9242      0.00000
    274       2.9242      0.00000
    275       2.9273      0.00000
    276       2.9273      0.00000
```

The gap goes from 2.9322 − 0.8999 = 2.032 eV to 2.9242 − 0.9344 = 1.990 eV, a change of -0.043 eV. Added to HSE06's gap, that gives 2.79 eV. The spectrum below leaves the coupling out.

#### Which transitions are allowed

A transition's oscillator strength along an axis is f = ΔE |r|² / (ħ²/2m), with r the dipole between its two states, read from VASP's file WAVEDER. It is added up over degenerate levels, for one spin. ħ²/2m is 3.810 eV Å². Here and below, physical constants are CODATA's. V1 is the highest filled band and C1 the lowest empty one. Here a transition counts as allowed if f reaches 0.05 along some axis, as forbidden if it stays under 0.001, and as weak in between. These are the lowest at the points of the further run, among those from at most the 11 highest filled bands to at most the 7 lowest empty ones, with r²SCAN+rVV10's own energies.

At (0.25, 0.25, 0.5):

| ΔE (eV) | From | To | r² along x, y, z (Å²) | f along x | f along y | f along z | Kind |
| --- | --- | --- | --- | --- | --- | --- | --- |
| 2.102 | V1 (Cl p 52%, Pb s 27% and Pt d 19%) | C1 (Pt d 60% and Cl p 33%) | 0.0000, 0.0029, 0.0000 | 0.0000 | 0.0016 | 0.0000 | weak |
| 2.172 | V2 (Cl p 51%, Pt d 36% and Pb s 12%) | C1 (Pt d 60% and Cl p 33%) | 0.0346, 0.0000, 0.0069 | 0.0197 | 0.0000 | 0.0039 | weak |
| 2.173 | V1 (Cl p 52%, Pb s 27% and Pt d 19%) | C2 (Pt d 61% and Cl p 34%) | 0.0113, 0.0000, 0.0030 | 0.0065 | 0.0000 | 0.0017 | weak |
| 2.243 | V2 (Cl p 51%, Pt d 36% and Pb s 12%) | C2 (Pt d 61% and Cl p 34%) | 0.0000, 0.0499, 0.0000 | 0.0000 | 0.0294 | 0.0000 | weak |
| 2.257 | V3 (Cl p 58%, Pt d 22% and Pb s 19%) | C1 (Pt d 60% and Cl p 33%) | 0.0000, 0.0378, 0.0000 | 0.0000 | 0.0224 | 0.0000 | weak |
| 2.328 | V3 (Cl p 58%, Pt d 22% and Pb s 19%) | C2 (Pt d 61% and Cl p 34%) | 0.0046, 0.0000, 0.0010 | 0.0028 | 0.0000 | 0.0006 | weak |
| 2.374 | V4 (Cl p 60%, Pt d 24% and Pb s 13%) | C1 (Pt d 60% and Cl p 33%) | 0.0000, 0.0308, 0.0000 | 0.0000 | 0.0192 | 0.0000 | weak |
| 2.386 | V1 (Cl p 52%, Pb s 27% and Pt d 19%) | C3 (Pt d 59% and Cl p 37%) | 0.0000, 0.0105, 0.0000 | 0.0000 | 0.0066 | 0.0000 | weak |
| 2.401 | V5 (Cl p 61%, Pt d 20% and Pb s 16%) | C1 (Pt d 60% and Cl p 33%) | 0.0081, 0.0000, 0.0305 | 0.0051 | 0.0000 | 0.0192 | weak |
| 2.413 | V1 (Cl p 52%, Pb s 27% and Pt d 19%) | C4 (Pt d 59% and Cl p 38%) | 0.0295, 0.0000, 0.0025 | 0.0187 | 0.0000 | 0.0016 | weak |
| 2.445 | V4 (Cl p 60%, Pt d 24% and Pb s 13%) | C2 (Pt d 61% and Cl p 34%) | 0.0056, 0.0000, 0.0303 | 0.0036 | 0.0000 | 0.0194 | weak |
| 2.456 | V2 (Cl p 51%, Pt d 36% and Pb s 12%) | C3 (Pt d 59% and Cl p 37%) | 0.0084, 0.0000, 0.0249 | 0.0054 | 0.0000 | 0.0161 | weak |

At (-0.458, 0.458, -0.458):

| ΔE (eV) | From | To | r² along x, y, z (Å²) | f along x | f along y | f along z | Kind |
| --- | --- | --- | --- | --- | --- | --- | --- |
| 2.136 | V1 (Cl p 52%, Pb s 29% and Pt d 18%) | C1 (Pt d 60% and Cl p 35%) | 0.0005, 0.0015, 0.0028 | 0.0003 | 0.0008 | 0.0016 | weak |
| 2.151 | V1 (Cl p 52%, Pb s 29% and Pt d 18%) | C2 (Pt d 60% and Cl p 35%) | 0.0014, 0.0010, 0.0046 | 0.0008 | 0.0006 | 0.0026 | weak |
| 2.272 | V1 (Cl p 52%, Pb s 29% and Pt d 18%) | C3 (Pt d 59% and Cl p 37%) | 0.0011, 0.0012, 0.0000 | 0.0006 | 0.0007 | 0.0000 | forbidden |
| 2.298 | V2 (Cl p 53%, Pt d 29% and Pb s 17%) | C1 (Pt d 60% and Cl p 35%) | 0.0007, 0.0458, 0.0200 | 0.0004 | 0.0276 | 0.0120 | weak |
| 2.313 | V2 (Cl p 53%, Pt d 29% and Pb s 17%) | C2 (Pt d 60% and Cl p 35%) | 0.0001, 0.0376, 0.0090 | 0.0000 | 0.0228 | 0.0054 | weak |
| 2.323 | V1 (Cl p 52%, Pb s 29% and Pt d 18%) | C4 (Pt d 59% and Cl p 37%) | 0.0127, 0.0006, 0.0013 | 0.0077 | 0.0004 | 0.0008 | weak |
| 2.395 | V3 (Cl p 54%, Pt d 23% and Pb s 21%) | C1 (Pt d 60% and Cl p 35%) | 0.0001, 0.0051, 0.0033 | 0.0001 | 0.0032 | 0.0021 | weak |
| 2.411 | V3 (Cl p 54%, Pt d 23% and Pb s 21%) | C2 (Pt d 60% and Cl p 35%) | 0.0023, 0.0009, 0.0209 | 0.0014 | 0.0006 | 0.0132 | weak |
| 2.434 | V2 (Cl p 53%, Pt d 29% and Pb s 17%) | C3 (Pt d 59% and Cl p 37%) | 0.0030, 0.0003, 0.0040 | 0.0019 | 0.0002 | 0.0026 | weak |
| 2.472 | V4 (Cl p 63%, Pb s 18% and Pt d 16%) | C1 (Pt d 60% and Cl p 35%) | 0.0051, 0.0329, 0.0073 | 0.0033 | 0.0213 | 0.0047 | weak |
| 2.485 | V2 (Cl p 53%, Pt d 29% and Pb s 17%) | C4 (Pt d 59% and Cl p 37%) | 0.0007, 0.0049, 0.0002 | 0.0004 | 0.0032 | 0.0001 | weak |
| 2.488 | V4 (Cl p 63%, Pb s 18% and Pt d 16%) | C2 (Pt d 60% and Cl p 35%) | 0.0008, 0.0811, 0.0119 | 0.0005 | 0.0529 | 0.0078 | allowed |

At (0, 0, 0.5):

| ΔE (eV) | From | To | r² along x, y, z (Å²) | f along x | f along y | f along z | Kind |
| --- | --- | --- | --- | --- | --- | --- | --- |
| 2.159 | V1+2 (Cl p 52%, Pt d 34% and Pb s 13%) | C1+2 (Pt d 61% and Cl p 33%) | 0.0909, 0.0502, 0.0100 | 0.0515 | 0.0284 | 0.0057 | allowed |
| 2.285 | V3+4 (Cl p 57%, Pt d 22% and Pb s 19%) | C1+2 (Pt d 61% and Cl p 33%) | 0.0729, 0.0115, 0.0043 | 0.0437 | 0.0069 | 0.0026 | weak |
| 2.399 | V5+6 (Cl p 63%, Pt d 17% and Pb s 17%) | C1+2 (Pt d 61% and Cl p 33%) | 0.0528, 0.1160, 0.0332 | 0.0332 | 0.0730 | 0.0209 | allowed |
| 2.481 | V1+2 (Cl p 52%, Pt d 34% and Pb s 13%) | C3+4 (Pt d 59% and Cl p 37%) | 0.0292, 0.0158, 0.0480 | 0.0190 | 0.0103 | 0.0312 | weak |
| 2.558 | V7+8 (Cl p 78% and Pb s 12%) | C1+2 (Pt d 61% and Cl p 33%) | 0.0546, 0.1085, 0.0598 | 0.0366 | 0.0728 | 0.0401 | allowed |
| 2.607 | V3+4 (Cl p 57%, Pt d 22% and Pb s 19%) | C3+4 (Pt d 59% and Cl p 37%) | 0.0605, 0.0085, 0.0029 | 0.0414 | 0.0058 | 0.0020 | weak |
| 2.628 | V9+10 (Cl p 78% and Pt d 14%) | C1+2 (Pt d 61% and Cl p 33%) | 0.0468, 0.0265, 0.0603 | 0.0323 | 0.0183 | 0.0416 | weak |
| 2.720 | V5+6 (Cl p 63%, Pt d 17% and Pb s 17%) | C3+4 (Pt d 59% and Cl p 37%) | 0.0475, 0.1471, 0.0182 | 0.0339 | 0.1050 | 0.0130 | allowed |
| 2.879 | V7+8 (Cl p 78% and Pb s 12%) | C3+4 (Pt d 59% and Cl p 37%) | 0.0391, 0.0951, 0.0268 | 0.0295 | 0.0719 | 0.0203 | allowed |
| 2.949 | V9+10 (Cl p 78% and Pt d 14%) | C3+4 (Pt d 59% and Cl p 37%) | 0.0247, 0.0271, 0.0216 | 0.0191 | 0.0210 | 0.0167 | weak |
| 4.410 | V1+2 (Cl p 52%, Pt d 34% and Pb s 13%) | C5+6 (Pb p 75% and Cl p 13%) | 0.1430, 0.1358, 0.0202 | 0.1656 | 0.1572 | 0.0234 | allowed |
| 4.536 | V3+4 (Cl p 57%, Pt d 22% and Pb s 19%) | C5+6 (Pb p 75% and Cl p 13%) | 0.0746, 1.0934, 0.2100 | 0.0888 | 1.3018 | 0.2500 | allowed |

At Γ:

| ΔE (eV) | From | To | r² along x, y, z (Å²) | f along x | f along y | f along z | Kind |
| --- | --- | --- | --- | --- | --- | --- | --- |
| 2.105 | V1 (Cl p 53%, Pb s 26% and Pt d 19%) | C1 (Pt d 60% and Cl p 34%) | 0.0000, 0.0036, 0.0000 | 0.0000 | 0.0020 | 0.0000 | weak |
| 2.146 | V1 (Cl p 53%, Pb s 26% and Pt d 19%) | C2 (Pt d 61% and Cl p 35%) | 0.0045, 0.0000, 0.0002 | 0.0026 | 0.0000 | 0.0001 | weak |
| 2.196 | V2 (Cl p 58%, Pt d 23% and Pb s 18%) | C1 (Pt d 60% and Cl p 34%) | 0.0010, 0.0000, 0.0039 | 0.0006 | 0.0000 | 0.0022 | weak |
| 2.207 | V1 (Cl p 53%, Pb s 26% and Pt d 19%) | C3 (Pt d 58% and Cl p 36%) | 0.0012, 0.0000, 0.0003 | 0.0007 | 0.0000 | 0.0002 | forbidden |
| 2.236 | V2 (Cl p 58%, Pt d 23% and Pb s 18%) | C2 (Pt d 61% and Cl p 35%) | 0.0000, 0.0302, 0.0000 | 0.0000 | 0.0177 | 0.0000 | weak |
| 2.267 | V3 (Cl p 63%, Pt d 21% and Pb s 14%) | C1 (Pt d 60% and Cl p 34%) | 0.0000, 0.0701, 0.0000 | 0.0000 | 0.0417 | 0.0000 | weak |
| 2.279 | V4 (Cl p 50%, Pt d 30% and Pb s 18%) | C1 (Pt d 60% and Cl p 34%) | 0.0148, 0.0000, 0.0014 | 0.0089 | 0.0000 | 0.0008 | weak |
| 2.297 | V2 (Cl p 58%, Pt d 23% and Pb s 18%) | C3 (Pt d 58% and Cl p 36%) | 0.0000, 0.0233, 0.0000 | 0.0000 | 0.0141 | 0.0000 | weak |
| 2.307 | V3 (Cl p 63%, Pt d 21% and Pb s 14%) | C2 (Pt d 61% and Cl p 35%) | 0.0171, 0.0000, 0.0012 | 0.0103 | 0.0000 | 0.0007 | weak |
| 2.320 | V4 (Cl p 50%, Pt d 30% and Pb s 18%) | C2 (Pt d 61% and Cl p 35%) | 0.0000, 0.0015, 0.0000 | 0.0000 | 0.0009 | 0.0000 | forbidden |
| 2.368 | V3 (Cl p 63%, Pt d 21% and Pb s 14%) | C3 (Pt d 58% and Cl p 36%) | 0.0232, 0.0000, 0.0077 | 0.0144 | 0.0000 | 0.0048 | weak |
| 2.381 | V4 (Cl p 50%, Pt d 30% and Pb s 18%) | C3 (Pt d 58% and Cl p 36%) | 0.0000, 0.0194, 0.0000 | 0.0000 | 0.0121 | 0.0000 | weak |

The lowest transition, at (0.25, 0.25, 0.5), goes from Cl p 52%, Pb s 27% and Pt d 19% to Pt d 60% and Cl p 33%. It is weak, with f = 0.002 along y. The lowest allowed one at the points listed lies 0.057 eV higher, at (0, 0, 0.5).

#### The spectrum

These are rows of VASP's imaginary part, every 0.1 eV and then every 0.5, on the 4×4×4 mesh, from just under the gap, before any shift.

```
  frequency dependent IMAGINARY DIELECTRIC FUNCTION (independent particle, no local field effects) density-density
     E(ev)      X         Y         Z        XY        YZ        ZX
    1.900000    0.000000    0.000000    0.000000    0.000000    0.000000    0.000000
    2.000000    0.000000    0.000000    0.000000    0.000000    0.000000    0.000000
    2.100000    0.000000    0.000000    0.000000    0.000000    0.000000    0.000000
    2.200000    0.178659    0.317499    0.099263    0.000000    0.000000   -0.007815
    2.300000    0.325073    1.101425    0.411241    0.000000    0.000000   -0.051649
    2.400000    0.627110    2.103382    0.505426   -0.000000    0.000000   -0.271432
    2.500000    0.940881    1.120609    0.737600   -0.000000    0.000000   -0.287320
    2.600000    1.447968    1.388371    0.888019    0.000000    0.000000   -0.062904
    2.700000    1.698156    2.309557    1.019106    0.000000    0.000000    0.164368
    2.800000    1.254062    2.013442    0.917397    0.000000    0.000000    0.001958
    2.900000    2.259728    2.130700    1.334770    0.000000    0.000000   -0.280162
    3.000000    1.631003    2.306962    1.022874    0.000000    0.000000    0.125538
    3.100000    2.442293    2.018996    1.592439    0.000000    0.000000    0.177919
    3.200000    3.248119    2.942536    1.843475    0.000000    0.000000   -0.062460
    3.300000    3.318627    2.196583    1.671148    0.000000    0.000000   -0.157480
    3.400000    4.369975    3.083838    2.297995    0.000000    0.000000    0.081670
    3.500000    3.671301    2.861411    2.649893    0.000000    0.000000    0.026970
    3.600000    2.619880    2.954315    1.788939    0.000000    0.000000    0.116279
    3.700000    2.425597    2.275722    2.398721    0.000000    0.000000    0.276414
    3.800000    1.892231    2.438698    1.373031    0.000000    0.000000    0.333303
    3.900000    1.818854    2.417391    2.201168    0.000000    0.000000   -0.207307
    4.000000    1.521495    2.386107    1.462544    0.000000    0.000000    0.155684
    4.100000    1.942432    1.695797    1.432135    0.000000    0.000000    0.037798
    4.200000    1.371912    1.748137    1.488844   -0.000000    0.000000   -0.285047
    4.300000    1.460649    2.821408    2.298129    0.000000    0.000000   -0.064087
    4.400000    2.514212    3.573331    2.459983    0.000000    0.000000   -0.156338
    4.500000    2.686637    4.517692    3.014628    0.000000    0.000000   -0.262104
    4.600000    2.803906    4.640040    4.372960    0.000000    0.000000   -0.292955
    4.700000    3.154803    4.273867    4.866011    0.000000    0.000000   -0.281133
    4.800000    4.031898    4.887808    5.107181    0.000000    0.000000    0.166087
    4.900000    5.289747    4.389605    8.038562    0.000000    0.000000   -0.738156
    5.000000    5.696616    3.649608    6.676027    0.000000    0.000000   -0.060953
    5.100000    5.891877    4.050846    7.437922    0.000000    0.000000    0.048672
    5.200000    6.441145    4.851953    6.788994    0.000000    0.000000    0.442873
    5.300000    9.465375    7.054909   10.449897    0.000000    0.000000    0.900319
    5.400000    9.529336    8.055414    9.900799    0.000000    0.000000   -0.660342
    5.500000    9.666486    9.751649   10.329686    0.000000    0.000000   -0.548348
    5.600000   13.328884   12.146121    9.820104    0.000000    0.000000   -1.223249
    5.700000   10.536965    9.642679    9.227854    0.000000    0.000000   -0.125366
    5.800000    7.538755    7.363927    9.323857    0.000000    0.000000    0.186723
    5.900000    6.397928    5.509929    6.061763    0.000000    0.000000   -0.419911
    6.000000    6.660622    6.398970    5.529053    0.000000    0.000000   -0.822897
    6.100000    6.263123    5.930326    5.636184    0.000000    0.000000   -0.437117
    6.200000    6.260210    5.947494    5.430363    0.000000    0.000000   -0.689251
    6.300000    5.392772    5.825115    4.839313    0.000000    0.000000   -0.647084
    6.400000    5.772756    5.765816    4.814289    0.000000    0.000000   -0.211830
    6.500000    5.724426    5.428399    4.363758    0.000000    0.000000   -0.137566
    6.600000    5.160612    5.008930    4.466083    0.000000    0.000000   -0.093321
    6.700000    5.484190    4.160415    4.384586    0.000000    0.000000    0.024504
    6.800000    4.491961    3.741466    3.709498    0.000000    0.000000   -0.308998
    6.900000    4.324322    3.689839    3.314717    0.000000    0.000000   -0.238239
    7.000000    4.073510    3.451147    3.338779    0.000000    0.000000   -0.318819
    7.100000    3.512481    3.045020    3.128206    0.000000    0.000000   -0.373302
    7.200000    3.139074    2.613624    2.765163    0.000000    0.000000   -0.337433
    7.300000    2.672061    2.408240    2.391753    0.000000    0.000000   -0.316517
    7.400000    2.408594    2.214307    1.878025    0.000000    0.000000   -0.194120
    7.500000    2.370147    2.055802    1.968797    0.000000    0.000000   -0.091378
    7.600000    2.168158    2.057203    2.185309    0.000000    0.000000    0.032995
    7.700000    2.471792    2.181911    1.992903    0.000000    0.000000    0.170301
    7.800000    2.033502    1.780922    1.837360    0.000000    0.000000   -0.012235
    7.900000    1.742629    1.961419    1.729804    0.000000    0.000000   -0.012167
    8.000000    1.736653    1.912310    1.613663    0.000000    0.000000   -0.138088
    8.100000    1.348690    1.508341    1.281542    0.000000    0.000000   -0.105628
    8.200000    1.509207    1.373333    1.217578    0.000000    0.000000    0.038046
    8.300000    1.474123    1.273754    1.214733    0.000000    0.000000   -0.016768
    8.400000    1.118847    1.203882    1.200096    0.000000    0.000000   -0.052799
    8.500000    1.260971    1.223835    1.050127    0.000000    0.000000   -0.003932
    8.600000    1.225745    1.262251    0.968994    0.000000    0.000000    0.057953
    8.700000    1.259137    1.128436    1.042445    0.000000    0.000000    0.115544
    8.800000    1.128412    1.082898    0.984886    0.000000    0.000000    0.006253
    8.900000    1.204241    1.090961    1.085153    0.000000    0.000000    0.207840
    9.000000    1.079449    0.960931    1.108772    0.000000    0.000000    0.134740
    9.100000    1.207484    1.127467    1.366978    0.000000    0.000000    0.027282
    9.200000    1.290925    1.109357    1.146131    0.000000    0.000000    0.089671
    9.300000    1.291367    1.233127    1.283097    0.000000    0.000000    0.124142
    9.400000    1.600781    1.360512    1.552527    0.000000    0.000000    0.252427
    9.500000    1.611326    1.456504    1.669512    0.000000    0.000000    0.119902
    9.600000    1.682507    1.717383    1.748657    0.000000    0.000000    0.064755
    9.700000    1.986842    1.833224    1.945233    0.000000    0.000000    0.011333
    9.800000    2.046124    2.181417    2.375867    0.000000    0.000000    0.033106
    9.900000    2.387337    2.595774    2.499684    0.000000    0.000000    0.053350
   10.000000    2.326188    2.297314    2.407548    0.000000    0.000000    0.092264
   10.100000    2.348823    2.590564    2.774427    0.000000    0.000000    0.094011
   10.200000    2.471778    2.642346    2.581199    0.000000    0.000000    0.121951
   10.300000    2.628091    3.316131    2.786364    0.000000    0.000000    0.075736
   10.400000    3.234648    3.233864    3.691602    0.000000    0.000000   -0.082459
   10.500000    4.058188    3.829326    3.949620    0.000000    0.000000    0.184312
   10.600000    3.625193    3.521462    4.175960    0.000000    0.000000    0.181079
   10.700000    5.431636    3.880046    5.387457    0.000000    0.000000    0.438287
   10.800000    4.075312    4.648217    4.522534    0.000000    0.000000    0.060736
   10.900000    4.341434    4.905169    4.846954    0.000000    0.000000    0.191798
   11.000000    3.804913    6.409825    4.771519    0.000000    0.000000    0.188564
   11.100000    3.726122    3.770787    4.045890    0.000000    0.000000    0.115424
   11.200000    3.774210    3.842186    4.521699    0.000000    0.000000    0.261081
   11.300000    4.029035    4.055401    4.259170    0.000000    0.000000    0.146464
   11.400000    3.823650    3.731615    4.041068    0.000000    0.000000    0.218253
   11.500000    4.059949    4.109822    3.941868    0.000000    0.000000    0.113601
   11.600000    3.750239    3.706897    3.808208    0.000000    0.000000    0.152497
   11.700000    3.974924    3.662831    4.183226    0.000000    0.000000    0.195508
   11.800000    3.909944    3.608505    4.082689    0.000000    0.000000    0.151111
   11.900000    3.458366    3.706487    3.960568    0.000000    0.000000    0.186684
   12.000000    3.243328    3.393309    3.787892    0.000000    0.000000    0.055362
   12.100000    3.304235    3.099864    3.266526    0.000000    0.000000   -0.083980
   12.500000    2.958603    3.322922    3.233467    0.000000    0.000000    0.109269
   13.000000    2.780256    2.888628    2.606805    0.000000    0.000000    0.012771
   13.500000    2.068595    2.447468    2.379489    0.000000    0.000000   -0.062386
   14.000000    2.236215    2.280161    2.068064    0.000000    0.000000    0.004291
   14.500000    1.969997    1.889326    1.756528    0.000000    0.000000    0.025270
   15.000000    1.859246    1.894533    1.745937    0.000000    0.000000   -0.097749
   15.500000    1.630113    1.517651    1.473868    0.000000    0.000000    0.014532
   16.000000    1.457478    1.595008    1.524052    0.000000    0.000000    0.028048
   16.500000    1.288189    1.344720    1.375932    0.000000    0.000000    0.022016
   17.000000    1.207530    1.193159    1.362224    0.000000    0.000000    0.014463
   17.500000    1.038563    1.045174    1.124102    0.000000    0.000000   -0.014056
   18.000000    0.989589    0.936791    1.031078    0.000000    0.000000   -0.004368
   18.500000    0.842537    0.797426    0.861891    0.000000    0.000000   -0.024764
   19.000000    0.831215    0.764286    0.806358    0.000000    0.000000    0.007387
   19.500000    0.651585    0.670852    0.703019    0.000000    0.000000    0.003307
   20.000000    0.673429    0.605581    0.646394    0.000000    0.000000   -0.004585
   20.500000    0.820293    0.849921    0.782301    0.000000    0.000000    0.014015
   21.000000    0.836847    0.880199    0.883830    0.000000    0.000000    0.008722
   21.500000    0.708292    0.839473    0.704608    0.000000    0.000000    0.009900
   22.000000    0.641551    0.702851    0.614764    0.000000    0.000000   -0.006193
   22.500000    0.630355    0.510282    0.534611    0.000000    0.000000    0.055437
   23.000000    0.310986    0.306248    0.300961    0.000000    0.000000    0.000171
   23.500000    0.265857    0.287366    0.275393    0.000000    0.000000   -0.006070
   24.000000    0.241656    0.243957    0.245175    0.000000    0.000000   -0.000878
```

Every transition under 30 eV was moved up by the 0.808 eV that brings the gap to HSE06's, with its dipole kept, and ε₁ was found again. That takes the mean static permittivity from 5.08 to 4.60, with principal values from 4.47 to 4.67.

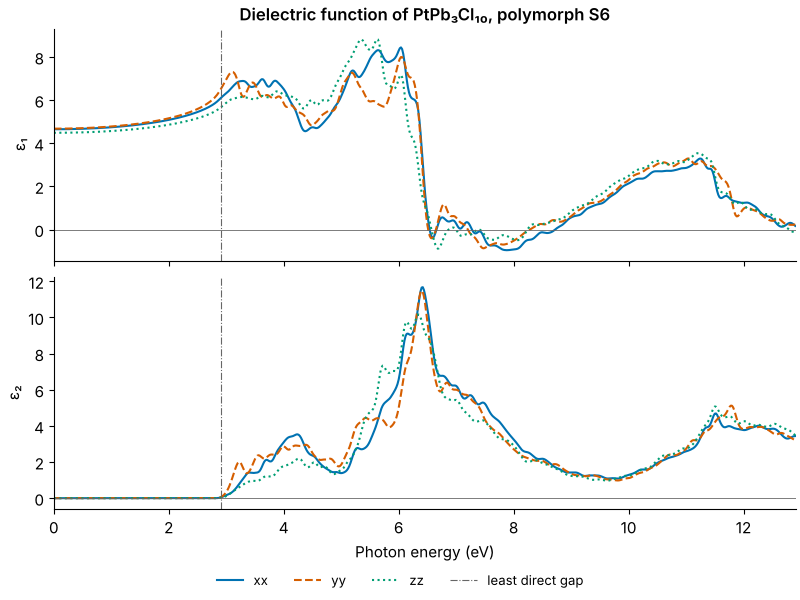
The real (top) and imaginary (bottom) diagonal parts of the dielectric tensor from independent transitions in r²SCAN+rVV10, moved up by 0.81 eV to HSE06's gap, smoothed by 0.05 eV.

The table gives the tensor that results, in the axes above, each value as a mean over 0.02 eV. The complex index is n + ik = √ε, the absorption coefficient is α = 4πk/λ, and the reflectance face on is |(√ε − 1)/(√ε + 1)|². In the table n, k and α are those of the mean of the tensor's diagonal, and R is the mean over its three principal polarisations.

| Energy (eV) | ε₁ xx | ε₁ yy | ε₁ zz | ε₁ xz | ε₂ xx | ε₂ yy | ε₂ zz | ε₂ xz | n | k | α (1/µm) | R (%) |
| --- | --- | --- | --- | --- | --- | --- | --- | --- | --- | --- | --- | --- |
| 0.0 | 4.65 | 4.67 | 4.48 | -0.06 | 0.00 | 0.00 | 0.00 | 0.00 | 2.145 | 0.000 | 0.00 | 13.3 |
| 0.5 | 4.67 | 4.70 | 4.50 | -0.06 | 0.00 | 0.00 | 0.00 | 0.00 | 2.150 | 0.000 | 0.00 | 13.3 |
| 1.0 | 4.74 | 4.78 | 4.56 | -0.06 | 0.00 | 0.00 | 0.00 | 0.00 | 2.166 | 0.000 | 0.00 | 13.6 |
| 1.5 | 4.87 | 4.92 | 4.68 | -0.06 | 0.00 | 0.00 | 0.00 | 0.00 | 2.196 | 0.000 | 0.00 | 14.0 |
| 2.0 | 5.08 | 5.15 | 4.86 | -0.07 | 0.00 | 0.00 | 0.00 | 0.00 | 2.243 | 0.000 | 0.00 | 14.7 |
| 2.1 | 5.14 | 5.22 | 4.90 | -0.07 | 0.00 | 0.00 | 0.00 | 0.00 | 2.256 | 0.000 | 0.00 | 14.9 |
| 2.2 | 5.20 | 5.29 | 4.96 | -0.07 | 0.00 | 0.00 | 0.00 | 0.00 | 2.270 | 0.000 | 0.00 | 15.1 |
| 2.3 | 5.27 | 5.38 | 5.02 | -0.08 | 0.00 | 0.00 | 0.00 | 0.00 | 2.285 | 0.000 | 0.00 | 15.3 |
| 2.4 | 5.35 | 5.47 | 5.08 | -0.08 | 0.00 | 0.00 | 0.00 | 0.00 | 2.303 | 0.000 | 0.00 | 15.6 |
| 2.5 | 5.45 | 5.58 | 5.16 | -0.08 | 0.00 | 0.00 | 0.00 | 0.00 | 2.323 | 0.000 | 0.00 | 15.8 |
| 2.6 | 5.55 | 5.72 | 5.24 | -0.09 | 0.00 | 0.00 | 0.00 | 0.00 | 2.346 | 0.000 | 0.00 | 16.2 |
| 2.7 | 5.68 | 5.88 | 5.34 | -0.09 | 0.00 | 0.00 | 0.00 | 0.00 | 2.374 | 0.000 | 0.00 | 16.6 |
| 2.8 | 5.84 | 6.10 | 5.47 | -0.11 | 0.00 | 0.00 | 0.00 | 0.00 | 2.409 | 0.000 | 0.00 | 17.1 |
| 2.9 | 6.07 | 6.46 | 5.64 | -0.12 | 0.00 | 0.00 | 0.00 | 0.00 | 2.461 | 0.000 | 0.00 | 17.8 |
| 3.0 | 6.28 | 6.93 | 5.86 | -0.16 | 0.18 | 0.30 | 0.10 | -0.01 | 2.522 | 0.038 | 1.16 | 18.7 |
| 3.1 | 6.58 | 7.35 | 6.07 | -0.22 | 0.31 | 1.07 | 0.38 | -0.05 | 2.585 | 0.114 | 3.57 | 19.6 |
| 3.2 | 6.90 | 7.04 | 6.14 | -0.22 | 0.61 | 2.00 | 0.50 | -0.26 | 2.595 | 0.200 | 6.48 | 20.0 |
| 3.3 | 6.83 | 5.83 | 6.16 | 0.10 | 0.99 | 1.26 | 0.74 | -0.31 | 2.513 | 0.198 | 6.62 | 18.8 |
| 3.4 | 6.39 | 6.73 | 6.03 | 0.20 | 1.59 | 1.34 | 0.94 | -0.09 | 2.540 | 0.254 | 8.74 | 19.3 |
| 3.5 | 6.69 | 6.87 | 5.95 | 0.08 | 1.57 | 2.27 | 1.04 | 0.08 | 2.569 | 0.317 | 11.23 | 20.0 |
| 3.6 | 6.99 | 5.93 | 6.25 | -0.05 | 1.30 | 2.13 | 0.97 | 0.00 | 2.544 | 0.288 | 10.51 | 19.6 |
| 3.7 | 6.34 | 6.31 | 6.13 | 0.22 | 2.46 | 2.19 | 1.31 | -0.30 | 2.533 | 0.392 | 14.70 | 19.9 |
| 3.8 | 6.68 | 6.00 | 6.23 | 0.13 | 1.79 | 2.35 | 1.04 | 0.11 | 2.533 | 0.340 | 13.10 | 19.7 |
| 3.9 | 6.56 | 6.11 | 6.43 | -0.02 | 2.70 | 2.30 | 1.58 | 0.16 | 2.559 | 0.429 | 16.96 | 20.4 |
| 4.0 | 6.48 | 5.60 | 6.16 | -0.22 | 3.18 | 3.11 | 1.86 | 0.01 | 2.524 | 0.538 | 21.83 | 20.6 |
| 4.1 | 5.81 | 5.78 | 6.11 | -0.24 | 3.58 | 2.35 | 1.87 | -0.17 | 2.485 | 0.523 | 21.72 | 20.1 |
| 4.2 | 5.70 | 5.39 | 6.23 | -0.05 | 3.74 | 2.99 | 2.08 | 0.06 | 2.475 | 0.594 | 25.27 | 20.5 |
| 4.3 | 4.68 | 5.26 | 5.72 | 0.08 | 3.53 | 2.84 | 2.42 | -0.02 | 2.367 | 0.620 | 27.00 | 19.4 |
| 4.4 | 4.57 | 5.06 | 5.77 | -0.09 | 2.57 | 3.06 | 1.67 | 0.05 | 2.325 | 0.523 | 23.34 | 18.1 |
| 4.5 | 4.96 | 4.77 | 6.33 | 0.02 | 2.28 | 2.27 | 2.12 | 0.17 | 2.361 | 0.471 | 21.47 | 18.0 |
| 4.6 | 4.73 | 4.90 | 5.58 | 0.10 | 1.86 | 2.32 | 1.51 | 0.19 | 2.290 | 0.414 | 19.30 | 16.8 |
| 4.7 | 4.89 | 5.16 | 6.06 | -0.35 | 1.83 | 2.55 | 2.06 | -0.13 | 2.361 | 0.455 | 21.66 | 17.9 |
| 4.8 | 5.15 | 5.62 | 5.99 | -0.23 | 1.67 | 2.48 | 1.51 | 0.13 | 2.397 | 0.394 | 19.15 | 18.1 |
| 4.9 | 5.83 | 5.32 | 6.73 | -0.29 | 1.77 | 1.93 | 1.39 | 0.01 | 2.465 | 0.344 | 17.08 | 18.7 |
| 5.0 | 6.24 | 6.51 | 7.00 | -0.44 | 1.24 | 1.61 | 1.43 | -0.23 | 2.580 | 0.276 | 14.01 | 19.9 |
| 5.1 | 6.75 | 6.85 | 7.73 | -0.15 | 1.44 | 2.72 | 2.20 | -0.13 | 2.695 | 0.393 | 20.34 | 22.0 |
| 5.2 | 7.63 | 7.55 | 8.27 | -0.25 | 2.30 | 3.42 | 2.23 | -0.17 | 2.835 | 0.467 | 24.63 | 24.1 |
| 5.3 | 6.67 | 6.59 | 8.61 | 0.05 | 2.84 | 4.34 | 2.93 | -0.37 | 2.768 | 0.608 | 32.69 | 24.1 |
| 5.4 | 7.34 | 6.43 | 8.57 | -0.23 | 2.77 | 4.63 | 4.35 | -0.24 | 2.817 | 0.695 | 38.05 | 25.2 |
| 5.5 | 8.00 | 5.85 | 8.18 | -0.04 | 3.14 | 4.27 | 4.94 | -0.32 | 2.808 | 0.733 | 40.85 | 25.4 |
| 5.6 | 8.12 | 6.04 | 8.62 | 0.23 | 3.91 | 4.69 | 4.90 | 0.02 | 2.865 | 0.785 | 44.57 | 26.4 |
| 5.7 | 8.19 | 5.96 | 7.95 | -0.13 | 5.19 | 4.27 | 7.97 | -0.63 | 2.894 | 1.004 | 58.00 | 28.2 |
| 5.8 | 7.71 | 5.64 | 6.58 | 0.20 | 5.47 | 3.73 | 6.62 | -0.11 | 2.750 | 0.959 | 56.35 | 26.5 |
| 5.9 | 7.87 | 6.64 | 6.50 | 0.34 | 5.85 | 4.08 | 7.32 | 0.00 | 2.835 | 1.014 | 60.65 | 28.0 |
| 6.0 | 8.10 | 7.90 | 6.80 | 0.16 | 6.37 | 4.74 | 6.76 | 0.37 | 2.937 | 1.014 | 61.67 | 29.0 |
| 6.1 | 7.88 | 7.84 | 6.31 | -0.48 | 9.64 | 7.10 | 10.40 | 0.92 | 3.082 | 1.468 | 90.76 | 34.6 |
| 6.2 | 6.18 | 7.18 | 4.24 | -0.88 | 8.85 | 7.32 | 9.12 | -0.67 | 2.841 | 1.484 | 93.25 | 33.3 |
| 6.3 | 5.79 | 6.57 | 4.17 | -0.35 | 9.74 | 9.89 | 10.19 | -0.53 | 2.905 | 1.711 | 109.26 | 36.2 |
| 6.4 | 3.90 | 3.63 | 1.08 | -0.11 | 13.19 | 12.19 | 10.19 | -0.98 | 2.745 | 2.160 | 140.13 | 41.4 |
| 6.5 | 0.75 | 0.21 | 0.95 | 0.16 | 10.76 | 9.59 | 9.43 | -0.27 | 2.300 | 2.158 | 142.14 | 40.8 |
| 6.6 | -0.67 | -0.27 | -0.13 | -0.58 | 7.48 | 6.93 | 8.25 | -0.05 | 1.898 | 1.990 | 133.14 | 38.6 |
| 6.7 | 0.46 | 0.44 | -1.14 | -0.54 | 6.41 | 5.63 | 6.29 | -0.47 | 1.736 | 1.759 | 119.46 | 34.7 |
| 6.8 | 0.48 | 1.56 | -0.13 | -0.32 | 6.75 | 6.33 | 5.50 | -0.81 | 1.853 | 1.672 | 115.22 | 32.6 |
| 6.9 | 0.25 | 0.41 | 0.00 | 0.12 | 6.34 | 6.02 | 5.62 | -0.51 | 1.763 | 1.699 | 118.82 | 32.9 |
| 7.0 | 0.29 | 0.59 | 0.15 | 0.02 | 6.47 | 6.13 | 5.58 | -0.70 | 1.791 | 1.692 | 120.03 | 32.7 |
| 7.1 | -0.03 | 0.26 | -0.37 | 0.27 | 5.43 | 5.77 | 4.82 | -0.61 | 1.627 | 1.642 | 118.13 | 32.1 |
| 7.2 | 0.62 | 0.12 | -0.11 | 0.32 | 5.60 | 5.84 | 4.72 | -0.30 | 1.673 | 1.609 | 117.45 | 31.3 |
| 7.3 | -0.18 | -0.11 | -0.05 | 0.48 | 5.66 | 5.21 | 4.22 | -0.21 | 1.568 | 1.603 | 118.63 | 31.4 |
| 7.4 | 0.25 | -0.54 | 0.23 | 0.17 | 5.01 | 5.02 | 4.32 | -0.12 | 1.544 | 1.549 | 116.20 | 30.4 |
| 7.5 | -0.47 | -0.83 | -0.22 | 0.22 | 5.44 | 4.18 | 4.39 | -0.01 | 1.448 | 1.613 | 122.59 | 32.7 |
| 7.6 | -0.79 | -0.77 | -0.44 | -0.03 | 4.58 | 3.87 | 3.80 | -0.27 | 1.318 | 1.550 | 119.39 | 32.2 |
| 7.7 | -0.71 | -0.55 | -0.56 | 0.17 | 4.30 | 3.64 | 3.38 | -0.24 | 1.268 | 1.488 | 116.12 | 31.0 |
| 7.8 | -0.96 | -0.72 | -0.20 | 0.08 | 4.00 | 3.40 | 3.26 | -0.29 | 1.221 | 1.455 | 115.06 | 30.6 |
| 7.9 | -0.98 | -0.66 | -0.30 | 0.23 | 3.58 | 3.04 | 3.15 | -0.41 | 1.156 | 1.409 | 112.81 | 30.1 |
| 8.0 | -0.92 | -0.52 | -0.48 | 0.38 | 3.20 | 2.66 | 2.83 | -0.35 | 1.078 | 1.343 | 108.90 | 29.3 |
| 8.1 | -0.93 | -0.33 | -0.56 | 0.30 | 2.78 | 2.41 | 2.48 | -0.29 | 1.006 | 1.272 | 104.40 | 28.4 |
| 8.2 | -0.48 | -0.07 | -0.18 | 0.36 | 2.44 | 2.22 | 1.93 | -0.20 | 0.992 | 1.108 | 92.10 | 23.5 |
| 8.3 | -0.53 | 0.01 | 0.22 | 0.46 | 2.43 | 2.09 | 1.98 | -0.10 | 1.018 | 1.065 | 89.63 | 22.0 |
| 8.4 | -0.31 | 0.18 | 0.17 | 0.37 | 2.18 | 2.03 | 2.20 | 0.04 | 1.036 | 1.030 | 87.69 | 20.8 |
| 8.5 | -0.07 | 0.24 | 0.26 | 0.28 | 2.33 | 2.17 | 1.96 | 0.13 | 1.074 | 1.004 | 86.51 | 19.3 |
| 8.6 | -0.14 | 0.23 | 0.31 | 0.12 | 2.01 | 1.83 | 1.85 | 0.02 | 1.009 | 0.940 | 81.92 | 18.1 |
| 8.7 | -0.07 | 0.49 | 0.42 | 0.11 | 1.74 | 1.93 | 1.69 | -0.01 | 1.022 | 0.875 | 77.13 | 16.2 |
| 8.8 | 0.17 | 0.34 | 0.49 | 0.18 | 1.67 | 1.85 | 1.56 | -0.16 | 1.015 | 0.834 | 74.40 | 14.7 |
| 8.9 | 0.33 | 0.44 | 0.61 | 0.28 | 1.38 | 1.54 | 1.30 | -0.11 | 0.986 | 0.714 | 64.43 | 11.8 |
| 9.0 | 0.56 | 0.58 | 0.86 | 0.26 | 1.50 | 1.40 | 1.22 | 0.03 | 1.046 | 0.655 | 59.75 | 9.7 |
| 9.1 | 0.65 | 0.85 | 0.99 | 0.26 | 1.47 | 1.28 | 1.22 | -0.03 | 1.093 | 0.605 | 55.80 | 8.2 |
| 9.2 | 0.71 | 1.00 | 1.14 | 0.26 | 1.18 | 1.23 | 1.21 | -0.06 | 1.114 | 0.541 | 50.44 | 6.9 |
| 9.3 | 1.00 | 1.27 | 1.20 | 0.32 | 1.30 | 1.19 | 1.06 | -0.01 | 1.186 | 0.498 | 46.98 | 6.0 |
| 9.4 | 1.13 | 1.22 | 1.46 | 0.26 | 1.22 | 1.26 | 0.97 | 0.06 | 1.223 | 0.472 | 44.93 | 5.5 |
| 9.5 | 1.19 | 1.28 | 1.62 | 0.22 | 1.28 | 1.16 | 1.05 | 0.11 | 1.255 | 0.464 | 44.68 | 5.4 |
| 9.6 | 1.32 | 1.49 | 1.76 | 0.25 | 1.09 | 1.03 | 0.95 | 0.01 | 1.295 | 0.395 | 38.46 | 4.7 |
| 9.7 | 1.58 | 1.66 | 2.06 | 0.26 | 1.16 | 1.06 | 1.05 | 0.18 | 1.386 | 0.393 | 38.67 | 5.3 |
| 9.8 | 1.73 | 1.86 | 2.22 | 0.15 | 1.09 | 0.96 | 1.11 | 0.13 | 1.438 | 0.366 | 36.34 | 5.4 |
| 9.9 | 2.05 | 2.20 | 2.43 | 0.10 | 1.16 | 1.08 | 1.27 | 0.05 | 1.539 | 0.380 | 38.11 | 6.6 |
| 10.0 | 2.14 | 2.27 | 2.47 | 0.21 | 1.26 | 1.09 | 1.13 | 0.09 | 1.559 | 0.373 | 37.83 | 6.8 |
| 10.1 | 2.27 | 2.52 | 2.64 | 0.26 | 1.31 | 1.26 | 1.33 | 0.10 | 1.624 | 0.400 | 40.99 | 7.8 |
| 10.2 | 2.34 | 2.60 | 2.81 | 0.13 | 1.64 | 1.41 | 1.57 | 0.26 | 1.672 | 0.461 | 47.65 | 9.0 |
| 10.3 | 2.40 | 2.82 | 2.81 | 0.06 | 1.59 | 1.44 | 1.71 | 0.12 | 1.700 | 0.464 | 48.48 | 9.4 |
| 10.4 | 2.68 | 2.78 | 3.15 | 0.02 | 1.67 | 1.74 | 1.72 | 0.06 | 1.762 | 0.485 | 51.11 | 10.4 |
| 10.5 | 2.64 | 3.01 | 3.09 | 0.04 | 2.00 | 1.86 | 2.04 | 0.02 | 1.793 | 0.548 | 58.37 | 11.5 |
| 10.6 | 2.64 | 3.08 | 2.95 | 0.02 | 2.05 | 2.13 | 2.38 | 0.05 | 1.804 | 0.606 | 65.06 | 12.3 |
| 10.7 | 2.68 | 2.98 | 3.02 | 0.12 | 2.35 | 2.57 | 2.43 | 0.06 | 1.828 | 0.670 | 72.61 | 13.4 |
| 10.8 | 2.78 | 2.92 | 3.04 | 0.11 | 2.32 | 2.29 | 2.44 | 0.07 | 1.825 | 0.644 | 70.49 | 13.0 |
| 10.9 | 2.83 | 3.17 | 3.20 | 0.16 | 2.38 | 2.52 | 2.78 | 0.06 | 1.879 | 0.681 | 75.19 | 14.1 |
| 11.0 | 2.78 | 3.29 | 3.06 | 0.19 | 2.53 | 2.59 | 2.63 | 0.10 | 1.876 | 0.689 | 76.82 | 14.2 |
| 11.1 | 2.91 | 3.15 | 3.33 | 0.15 | 2.73 | 3.44 | 2.88 | 0.04 | 1.934 | 0.780 | 87.75 | 16.1 |
| 11.2 | 3.24 | 2.99 | 3.65 | 0.24 | 3.08 | 3.19 | 3.46 | -0.05 | 1.989 | 0.816 | 92.60 | 17.1 |
| 11.3 | 3.33 | 3.24 | 3.43 | 0.27 | 3.96 | 3.82 | 4.02 | 0.20 | 2.060 | 0.954 | 109.27 | 19.8 |
| 11.4 | 2.53 | 2.86 | 3.22 | 0.20 | 3.77 | 3.62 | 4.19 | 0.21 | 1.960 | 0.985 | 113.78 | 19.4 |
| 11.5 | 2.32 | 2.75 | 2.31 | -0.10 | 5.50 | 4.08 | 5.79 | 0.44 | 2.018 | 1.270 | 147.98 | 24.6 |
| 11.6 | 1.40 | 2.31 | 1.74 | 0.02 | 4.15 | 4.66 | 4.58 | 0.10 | 1.821 | 1.226 | 144.12 | 23.1 |
| 11.7 | 1.77 | 2.36 | 1.83 | 0.10 | 3.95 | 4.65 | 4.49 | 0.15 | 1.841 | 1.185 | 140.51 | 22.3 |
| 11.8 | 1.29 | 1.51 | 1.33 | 0.03 | 3.81 | 5.80 | 4.68 | 0.18 | 1.780 | 1.338 | 160.01 | 25.0 |
| 11.9 | 1.30 | 0.51 | 1.32 | 0.08 | 3.73 | 3.88 | 3.96 | 0.12 | 1.587 | 1.215 | 146.56 | 22.5 |
| 12.0 | 1.24 | 1.05 | 1.19 | -0.04 | 3.66 | 3.75 | 4.39 | 0.28 | 1.622 | 1.212 | 147.42 | 22.2 |
| 12.1 | 1.27 | 1.00 | 0.84 | -0.09 | 3.91 | 4.00 | 4.20 | 0.14 | 1.614 | 1.251 | 153.45 | 23.1 |
| 12.2 | 1.13 | 0.89 | 1.15 | 0.00 | 3.78 | 3.80 | 3.96 | 0.16 | 1.589 | 1.211 | 149.74 | 22.2 |
| 12.3 | 0.65 | 0.74 | 0.70 | -0.06 | 4.02 | 4.02 | 3.93 | 0.11 | 1.541 | 1.295 | 161.48 | 24.2 |
| 12.4 | 0.64 | 0.55 | 0.66 | -0.08 | 3.77 | 3.72 | 3.87 | 0.15 | 1.492 | 1.269 | 159.45 | 23.7 |
| 12.5 | 0.58 | 0.39 | 0.79 | -0.03 | 3.96 | 3.67 | 4.17 | 0.19 | 1.510 | 1.302 | 164.97 | 24.5 |
| 12.6 | 0.19 | 0.63 | 0.30 | 0.05 | 3.83 | 3.51 | 4.07 | 0.10 | 1.448 | 1.313 | 167.72 | 24.9 |
| 12.7 | 0.09 | 0.21 | 0.16 | -0.08 | 3.42 | 3.63 | 3.87 | 0.20 | 1.378 | 1.321 | 169.98 | 25.5 |
| 12.8 | 0.38 | 0.21 | -0.03 | -0.15 | 3.25 | 3.43 | 3.83 | 0.08 | 1.360 | 1.288 | 167.09 | 24.7 |
| 12.9 | 0.07 | 0.26 | -0.13 | -0.05 | 3.42 | 3.15 | 3.38 | -0.06 | 1.301 | 1.275 | 166.71 | 24.8 |
| 13.0 | 0.26 | 0.31 | 0.03 | 0.08 | 3.19 | 3.37 | 3.36 | 0.00 | 1.326 | 1.248 | 164.39 | 23.9 |
| 13.5 | -0.23 | -0.08 | -0.32 | -0.08 | 2.94 | 3.16 | 2.76 | 0.11 | 1.173 | 1.260 | 172.37 | 25.7 |
| 14.0 | -0.37 | -0.17 | -0.09 | -0.13 | 2.77 | 2.77 | 2.63 | -0.17 | 1.122 | 1.212 | 172.00 | 24.9 |
| 14.5 | -0.41 | -0.41 | -0.54 | 0.04 | 2.19 | 2.20 | 2.46 | -0.09 | 0.968 | 1.178 | 173.15 | 26.4 |
| 15.0 | -0.22 | -0.20 | -0.43 | 0.03 | 1.98 | 2.11 | 1.98 | 0.03 | 0.938 | 1.078 | 163.96 | 23.8 |
| 15.5 | -0.28 | -0.30 | -0.32 | -0.09 | 2.01 | 1.96 | 1.79 | -0.01 | 0.906 | 1.061 | 166.61 | 23.9 |
| 16.0 | -0.36 | -0.27 | -0.32 | 0.03 | 1.73 | 1.73 | 1.67 | -0.02 | 0.844 | 1.014 | 164.41 | 23.8 |
| 16.5 | -0.35 | -0.22 | -0.23 | 0.01 | 1.45 | 1.64 | 1.53 | -0.03 | 0.806 | 0.957 | 160.04 | 22.9 |
| 17.0 | -0.26 | -0.34 | -0.26 | -0.03 | 1.40 | 1.49 | 1.39 | 0.01 | 0.764 | 0.933 | 160.80 | 23.3 |
| 17.5 | -0.25 | -0.38 | -0.34 | -0.01 | 1.33 | 1.45 | 1.30 | 0.03 | 0.733 | 0.927 | 164.48 | 24.1 |
| 18.0 | -0.25 | -0.33 | -0.28 | -0.06 | 1.08 | 1.14 | 1.19 | -0.02 | 0.665 | 0.854 | 155.82 | 24.0 |
| 18.5 | -0.18 | -0.22 | -0.24 | -0.01 | 1.00 | 0.98 | 1.00 | -0.06 | 0.634 | 0.784 | 147.09 | 22.8 |
| 19.0 | -0.17 | -0.18 | -0.21 | 0.01 | 0.98 | 0.95 | 0.95 | -0.04 | 0.628 | 0.763 | 146.92 | 22.3 |
| 19.5 | -0.12 | -0.15 | -0.13 | 0.01 | 0.80 | 0.78 | 0.82 | -0.01 | 0.582 | 0.689 | 136.08 | 21.8 |
| 20.0 | -0.05 | -0.06 | -0.05 | 0.02 | 0.74 | 0.69 | 0.72 | 0.02 | 0.578 | 0.622 | 126.07 | 19.7 |
| 20.5 | 0.04 | 0.06 | 0.04 | 0.03 | 0.66 | 0.60 | 0.63 | 0.02 | 0.584 | 0.539 | 112.08 | 16.6 |
| 21.0 | 0.26 | 0.28 | 0.31 | 0.02 | 0.79 | 0.76 | 0.77 | -0.02 | 0.744 | 0.519 | 110.46 | 10.1 |
| 21.5 | 0.16 | 0.12 | 0.18 | 0.03 | 1.00 | 1.03 | 1.07 | 0.02 | 0.774 | 0.667 | 145.26 | 13.8 |
| 22.0 | -0.07 | -0.09 | -0.15 | -0.01 | 0.92 | 0.93 | 0.92 | 0.01 | 0.643 | 0.718 | 160.14 | 20.0 |
| 22.5 | -0.10 | -0.15 | -0.18 | -0.01 | 0.72 | 0.77 | 0.68 | 0.00 | 0.547 | 0.663 | 151.27 | 22.8 |
| 23.0 | -0.08 | -0.09 | -0.13 | -0.02 | 0.51 | 0.49 | 0.47 | 0.01 | 0.447 | 0.546 | 127.21 | 25.2 |
| 23.5 | -0.17 | -0.17 | -0.13 | -0.02 | 0.39 | 0.36 | 0.41 | -0.03 | 0.360 | 0.534 | 127.30 | 32.7 |
| 24.0 | 0.00 | 0.01 | 0.02 | -0.01 | 0.30 | 0.30 | 0.30 | 0.00 | 0.393 | 0.379 | 92.13 | 24.6 |
| 24.5 | 0.07 | 0.08 | 0.08 | 0.00 | 0.28 | 0.27 | 0.27 | 0.00 | 0.422 | 0.322 | 79.86 | 20.5 |
| 25.0 | 0.16 | 0.16 | 0.16 | 0.00 | 0.25 | 0.25 | 0.24 | 0.00 | 0.477 | 0.256 | 64.78 | 15.1 |

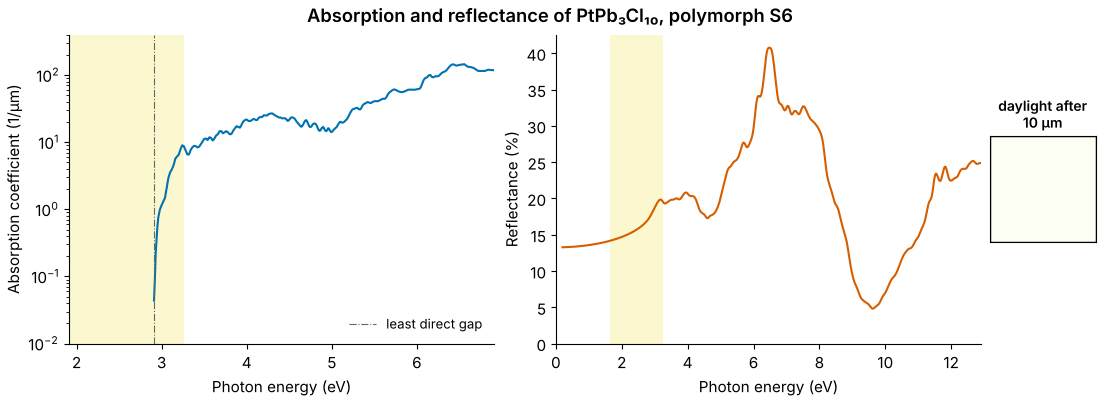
The absorption coefficient of the mean permittivity (left), and the reflectance face on as a mean over polarisations, smoothed by 0.05 eV (middle), moved up by 0.81 eV to HSE06's gap. Yellow marks the visible range. The square is the colour of daylight after 10 µm of the crystal, with no loss to reflection.

Daylight that has passed 10 µm of the crystal has the CIELAB coordinates L* 100, a* -3, b* 5, which is pale yellow-green. With no shift it has L* 56, a* 82, b* 97, which is red. Daylight and the eye are the CIE's standards, D65 and the observer of 1931.

These are the most prominent peaks of the mean ε₂ between bands below 13 eV, after smoothing by 0.1 eV. The shares are those of the transitions within 0.25 eV of each, by the shells on which they start and end.

| Energy (eV) | ε₂ | Largest shares |
| --- | --- | --- |
| 4.22 | 2.76 | Cl p → Pt d 50% and Cl p → Cl p 30% |
| 6.38 | 10.23 | Cl p → Pb p 36%, Cl p → Pt d 18% and Cl p → Cl p 18% |
| 11.56 | 4.47 | Cl p → Pt s 22%, Cl p → Cl p 21% and Cl p → Pb p 9% |


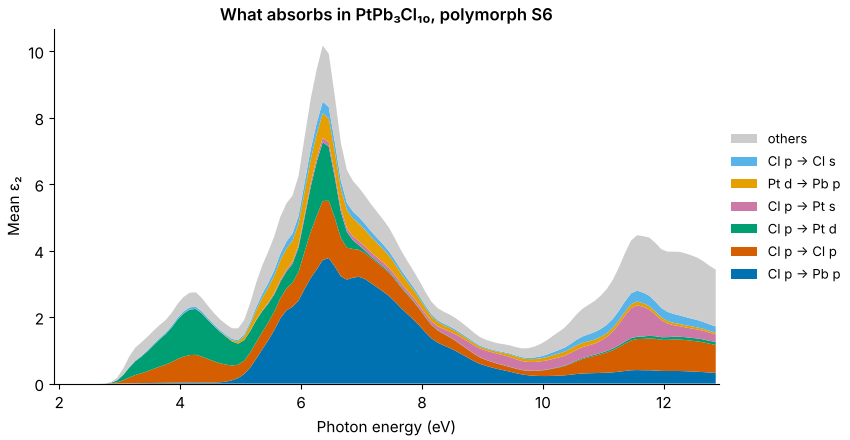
The mean ε₂, moved up by 0.81 eV to HSE06's gap, smoothed by 0.1 eV and split by the shells on which its transitions start and end. The shares are those at the coarser mesh's points, by the states' weights in the atoms' spheres.

#### Energy loss and films

A fast electron loses energy in proportion to −Im(1/ε), which peaks at a plasmon, where ε₁ passes through zero. A peak at which ε₁ stays far from zero comes from transitions between bands, and the main plasmon can lie above the range shown. Local fields, which are left out, move such peaks, and transitions above 30 eV count here only by their static part. The curve is highest near the end of its range, and isn't reliable there, since local fields can damp such a rise strongly and the calculated bands are running out.

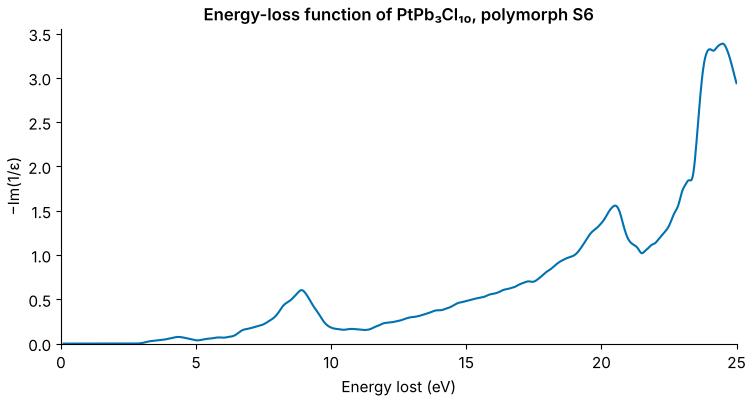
The loss function of the mean permittivity, as fast electrons would see it at small angles, moved up by 0.81 eV to HSE06's gap, smoothed by 0.1 eV.

| Peak (eV) | −Im(1/ε) | ε₁ there | ε₂ there |
| --- | --- | --- | --- |
| 8.90 | 0.60 | 0.46 | 1.41 |
| 20.50 | 1.56 | 0.05 | 0.63 |
| 24.48 | 3.39 | 0.08 | 0.28 |

A free-standing film of thickness d passes the share |(1 − r²) e^(iδ) / (1 − r² e^(2iδ))|² of the light, with r = (√ε − 1)/(√ε + 1) and δ = 2π √ε d/λ. The table gives it in %, for the mean permittivity.

| Wavelength (nm) | 50 nm | 200 nm | 1000 nm |
| --- | --- | --- | --- |
| 193 | 0.0 | 0.0 | 0.0 |
| 248 | 38.7 | 4.0 | 0.0 |
| 355 | 37.7 | 7.7 | 0.0 |
| 405 | 46.8 | 33.6 | 7.4 |
| 486 | 52.5 | 94.8 | 55.2 |
| 589 | 58.3 | 55.1 | 61.4 |
| 656 | 62.1 | 60.6 | 78.6 |
| 1064 | 79.1 | 82.2 | 94.9 |
| 1550 | 88.6 | 59.0 | 78.1 |
| 2500 | 95.2 | 64.4 | 70.4 |

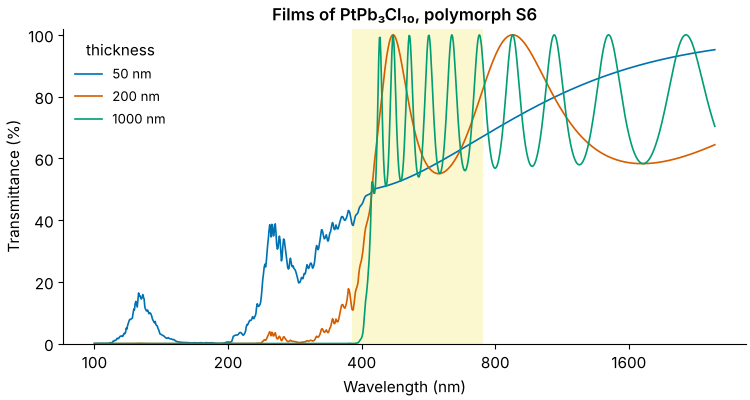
The transmittance of free-standing films of fine grains, with their interference fringes, moved up by 0.81 eV to HSE06's gap. Yellow marks the visible range.

#### Refractive index

Under the gap the principal indices are the roots of the tensor's eigenvalues, and the birefringence is the greatest less the least. The lattice's part, which lowers the index in the infrared, is left out.

| Wavelength (nm) | Least | Middle | Greatest | Mean | Birefringence |
| --- | --- | --- | --- | --- | --- |
| 486 | 2.275 | 2.349 | 2.377 | 2.334 | 0.102 |
| 589 | 2.211 | 2.272 | 2.285 | 2.256 | 0.075 |
| 656 | 2.189 | 2.246 | 2.256 | 2.230 | 0.068 |
| 1064 | 2.140 | 2.189 | 2.194 | 2.174 | 0.054 |
| 1550 | 2.125 | 2.173 | 2.177 | 2.158 | 0.051 |
| 2500 | 2.118 | 2.165 | 2.168 | 2.150 | 0.050 |
| 5000 | 2.115 | 2.161 | 2.164 | 2.146 | 0.049 |

The Abbe number is (n₅₈₉ − 1)/(n₄₈₆ − n₆₅₆) = 1.2560/0.10341 = 12. Infrared phonons and excitons, which are missing, would both lower it.

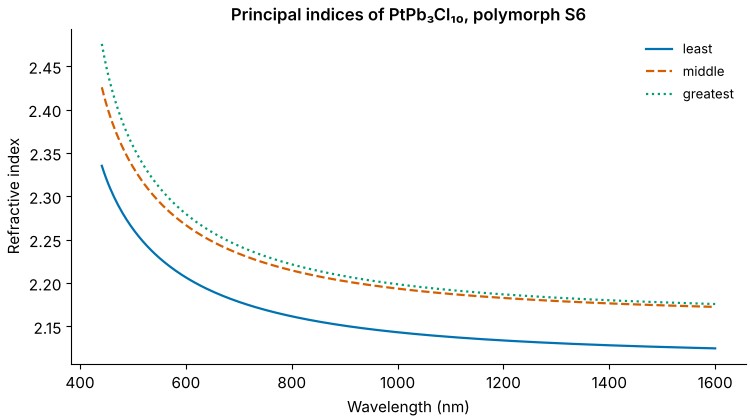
The three principal refractive indices where the crystal doesn't absorb by direct transitions, moved up by 0.81 eV to HSE06's gap. The lattice's part is left out.

Up to 2.18 eV the mean permittivity fits Sellmeier's form n² = 2.8288 + 1.7736 λ²/(λ² − 0.07488), with λ in µm, and misses by 3.3e-04 as a root mean square. From it come the group index, n − λ dn/dλ, and the dispersion of the group velocity, λ³/(2πc²) d²n/dλ². The lattice's part, which turns the dispersion negative in the infrared, is left out.

| Wavelength (nm) | Index | Group index | Dispersion (fs²/mm) |
| --- | --- | --- | --- |
| 589 | 2.256 | 2.532 | 1145 |
| 656 | 2.231 | 2.433 | 884 |
| 1064 | 2.174 | 2.236 | 379 |
| 1550 | 2.159 | 2.186 | 233 |
| 2500 | 2.150 | 2.160 | 136 |

#### Excitons

The gap is indirect, so this is the exciton between the two band edges, and not the one that light makes directly. The band structure's run gave the edges' curvatures along x, y and z, as inverse masses in units of the free electron's: 0.304, 0.000, 0.976 for holes and 0.273, 0.672, 0.299 for electrons. Their means are 0.427 and 0.415, so the reduced mass is μ = 1/(0.427 + 0.415) = 1.189. With the electronic permittivity ε = 4.60, the hydrogen model binds an exciton by 13.606 eV × μ/ε² = 764 meV, at a radius of 0.529 Å × ε/μ = 2.0 Å. That radius is under 8 Å, the least at which the model is trusted here, so the number only says that the exciton is tightly bound.

#### As a solar absorber

A film of thickness d with a mirror behind it absorbs the share 1 − exp(−2αd) of each energy in the standard spectrum AM1.5G (ASTM G173, 1000 W/m²), which gives its short-circuit current J. Its dark current is taken as the emission of a perfect absorber with its gap of 2.8281 eV, without spin–orbit coupling, at 300 K: J₀ = 2πq (kT)³ (x² + 2x + 2) exp(−x)/(h³c²) = 1.03e-41 mA/cm², with q the electron's charge and x the gap over kT. So a weak edge lowers the current, and isn't allowed to raise the open-circuit voltage, V = kT ln(J/J₀ + 1)/q. The efficiency is the greatest power on the diode's curve, J × V × the fill factor, over the sunlight's. All the sunlight above the gap would give 2.9 mA/cm² and 6.7%, which is Shockley and Queisser's limit. Defects, reflection and transport are left out.

| Thickness (nm) | J (mA/cm²) | Share of the light above the gap (%) | V (V) | Fill factor | Efficiency (%) |
| --- | --- | --- | --- | --- | --- |
| 50 | 0.90 | 31 | 2.437 | 0.942 | 2.1 |
| 100 | 1.31 | 45 | 2.447 | 0.942 | 3.0 |
| 200 | 1.66 | 57 | 2.453 | 0.942 | 3.8 |
| 500 | 1.99 | 69 | 2.458 | 0.942 | 4.6 |
| 1000 | 2.16 | 75 | 2.460 | 0.942 | 5.0 |
| 2000 | 2.27 | 78 | 2.461 | 0.942 | 5.3 |
| 5000 | 2.34 | 81 | 2.462 | 0.942 | 5.4 |

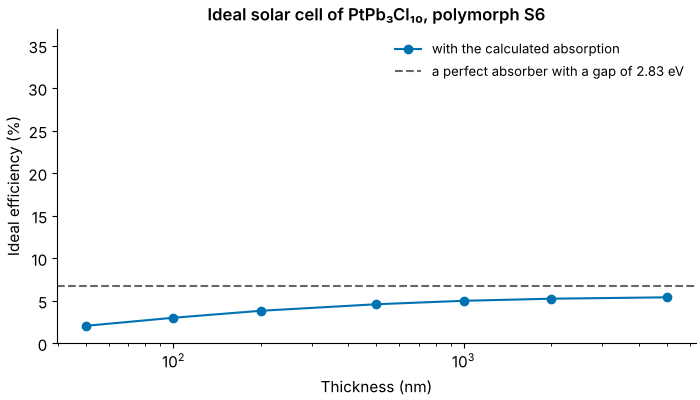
An ideal solar cell's efficiency against the film's thickness, with two passes of the light and a perfect absorber's dark current.

#### Error bars

Each value was found again from the coarser mesh's spectrum, and with the gap raised by its own error bar. Its error bar is the root of the sum of the two changes' squares. That covers the sampling of the Brillouin zone alone. The last column has each value with r²SCAN+rVV10's own gap, and so shows how much it hangs on the functional. Neither covers excitons, local fields or the lattice's motion.

|  | Finer mesh | Coarser mesh | Gap raised by its error bar | ± | With no shift |
| --- | --- | --- | --- | --- | --- |
| Mean electronic permittivity after the shift | 4.602 | 4.607 | 4.599 | 0.006 | 5.084 |
| Least principal permittivity | 4.466 | 4.472 | 4.463 | 0.006 | 4.911 |
| Greatest principal permittivity | 4.675 | 4.679 | 4.671 | 0.005 | 5.185 |
| Mean index at 589 nm | 2.2560 | 2.2572 | 2.2547 | 0.0018 | – |
| Birefringence at 589 nm without local fields | 0.0747 | 0.0743 | 0.0744 | 0.0005 | – |
| Abbe number | 12.1 | 12.2 | 12.2 | 0.1 | – |
| Energy at which absorption first reaches 1 per µm (eV) | 2.980 | 2.983 | 2.986 | 0.007 | 2.222 |
| Absorption 0.5 eV above the least direct gap (1/µm) | 8.55 | 9.47 | 8.54 | 0.92 | 6.37 |
| Absorption 1 eV above the least direct gap (1/µm) | 16.64 | 17.62 | 16.51 | 0.98 | 12.71 |
| Ideal solar efficiency of a 500 nm film (%) | 4.60 | 4.60 | 4.53 | 0.08 | 17.03 |
| Ideal solar efficiency of a 2 µm film (%) | 5.25 | 5.22 | 5.17 | 0.09 | 18.80 |
| Solar limit of a perfect absorber with the same gap (%) | 6.71 | 6.71 | 6.62 | 0.09 | 22.40 |
| Reflectance at 589 nm (%) | 14.88 | 14.90 | 14.86 | 0.03 | 18.60 |

The error bar of HSE06's gaps is the 0.0068 eV between its two meshes, and covers the mesh alone.

#### Limits

The least gap is 0.08 eV under the least direct one, and absorption between the two, which needs a phonon, is left out.

The shift rests on HSE06. Another hybrid can give another gap, which the error bars don't cover.

The exciton's radius is too small for the hydrogen model, so its binding is only a rough size.

Local fields differ between the axes, so they can change the birefringence by far more than its error bar here. A self-consistent response to a field includes them, and this spectrum doesn't.

```

mean electronic permittivity after the shift: 4.60 + 0.07 = 4.67, not 4.60 (2% more)
mean index at 589 nm: 2.271, not 2.256 (0.7% more)
local fields are still left out, and the other values, tables and pictures keep the first bands
```

Further known sources of error: the limited number of empty bands.

## The gap against temperature of PtPb3Cl10 in polymorph S6

Structure: S6 (Cc), 28 atoms

Atoms move even at 0 K, and that moves the band edges. The shift is found here by freezing the motion. In a supercell every phonon is given its root mean square amplitude at a temperature, with a random sign, and DFT gives the levels of that one arrangement. Each pattern of signs is calculated forward and reversed, which cancels every term that is odd in the displacements, and several patterns show how much is left of the cross terms between modes. The same signs serve at every temperature. Freezing the atoms is sound between levels that lie far more than a phonon's energy apart, and is rough for closer ones.

The levels are from VASP with r²SCAN+rVV10 at a cutoff of 500 eV. The density is summed at the one wave vector (¼, ¼, ¼) of the supercell, which can split degenerate levels a little, and the wave vectors of the band edges are added with no weight. The weighted point alone sets the Fermi level, so the occupations that VASP prints at the others mean nothing, and the edges are found by counting bands. Only differences from the same supercell at rest are used. A single edge's shift is measured from the cell's mean electrostatic potential, and only the gap's is free of that reference.

### The supercells and their phonons

A displaced supercell samples only the phonons whose waves fit it, so it should be wide in every direction. Among the multiples of the cell of its size, the roundest was taken, and a smaller one to show how much the size matters.

| Supercell | Atoms | Rows, in the cell's vectors | Lengths (Å) | Volume (Å³) |
| --- | --- | --- | --- | --- |
| Main | 84 | −1 1 0; 0 −1 −1; −1 −1 1 | 11.28, 12.45, 17.41 | 2234 |
| Small | 28 | 1 0 0; 0 1 0; 0 0 1 | 9.54, 9.54, 10.35 | 745 |

The phonons come from PET-MAD, a potential learned from r²SCAN, which is the one meant here unless another is named, by displacements of 0.02 Å at DFT's lattice. Its atoms were first relaxed, and moved by at most 0.044 Å. The modes are then laid on DFT's own positions. The main supercell has 249 modes besides the translations, all real. Their frequencies in THz are:

```
0.62 0.62 0.65 0.65 0.78 0.78 0.85 0.85 0.88 0.90 0.91 0.91 0.93 0.93 0.93 0.95
0.96 0.96 1.00 1.01 1.04 1.04 1.10 1.11 1.11 1.11 1.12 1.12 1.17 1.17 1.18 1.30
1.30 1.31 1.31 1.31 1.40 1.41 1.41 1.47 1.53 1.53 1.53 1.62 1.64 1.65 1.65 1.67
1.68 1.68 1.75 1.75 1.77 1.77 1.80 1.80 1.82 1.87 1.91 1.91 1.96 1.96 1.97 1.97
2.05 2.05 2.09 2.13 2.13 2.16 2.21 2.21 2.24 2.24 2.37 2.37 2.38 2.38 2.38 2.39
2.42 2.52 2.52 2.54 2.54 2.57 2.65 2.65 2.76 2.80 2.83 2.83 2.85 2.86 2.91 2.91
3.00 3.00 3.06 3.14 3.19 3.19 3.23 3.24 3.24 3.33 3.33 3.42 3.45 3.52 3.52 3.72
3.73 3.74 3.74 3.75 3.75 3.85 3.87 3.89 3.89 3.96 3.96 3.96 4.09 4.09 4.18 4.22
4.22 4.22 4.24 4.24 4.28 4.29 4.29 4.36 4.36 4.37 4.37 4.41 4.43 4.43 4.45 4.45
4.47 4.57 4.57 4.64 4.67 4.68 4.68 4.68 4.70 4.70 4.82 4.86 4.86 4.87 4.87 4.99
4.99 5.04 5.09 5.09 5.11 5.15 5.15 5.16 5.20 5.20 5.21 5.26 5.34 5.34 5.34 5.41
5.41 5.45 5.46 5.46 5.49 5.54 5.54 5.57 5.65 5.71 5.71 5.79 5.79 5.82 5.85 5.85
5.89 5.89 5.95 5.99 6.12 6.21 6.21 6.25 6.25 6.52 6.52 6.53 6.62 6.76 6.76 6.79
6.80 6.80 7.28 7.28 7.31 8.80 8.81 8.81 8.86 8.88 8.88 9.13 9.16 9.16 9.17 9.18
9.18 9.38 9.38 9.42 9.45 9.55 9.55 9.73 9.73 9.74 9.74 9.74 9.80 9.81 9.86 9.86
9.90 10.02 10.02 10.23 10.23 10.25 10.27 10.32 10.32
```

A mode of angular frequency ω has the mean square amplitude σ² = (ħ/2ω) coth(ħω/2kT), in coordinates weighted by the square root of the mass. Summed over the modes, that gives each element's root mean square displacement along one axis, in pm:

| T (K) | Cl | Pt | Pb |
| --- | --- | --- | --- |
| 0 | 6.4 | 3.4 | 4.1 |
| 75 | 8.6 | 5.5 | 6.9 |
| 150 | 11.4 | 7.5 | 9.5 |
| 300 | 15.8 | 10.6 | 13.4 |
| 600 | 22.3 | 14.9 | 18.9 |

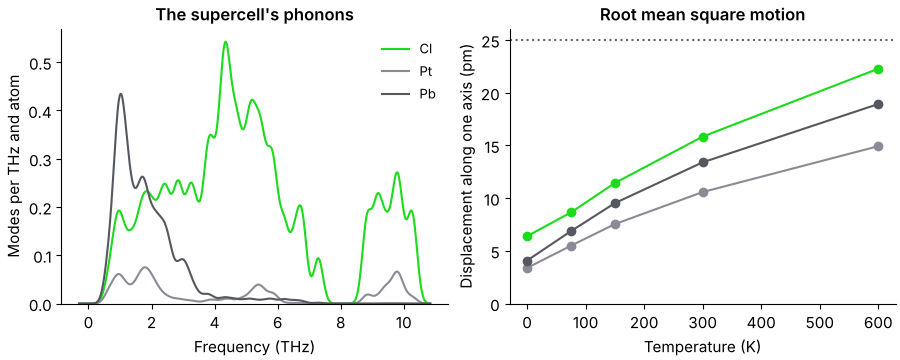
The phonons from which the supercell of 84 atoms is displaced, divided among the elements by their shares of each mode's kinetic energy (left), and each element's harmonic motion (right). Temperatures at which any element passes the dotted line aren't used.

Harmonic motion is taken as a guide only up to 25 pm, and the supercells are displaced as at 0, 300 and 600 K.

### The main supercell, of 84 atoms

At rest its 816 electrons fill 408 bands. VASP's settings, its cycles and its levels round the gap were:

```
ENCUT = 500
EDIFF = 2.52e-05
NBANDS = 484
ISMEAR = 0
SIGMA = 0.02
METAGGA = R2SCAN
LUSE_VDW = True
BPARAM = 11.95
CPARAM = 0.0093
ISYM = -1
```

```
       N       E                     dE             d eps       ncg     rms          rms(c)
DAV:   1    -0.174781772606E+04   -0.17478E+04   -0.13669E+01  3135   0.114E+01    0.101E+01
DAV:   2    -0.174789244852E+04   -0.74722E-01   -0.12637E+00  5190   0.344E+00    0.412E+00
DAV:   3    -0.174790012677E+04   -0.76783E-02   -0.65855E-02  4725   0.806E-01    0.260E+00
DAV:   4    -0.174790515575E+04   -0.50290E-02   -0.23024E-02  3540   0.411E-01    0.833E-01
DAV:   5    -0.174790628187E+04   -0.11261E-02   -0.57964E-03  5010   0.158E-01    0.464E-01
DAV:   6    -0.174790623127E+04    0.50603E-04   -0.67871E-04  4215   0.757E-02    0.329E-01
DAV:   7    -0.174790627739E+04   -0.46124E-04   -0.28391E-04  3900   0.331E-02    0.131E-01
DAV:   8    -0.174790627519E+04    0.22074E-05   -0.22099E-05  1755   0.209E-02    0.722E-02
DAV:   9    -0.174790627368E+04    0.15055E-05   -0.21361E-05  1755   0.224E-02    0.126E-02
DAV:  10    -0.174790627536E+04   -0.16799E-05   -0.14347E-05  1755   0.206E-02    0.413E-03
DAV:  11    -0.174790627630E+04   -0.94016E-06   -0.78012E-06  1755   0.133E-02    0.401E-03
DAV:  12    -0.174790627683E+04   -0.52557E-06   -0.51228E-06  1755   0.109E-02
   1 F= -.17479063E+04 E0= -.17479063E+04  d E =0.000000E+00
```

```
 k-point     2 :      -0.0836    0.0000   -0.4582
  band No.  band energies     occupation
    403       0.7306      2.00000
    404       0.7544      2.00000
    405       0.7544      2.00000
    406       0.8107      2.00000
    407       0.8107      2.00000
    408       0.8924      2.00000
    409       2.9590      0.00000
    410       2.9591      0.00000
    411       3.0007      0.00000
    412       3.0007      0.00000
    413       3.0289      0.00000
    414       3.0445      0.00000
 k-point     3 :       0.0000   -0.5000   -0.5000
  band No.  band energies     occupation
    403       0.7067      2.00000
    404       0.7067      2.00000
    405       0.7533      2.00000
    406       0.7533      2.00000
    407       0.8076      2.00000
    408       0.8076      2.00000
    409       2.9132      0.00000
    410       2.9137      0.00000
    411       3.0373      0.00000
    412       3.0374      0.00000
    413       3.0433      0.00000
    414       3.0433      0.00000
```
The first 11 valence levels, from the gap outwards: 0.8924 0.8107 0.8107 0.7544 0.7544 0.7306 0.6926 0.6926 0.6330 0.6330 0.6329
The first 12 conduction levels, from the gap outwards: 2.9132 2.9137 3.0373 3.0374 3.0433 3.0433 3.1077 3.1077 3.2256 3.2256 3.2346 3.2353

In the supercell's zone the valence edge lies at (−0.084, 0, −0.458), and the conduction edge at (0, −0.5, −0.5). The gap at rest is 2.9132 − 0.8924 = 2.0208 eV, the energy is −1747.9063 eV, and the root mean square force 0.007 eV/Å.

Vibrations mix levels that are closer than a phonon's energy, which here reaches 43 meV. So each edge is followed as the mean of a group of levels, cut off at the widest spacing that starts within 43 meV of the edge and ends beyond 35 meV. That is one level for the valence edge, at 0.8924 eV, and the mean of 2 levels within 0.001 eV for the conduction edge, at 2.9135 eV. Their separation at rest is 2.0211 eV, and its change is taken as the gap's shift.

#### Main supercell at 0 K

Pattern 1, forward: 12 cycles, energy −1746.7529 eV, root mean square force 0.301 eV/Å.

```
 k-point     2 :      -0.0836    0.0000   -0.4582
  band No.  band energies     occupation
    403       0.7405      2.00000
    404       0.7520      2.00000
    405       0.7918      2.00000
    406       0.8188      2.00000
    407       0.8634      2.00000
    408       0.9218      2.00000
    409       2.7842      0.00000
    410       2.8548      0.00000
    411       2.9236      0.00000
    412       2.9367      0.00000
    413       3.0432      0.00000
    414       3.0729      0.00000
 k-point     3 :       0.0000   -0.5000   -0.5000
  band No.  band energies     occupation
    403       0.7261      2.00000
    404       0.7399      2.00000
    405       0.7647      2.00000
    406       0.7858      2.00000
    407       0.8204      2.00000
    408       0.8565      2.00000
    409       2.7815      0.00000
    410       2.8444      0.00000
    411       2.9242      0.00000
    412       2.9501      0.00000
    413       3.0349      0.00000
    414       3.0810      0.00000
```
The first 11 valence levels, from the gap outwards: 0.9218 0.8634 0.8188 0.7918 0.7520 0.7405 0.7095 0.6836 0.6662 0.6555 0.6200
The first 12 conduction levels, from the gap outwards: 2.7815 2.8444 2.9242 2.9501 3.0349 3.0810 3.1061 3.1584 3.2032 3.2356 3.3067 3.3535

Pattern 1, reversed: 12 cycles, energy −1746.7586 eV, root mean square force 0.335 eV/Å.

```
 k-point     2 :      -0.0836    0.0000   -0.4582
  band No.  band energies     occupation
    403       0.7616      2.00000
    404       0.7726      2.00000
    405       0.8152      2.00000
    406       0.8255      2.00000
    407       0.8607      2.00000
    408       0.9400      2.00000
    409       2.7397      0.00000
    410       2.8358      0.00000
    411       2.8637      0.00000
    412       2.9189      0.00000
    413       2.9889      0.00000
    414       3.0639      0.00000
 k-point     3 :       0.0000   -0.5000   -0.5000
  band No.  band energies     occupation
    403       0.7391      2.00000
    404       0.7509      2.00000
    405       0.7901      2.00000
    406       0.8063      2.00000
    407       0.8587      2.00000
    408       0.8778      2.00000
    409       2.7195      0.00000
    410       2.8034      0.00000
    411       2.8717      0.00000
    412       2.8985      0.00000
    413       3.0357      0.00000
    414       3.0789      0.00000
```
The first 11 valence levels, from the gap outwards: 0.9400 0.8607 0.8255 0.8152 0.7726 0.7616 0.7233 0.7087 0.6866 0.6557 0.6361
The first 12 conduction levels, from the gap outwards: 2.7195 2.8034 2.8717 2.8985 3.0357 3.0789 3.0904 3.1501 3.2038 3.2790 3.3593 3.4528

Pattern 2, forward: 12 cycles, energy −1746.7814 eV, root mean square force 0.287 eV/Å.

```
 k-point     2 :      -0.0836    0.0000   -0.4582
  band No.  band energies     occupation
    403       0.7448      2.00000
    404       0.7846      2.00000
    405       0.7904      2.00000
    406       0.8364      2.00000
    407       0.8488      2.00000
    408       0.9015      2.00000
    409       2.7868      0.00000
    410       2.8868      0.00000
    411       2.9671      0.00000
    412       2.9921      0.00000
    413       3.0484      0.00000
    414       3.0844      0.00000
 k-point     3 :       0.0000   -0.5000   -0.5000
  band No.  band energies     occupation
    403       0.7254      2.00000
    404       0.7589      2.00000
    405       0.7723      2.00000
    406       0.8045      2.00000
    407       0.8195      2.00000
    408       0.8322      2.00000
    409       2.7774      0.00000
    410       2.8825      0.00000
    411       2.9525      0.00000
    412       3.0012      0.00000
    413       3.0376      0.00000
    414       3.0904      0.00000
```
The first 11 valence levels, from the gap outwards: 0.9015 0.8488 0.8364 0.7904 0.7846 0.7448 0.7221 0.6976 0.6664 0.6526 0.6337
The first 12 conduction levels, from the gap outwards: 2.7774 2.8825 2.9525 3.0012 3.0376 3.0904 3.1217 3.1628 3.2471 3.2997 3.4260 3.5168

Pattern 2, reversed: 12 cycles, energy −1746.7449 eV, root mean square force 0.302 eV/Å.

```
 k-point     2 :      -0.0836    0.0000   -0.4582
  band No.  band energies     occupation
    403       0.7420      2.00000
    404       0.7608      2.00000
    405       0.7914      2.00000
    406       0.8232      2.00000
    407       0.8528      2.00000
    408       0.9425      2.00000
    409       2.7618      0.00000
    410       2.8179      0.00000
    411       2.8696      0.00000
    412       2.8980      0.00000
    413       2.9579      0.00000
    414       2.9954      0.00000
 k-point     3 :       0.0000   -0.5000   -0.5000
  band No.  band energies     occupation
    403       0.7331      2.00000
    404       0.7348      2.00000
    405       0.7722      2.00000
    406       0.7902      2.00000
    407       0.8276      2.00000
    408       0.8996      2.00000
    409       2.7496      0.00000
    410       2.8048      0.00000
    411       2.8872      0.00000
    412       2.9119      0.00000
    413       2.9356      0.00000
    414       2.9594      0.00000
```
The first 11 valence levels, from the gap outwards: 0.9425 0.8528 0.8232 0.7914 0.7608 0.7420 0.7292 0.6999 0.6781 0.6502 0.6311
The first 12 conduction levels, from the gap outwards: 2.7496 2.8048 2.8872 2.9119 2.9356 2.9594 3.0218 3.0490 3.0725 3.2057 3.3421 3.4609

Pattern 3, forward: 12 cycles, energy −1746.7894 eV, root mean square force 0.295 eV/Å.

```
 k-point     2 :      -0.0836    0.0000   -0.4582
  band No.  band energies     occupation
    403       0.7544      2.00000
    404       0.7654      2.00000
    405       0.8192      2.00000
    406       0.8439      2.00000
    407       0.8889      2.00000
    408       0.9608      2.00000
    409       2.6966      0.00000
    410       2.8572      0.00000
    411       2.8752      0.00000
    412       2.9110      0.00000
    413       3.0421      0.00000
    414       3.0802      0.00000
 k-point     3 :       0.0000   -0.5000   -0.5000
  band No.  band energies     occupation
    403       0.7353      2.00000
    404       0.7693      2.00000
    405       0.8098      2.00000
    406       0.8247      2.00000
    407       0.8534      2.00000
    408       0.8973      2.00000
    409       2.6798      0.00000
    410       2.8214      0.00000
    411       2.8572      0.00000
    412       2.9412      0.00000
    413       3.0773      0.00000
    414       3.1137      0.00000
```
The first 11 valence levels, from the gap outwards: 0.9608 0.8889 0.8439 0.8192 0.7654 0.7544 0.7176 0.6880 0.6691 0.6529 0.6152
The first 12 conduction levels, from the gap outwards: 2.6798 2.8214 2.8572 2.9412 3.0773 3.1137 3.1614 3.1949 3.3069 3.3211 3.4298 3.5799

Pattern 3, reversed: 12 cycles, energy −1746.7408 eV, root mean square force 0.307 eV/Å.

```
 k-point     2 :      -0.0836    0.0000   -0.4582
  band No.  band energies     occupation
    403       0.7421      2.00000
    404       0.7657      2.00000
    405       0.8146      2.00000
    406       0.8280      2.00000
    407       0.8339      2.00000
    408       0.9369      2.00000
    409       2.6482      0.00000
    410       2.7220      0.00000
    411       2.8198      0.00000
    412       2.9102      0.00000
    413       2.9729      0.00000
    414       3.0432      0.00000
 k-point     3 :       0.0000   -0.5000   -0.5000
  band No.  band energies     occupation
    403       0.7240      2.00000
    404       0.7392      2.00000
    405       0.7828      2.00000
    406       0.7877      2.00000
    407       0.8008      2.00000
    408       0.8903      2.00000
    409       2.6280      0.00000
    410       2.7647      0.00000
    411       2.7999      0.00000
    412       2.9046      0.00000
    413       2.9670      0.00000
    414       3.0545      0.00000
```
The first 11 valence levels, from the gap outwards: 0.9369 0.8339 0.8280 0.8146 0.7657 0.7421 0.7235 0.6833 0.6592 0.6357 0.6261
The first 12 conduction levels, from the gap outwards: 2.6280 2.7647 2.7999 2.9046 2.9670 3.0545 3.1001 3.1157 3.1560 3.2337 3.3193 3.4026

| Pattern | Separation, forward (eV) | Reversed (eV) | Their mean (eV) | Less that at rest (meV) | Valence edge's shift (meV) | Conduction edge's shift (meV) |
| --- | --- | --- | --- | --- | --- | --- |
| 1 | 1.8911 | 1.8215 | 1.8563 | −164.8 | +38.5 | −126.3 |
| 2 | 1.9285 | 1.8347 | 1.8816 | −139.5 | +29.6 | −109.9 |
| 3 | 1.7898 | 1.7594 | 1.7746 | −246.4 | +56.5 | −190.0 |

The mean shift of the gap is −183.6 meV, with a standard error of 32.3 meV over the 3 patterns.

#### Main supercell at 300 K

Pattern 1, forward: 12 cycles, energy −1744.1378 eV, root mean square force 0.454 eV/Å.

```
 k-point     2 :      -0.0836    0.0000   -0.4582
  band No.  band energies     occupation
    403       0.8209      2.00000
    404       0.8427      2.00000
    405       0.8679      2.00000
    406       0.9468      2.00000
    407       0.9904      2.00000
    408       1.0178      2.00000
    409       2.6436      0.00000
    410       2.7462      0.00000
    411       2.8390      0.00000
    412       2.8957      0.00000
    413       2.9573      0.00000
    414       3.0263      0.00000
 k-point     3 :       0.0000   -0.5000   -0.5000
  band No.  band energies     occupation
    403       0.8266      2.00000
    404       0.8290      2.00000
    405       0.8668      2.00000
    406       0.9101      2.00000
    407       0.9267      2.00000
    408       1.0059      2.00000
    409       2.6391      0.00000
    410       2.7536      0.00000
    411       2.8377      0.00000
    412       2.8851      0.00000
    413       2.9704      0.00000
    414       3.0105      0.00000
```
The first 11 valence levels, from the gap outwards: 1.0178 0.9904 0.9468 0.8679 0.8427 0.8209 0.7783 0.7641 0.7196 0.6994 0.6821
The first 12 conduction levels, from the gap outwards: 2.6391 2.7536 2.8377 2.8851 2.9704 3.0105 3.0620 3.1854 3.2164 3.2309 3.2868 3.4482

Pattern 1, reversed: 12 cycles, energy −1744.1975 eV, root mean square force 0.482 eV/Å.

```
 k-point     2 :      -0.0836    0.0000   -0.4582
  band No.  band energies     occupation
    403       0.8259      2.00000
    404       0.8461      2.00000
    405       0.8924      2.00000
    406       0.9098      2.00000
    407       0.9760      2.00000
    408       1.0207      2.00000
    409       2.5369      0.00000
    410       2.7410      0.00000
    411       2.7693      0.00000
    412       2.8316      0.00000
    413       2.8705      0.00000
    414       3.0041      0.00000
 k-point     3 :       0.0000   -0.5000   -0.5000
  band No.  band energies     occupation
    403       0.8334      2.00000
    404       0.8442      2.00000
    405       0.8797      2.00000
    406       0.9156      2.00000
    407       0.9665      2.00000
    408       0.9857      2.00000
    409       2.5209      0.00000
    410       2.7187      0.00000
    411       2.7829      0.00000
    412       2.7934      0.00000
    413       2.9409      0.00000
    414       3.0086      0.00000
```
The first 11 valence levels, from the gap outwards: 1.0207 0.9760 0.9098 0.8924 0.8461 0.8259 0.8101 0.7656 0.7503 0.7276 0.7003
The first 12 conduction levels, from the gap outwards: 2.5209 2.7187 2.7829 2.7934 2.9409 3.0086 3.0285 3.0795 3.1858 3.2495 3.4042 3.5322

Pattern 2, forward: 12 cycles, energy −1744.3380 eV, root mean square force 0.411 eV/Å.

```
 k-point     2 :      -0.0836    0.0000   -0.4582
  band No.  band energies     occupation
    403       0.7918      2.00000
    404       0.8213      2.00000
    405       0.8501      2.00000
    406       0.8841      2.00000
    407       0.9016      2.00000
    408       0.9423      2.00000
    409       2.6300      0.00000
    410       2.7876      0.00000
    411       2.8745      0.00000
    412       2.8885      0.00000
    413       3.0044      0.00000
    414       3.0406      0.00000
 k-point     3 :       0.0000   -0.5000   -0.5000
  band No.  band energies     occupation
    403       0.7830      2.00000
    404       0.8051      2.00000
    405       0.8308      2.00000
    406       0.8571      2.00000
    407       0.8788      2.00000
    408       0.8880      2.00000
    409       2.6246      0.00000
    410       2.7940      0.00000
    411       2.8589      0.00000
    412       2.8908      0.00000
    413       2.9977      0.00000
    414       3.0557      0.00000
```
The first 11 valence levels, from the gap outwards: 0.9423 0.9016 0.8841 0.8501 0.8213 0.7918 0.7606 0.7466 0.7296 0.7099 0.6630
The first 12 conduction levels, from the gap outwards: 2.6246 2.7940 2.8589 2.8908 2.9977 3.0557 3.0632 3.1341 3.1774 3.2451 3.4869 3.6058

Pattern 2, reversed: 12 cycles, energy −1744.1473 eV, root mean square force 0.455 eV/Å.

```
 k-point     2 :      -0.0836    0.0000   -0.4582
  band No.  band energies     occupation
    403       0.8018      2.00000
    404       0.8434      2.00000
    405       0.8701      2.00000
    406       0.9224      2.00000
    407       0.9281      2.00000
    408       1.0128      2.00000
    409       2.6173      0.00000
    410       2.6726      0.00000
    411       2.7309      0.00000
    412       2.7529      0.00000
    413       2.8339      0.00000
    414       2.8924      0.00000
 k-point     3 :       0.0000   -0.5000   -0.5000
  band No.  band energies     occupation
    403       0.8049      2.00000
    404       0.8327      2.00000
    405       0.8433      2.00000
    406       0.8686      2.00000
    407       0.9177      2.00000
    408       0.9956      2.00000
    409       2.5765      0.00000
    410       2.6995      0.00000
    411       2.7416      0.00000
    412       2.7622      0.00000
    413       2.8403      0.00000
    414       2.8911      0.00000
```
The first 11 valence levels, from the gap outwards: 1.0128 0.9281 0.9224 0.8701 0.8434 0.8018 0.7523 0.7395 0.7342 0.6945 0.6893
The first 12 conduction levels, from the gap outwards: 2.5765 2.6995 2.7416 2.7622 2.8403 2.8911 2.8941 2.9663 3.0579 3.1825 3.2715 3.4912

Pattern 3, forward: 12 cycles, energy −1744.3966 eV, root mean square force 0.415 eV/Å.

```
 k-point     2 :      -0.0836    0.0000   -0.4582
  band No.  band energies     occupation
    403       0.7992      2.00000
    404       0.8086      2.00000
    405       0.8967      2.00000
    406       0.9268      2.00000
    407       0.9718      2.00000
    408       1.0419      2.00000
    409       2.5512      0.00000
    410       2.6346      0.00000
    411       2.7736      0.00000
    412       2.8474      0.00000
    413       2.9709      0.00000
    414       3.0494      0.00000
 k-point     3 :       0.0000   -0.5000   -0.5000
  band No.  band energies     occupation
    403       0.7996      2.00000
    404       0.8356      2.00000
    405       0.8578      2.00000
    406       0.9191      2.00000
    407       0.9517      2.00000
    408       1.0080      2.00000
    409       2.5388      0.00000
    410       2.6165      0.00000
    411       2.7610      0.00000
    412       2.8574      0.00000
    413       3.0116      0.00000
    414       3.0699      0.00000
```
The first 11 valence levels, from the gap outwards: 1.0419 0.9718 0.9268 0.8967 0.8086 0.7992 0.7681 0.7482 0.7169 0.7069 0.6728
The first 12 conduction levels, from the gap outwards: 2.5388 2.6165 2.7610 2.8574 3.0116 3.0699 3.1200 3.1410 3.2464 3.2927 3.4747 3.6664

Pattern 3, reversed: 12 cycles, energy −1744.1359 eV, root mean square force 0.464 eV/Å.

```
 k-point     2 :      -0.0836    0.0000   -0.4582
  band No.  band energies     occupation
    403       0.8004      2.00000
    404       0.8345      2.00000
    405       0.8525      2.00000
    406       0.8699      2.00000
    407       0.9112      2.00000
    408       1.0136      2.00000
    409       2.4587      0.00000
    410       2.5134      0.00000
    411       2.5953      0.00000
    412       2.8082      0.00000
    413       2.9184      0.00000
    414       2.9868      0.00000
 k-point     3 :       0.0000   -0.5000   -0.5000
  band No.  band energies     occupation
    403       0.8020      2.00000
    404       0.8044      2.00000
    405       0.8386      2.00000
    406       0.8579      2.00000
    407       0.8805      2.00000
    408       0.9811      2.00000
    409       2.4495      0.00000
    410       2.5267      0.00000
    411       2.5869      0.00000
    412       2.8098      0.00000
    413       2.9181      0.00000
    414       2.9976      0.00000
```
The first 11 valence levels, from the gap outwards: 1.0136 0.9112 0.8699 0.8525 0.8345 0.8004 0.7683 0.7471 0.7313 0.7019 0.6826
The first 12 conduction levels, from the gap outwards: 2.4495 2.5267 2.5869 2.8098 2.9181 2.9976 3.0459 3.0961 3.1800 3.2319 3.3361 3.5149

| Pattern | Separation, forward (eV) | Reversed (eV) | Their mean (eV) | Less that at rest (meV) | Valence edge's shift (meV) | Conduction edge's shift (meV) |
| --- | --- | --- | --- | --- | --- | --- |
| 1 | 1.6785 | 1.5991 | 1.6388 | −382.2 | +126.9 | −255.4 |
| 2 | 1.7670 | 1.6252 | 1.6961 | −325.0 | +85.1 | −239.8 |
| 3 | 1.5358 | 1.4745 | 1.5051 | −515.9 | +135.4 | −380.6 |

The mean shift of the gap is −407.7 meV, with a standard error of 56.6 meV over the 3 patterns.

#### Main supercell at 600 K

Pattern 1, forward: 12 cycles, energy −1740.1928 eV, root mean square force 0.662 eV/Å.

```
 k-point     2 :      -0.0836    0.0000   -0.4582
  band No.  band energies     occupation
    403       0.9302      2.00000
    404       0.9647      2.00000
    405       0.9904      2.00000
    406       1.0397      2.00000
    407       1.0811      2.00000
    408       1.3906      2.00000
    409       2.4890      0.00000
    410       2.6465      0.00000
    411       2.7414      0.00000
    412       2.8273      0.00000
    413       2.8871      0.00000
    414       2.9448      0.00000
 k-point     3 :       0.0000   -0.5000   -0.5000
  band No.  band energies     occupation
    403       0.9397      2.00000
    404       0.9619      2.00000
    405       0.9991      2.00000
    406       1.0154      2.00000
    407       1.0302      2.00000
    408       1.3872      2.00000
    409       2.4899      0.00000
    410       2.6473      0.00000
    411       2.7397      0.00000
    412       2.8218      0.00000
    413       2.9048      0.00000
    414       2.9193      0.00000
```
The first 11 valence levels, from the gap outwards: 1.3906 1.0811 1.0397 0.9904 0.9647 0.9302 0.9025 0.8636 0.8442 0.8099 0.7933
The first 12 conduction levels, from the gap outwards: 2.4899 2.6473 2.7397 2.8218 2.9048 2.9193 2.9779 3.1974 3.1995 3.2430 3.3143 3.5203

Pattern 1, reversed: 12 cycles, energy −1740.2184 eV, root mean square force 0.735 eV/Å.

```
 k-point     2 :      -0.0836    0.0000   -0.4582
  band No.  band energies     occupation
    403       0.9321      2.00000
    404       0.9753      2.00000
    405       1.0004      2.00000
    406       1.0353      2.00000
    407       1.0810      2.00000
    408       1.1139      2.00000
    409       2.3382      0.00000
    410       2.6032      0.00000
    411       2.6546      0.00000
    412       2.7313      0.00000
    413       2.7652      0.00000
    414       2.9358      0.00000
 k-point     3 :       0.0000   -0.5000   -0.5000
  band No.  band energies     occupation
    403       0.9534      2.00000
    404       0.9787      2.00000
    405       0.9926      2.00000
    406       1.0453      2.00000
    407       1.0623      2.00000
    408       1.0939      2.00000
    409       2.3245      0.00000
    410       2.5926      0.00000
    411       2.6751      0.00000
    412       2.6817      0.00000
    413       2.8260      0.00000
    414       2.9428      0.00000
```
The first 11 valence levels, from the gap outwards: 1.1139 1.0810 1.0353 1.0004 0.9753 0.9321 0.8816 0.8662 0.8531 0.8140 0.7970
The first 12 conduction levels, from the gap outwards: 2.3245 2.5926 2.6751 2.6817 2.8260 2.9428 2.9848 3.0269 3.1456 3.2276 3.4522 3.6110

Pattern 2, forward: 12 cycles, energy −1740.7613 eV, root mean square force 0.584 eV/Å.

```
 k-point     2 :      -0.0836    0.0000   -0.4582
  band No.  band energies     occupation
    403       0.8579      2.00000
    404       0.8990      2.00000
    405       0.9355      2.00000
    406       0.9501      2.00000
    407       0.9925      2.00000
    408       1.0459      2.00000
    409       2.4448      0.00000
    410       2.6571      0.00000
    411       2.7266      0.00000
    412       2.7847      0.00000
    413       2.9518      0.00000
    414       2.9896      0.00000
 k-point     3 :       0.0000   -0.5000   -0.5000
  band No.  band energies     occupation
    403       0.8666      2.00000
    404       0.8776      2.00000
    405       0.9216      2.00000
    406       0.9350      2.00000
    407       0.9752      2.00000
    408       1.0029      2.00000
    409       2.4381      0.00000
    410       2.6683      0.00000
    411       2.7243      0.00000
    412       2.7756      0.00000
    413       2.9535      0.00000
    414       3.0060      0.00000
```
The first 11 valence levels, from the gap outwards: 1.0459 0.9925 0.9501 0.9355 0.8990 0.8579 0.8470 0.8307 0.8072 0.7800 0.7555
The first 12 conduction levels, from the gap outwards: 2.4381 2.6683 2.7243 2.7756 2.9535 3.0060 3.0152 3.0830 3.1423 3.2032 3.5704 3.7161

Pattern 2, reversed: 12 cycles, energy −1740.1811 eV, root mean square force 0.677 eV/Å.

```
 k-point     2 :      -0.0836    0.0000   -0.4582
  band No.  band energies     occupation
    403       0.8925      2.00000
    404       0.9706      2.00000
    405       1.0414      2.00000
    406       1.0598      2.00000
    407       1.0863      2.00000
    408       1.1325      2.00000
    409       2.3492      0.00000
    410       2.5104      0.00000
    411       2.5490      0.00000
    412       2.6087      0.00000
    413       2.6770      0.00000
    414       2.8140      0.00000
 k-point     3 :       0.0000   -0.5000   -0.5000
  band No.  band energies     occupation
    403       0.8921      2.00000
    404       0.9800      2.00000
    405       0.9971      2.00000
    406       1.0555      2.00000
    407       1.0640      2.00000
    408       1.1411      2.00000
    409       2.3248      0.00000
    410       2.5036      0.00000
    411       2.5671      0.00000
    412       2.6174      0.00000
    413       2.7054      0.00000
    414       2.8092      0.00000
```
The first 11 valence levels, from the gap outwards: 1.1325 1.0863 1.0598 1.0414 0.9706 0.8925 0.8372 0.8101 0.7943 0.7829 0.7416
The first 12 conduction levels, from the gap outwards: 2.3248 2.5036 2.5671 2.6174 2.7054 2.8092 2.8451 2.8981 3.0318 3.1333 3.2478 3.5496

Pattern 3, forward: 12 cycles, energy −1740.9351 eV, root mean square force 0.593 eV/Å.

```
 k-point     2 :      -0.0836    0.0000   -0.4582
  band No.  band energies     occupation
    403       0.8712      2.00000
    404       0.9161      2.00000
    405       0.9949      2.00000
    406       1.0432      2.00000
    407       1.0771      2.00000
    408       1.1603      2.00000
    409       2.3770      0.00000
    410       2.4534      0.00000
    411       2.6478      0.00000
    412       2.7774      0.00000
    413       2.9109      0.00000
    414       3.0277      0.00000
 k-point     3 :       0.0000   -0.5000   -0.5000
  band No.  band energies     occupation
    403       0.8958      2.00000
    404       0.9143      2.00000
    405       0.9476      2.00000
    406       1.0461      2.00000
    407       1.0667      2.00000
    408       1.1536      2.00000
    409       2.3756      0.00000
    410       2.4306      0.00000
    411       2.6409      0.00000
    412       2.7808      0.00000
    413       2.9549      0.00000
    414       3.0320      0.00000
```
The first 11 valence levels, from the gap outwards: 1.1603 1.0771 1.0432 0.9949 0.9161 0.8712 0.8480 0.8292 0.8233 0.7839 0.7531
The first 12 conduction levels, from the gap outwards: 2.3756 2.4306 2.6409 2.7808 2.9549 3.0320 3.0652 3.1060 3.2021 3.2717 3.5468 3.7394

Pattern 3, reversed: 12 cycles, energy −1740.1552 eV, root mean square force 0.724 eV/Å.

```
 k-point     2 :      -0.0836    0.0000   -0.4582
  band No.  band energies     occupation
    403       0.8691      2.00000
    404       0.9102      2.00000
    405       0.9361      2.00000
    406       0.9722      2.00000
    407       1.0088      2.00000
    408       1.0970      2.00000
    409       2.2204      0.00000
    410       2.3270      0.00000
    411       2.3854      0.00000
    412       2.6904      0.00000
    413       2.8260      0.00000
    414       2.9006      0.00000
 k-point     3 :       0.0000   -0.5000   -0.5000
  band No.  band energies     occupation
    403       0.8785      2.00000
    404       0.9114      2.00000
    405       0.9374      2.00000
    406       0.9628      2.00000
    407       0.9786      2.00000
    408       1.0740      2.00000
    409       2.2210      0.00000
    410       2.3237      0.00000
    411       2.3835      0.00000
    412       2.6924      0.00000
    413       2.8339      0.00000
    414       2.9015      0.00000
```
The first 11 valence levels, from the gap outwards: 1.0970 1.0088 0.9722 0.9361 0.9102 0.8691 0.8495 0.8348 0.8167 0.7956 0.7916
The first 12 conduction levels, from the gap outwards: 2.2210 2.3237 2.3835 2.6924 2.8339 2.9015 2.9703 3.0468 3.1872 3.2226 3.3519 3.6603

| Pattern | Separation, forward (eV) | Reversed (eV) | Their mean (eV) | Less that at rest (meV) | Valence edge's shift (meV) | Conduction edge's shift (meV) |
| --- | --- | --- | --- | --- | --- | --- |
| 1 | 1.1780 | 1.3446 | 1.2613 | −759.7 | +359.9 | −399.9 |
| 2 | 1.5073 | 1.2817 | 1.3945 | −626.6 | +196.8 | −429.8 |
| 3 | 1.2428 | 1.1754 | 1.2091 | −812.0 | +236.2 | −575.7 |

The mean shift of the gap is −732.8 meV, with a standard error of 55.2 meV over the 3 patterns.

### The small supercell, of 28 atoms

At rest its 272 electrons fill 136 bands. VASP's settings, its cycles and its levels round the gap were:

```
ENCUT = 500
EDIFF = 8.4e-06
NBANDS = 162
ISMEAR = 0
SIGMA = 0.02
METAGGA = R2SCAN
LUSE_VDW = True
BPARAM = 11.95
CPARAM = 0.0093
ISYM = -1
```

```
       N       E                     dE             d eps       ncg     rms          rms(c)
DAV:   1    -0.582454640492E+03   -0.58245E+03   -0.47397E+00  1128   0.122E+01    0.632E+00
DAV:   2    -0.582361951106E+03    0.92689E-01   -0.45395E-01  1504   0.428E+00    0.253E+00
DAV:   3    -0.582376871071E+03   -0.14920E-01   -0.13855E-01  1352   0.137E+00    0.145E+00
DAV:   4    -0.582378217497E+03   -0.13464E-02   -0.13856E-02  1480   0.452E-01    0.753E-01
DAV:   5    -0.582378708445E+03   -0.49095E-03   -0.34695E-03  1344   0.324E-01    0.339E-01
DAV:   6    -0.582378818731E+03   -0.11029E-03   -0.11349E-03  1392   0.147E-01    0.234E-01
DAV:   7    -0.582378772666E+03    0.46065E-04   -0.16996E-04  1384   0.645E-02    0.120E-01
DAV:   8    -0.582378772758E+03   -0.91721E-07   -0.78031E-05  1032   0.331E-02    0.911E-02
DAV:   9    -0.582378773468E+03   -0.71074E-06   -0.13867E-05   680   0.233E-02    0.232E-02
DAV:  10    -0.582378773794E+03   -0.32546E-06   -0.70627E-06   600   0.314E-02    0.152E-02
DAV:  11    -0.582378774785E+03   -0.99170E-06   -0.64211E-06   600   0.151E-02    0.121E-02
DAV:  12    -0.582378774720E+03    0.64989E-07   -0.37802E-06   600   0.198E-02
   1 F= -.58237877E+03 E0= -.58237877E+03  d E =-.321425-131
```

```
 k-point     2 :      -0.4582    0.4582   -0.4582
  band No.  band energies     occupation
    131       0.4673      2.00000
    132       0.5195      2.00000
    133       0.5617      2.00000
    134       0.6348      2.00000
    135       0.7320      2.00000
    136       0.8955      2.00000
    137       3.0256      0.00000
    138       3.0407      0.00000
    139       3.1599      0.00000
    140       3.2108      0.00000
    141       5.0993      0.00000
    142       5.3293      0.00000
 k-point     3 :       0.0000    0.0000   -0.5000
  band No.  band energies     occupation
    131       0.5179      2.00000
    132       0.5179      2.00000
    133       0.6286      2.00000
    134       0.6286      2.00000
    135       0.7520      2.00000
    136       0.7520      2.00000
    137       2.9092      0.00000
    138       2.9092      0.00000
    139       3.2302      0.00000
    140       3.2303      0.00000
    141       5.1631      0.00000
    142       5.1631      0.00000
```

In the supercell's zone the valence edge lies at (−0.458, 0.458, −0.458), and the conduction edge at (0, 0, −0.5). The gap at rest is 2.9092 − 0.8955 = 2.0137 eV, the energy is −582.3788 eV, and the root mean square force 0.038 eV/Å.

Vibrations mix levels that are closer than a phonon's energy, which here reaches 42 meV. So each edge is followed as the mean of a group of levels, cut off at the widest spacing that starts within 42 meV of the edge and ends beyond 35 meV. That is one level for the valence edge, at 0.8955 eV, and the mean of 2 levels within 0.000 eV for the conduction edge, at 2.9092 eV. Their separation at rest is 2.0137 eV, and its change is taken as the gap's shift.

#### Small supercell at 300 K

Pattern 1, forward: 12 cycles, energy −581.1309 eV, root mean square force 0.526 eV/Å.

```
 k-point     2 :      -0.4582    0.4582   -0.4582
  band No.  band energies     occupation
    131       0.5286      2.00000
    132       0.6265      2.00000
    133       0.7158      2.00000
    134       0.7566      2.00000
    135       0.8136      2.00000
    136       0.9998      2.00000
    137       2.7941      0.00000
    138       3.0124      0.00000
    139       3.0467      0.00000
    140       3.3722      0.00000
    141       5.0147      0.00000
    142       5.2055      0.00000
 k-point     3 :       0.0000    0.0000   -0.5000
  band No.  band energies     occupation
    131       0.5375      2.00000
    132       0.6369      2.00000
    133       0.6588      2.00000
    134       0.7794      2.00000
    135       0.8127      2.00000
    136       0.8809      2.00000
    137       2.6899      0.00000
    138       2.9211      0.00000
    139       3.0953      0.00000
    140       3.3995      0.00000
    141       4.9252      0.00000
    142       5.2100      0.00000
```

Pattern 1, reversed: 12 cycles, energy −581.1805 eV, root mean square force 0.519 eV/Å.

```
 k-point     2 :      -0.4582    0.4582   -0.4582
  band No.  band energies     occupation
    131       0.5489      2.00000
    132       0.6151      2.00000
    133       0.6636      2.00000
    134       0.7012      2.00000
    135       0.7817      2.00000
    136       0.9149      2.00000
    137       2.7384      0.00000
    138       2.8913      0.00000
    139       2.9520      0.00000
    140       3.1327      0.00000
    141       5.1153      0.00000
    142       5.1420      0.00000
 k-point     3 :       0.0000    0.0000   -0.5000
  band No.  band energies     occupation
    131       0.5171      2.00000
    132       0.6158      2.00000
    133       0.6584      2.00000
    134       0.7652      2.00000
    135       0.7770      2.00000
    136       0.8702      2.00000
    137       2.6544      0.00000
    138       2.8015      0.00000
    139       2.9810      0.00000
    140       3.1404      0.00000
    141       5.0789      0.00000
    142       5.2465      0.00000
```

Pattern 2, forward: 12 cycles, energy −581.2091 eV, root mean square force 0.438 eV/Å.

```
 k-point     2 :      -0.4582    0.4582   -0.4582
  band No.  band energies     occupation
    131       0.5252      2.00000
    132       0.6073      2.00000
    133       0.6583      2.00000
    134       0.6881      2.00000
    135       0.8530      2.00000
    136       0.9616      2.00000
    137       2.8555      0.00000
    138       3.0074      0.00000
    139       3.1588      0.00000
    140       3.2092      0.00000
    141       4.9930      0.00000
    142       5.0956      0.00000
 k-point     3 :       0.0000    0.0000   -0.5000
  band No.  band energies     occupation
    131       0.5405      2.00000
    132       0.5765      2.00000
    133       0.6830      2.00000
    134       0.7931      2.00000
    135       0.8120      2.00000
    136       0.8762      2.00000
    137       2.7556      0.00000
    138       2.9245      0.00000
    139       3.0838      0.00000
    140       3.3452      0.00000
    141       5.0079      0.00000
    142       5.2920      0.00000
```

Pattern 2, reversed: 12 cycles, energy −581.2165 eV, root mean square force 0.429 eV/Å.

```
 k-point     2 :      -0.4582    0.4582   -0.4582
  band No.  band energies     occupation
    131       0.5147      2.00000
    132       0.5999      2.00000
    133       0.6904      2.00000
    134       0.7703      2.00000
    135       0.9407      2.00000
    136       0.9569      2.00000
    137       2.7685      0.00000
    138       2.8642      0.00000
    139       2.9855      0.00000
    140       3.4319      0.00000
    141       5.0155      0.00000
    142       5.2334      0.00000
 k-point     3 :       0.0000    0.0000   -0.5000
  band No.  band energies     occupation
    131       0.5366      2.00000
    132       0.5660      2.00000
    133       0.6656      2.00000
    134       0.8104      2.00000
    135       0.8288      2.00000
    136       0.9232      2.00000
    137       2.6855      0.00000
    138       2.8307      0.00000
    139       3.0036      0.00000
    140       3.4042      0.00000
    141       4.9201      0.00000
    142       5.2053      0.00000
```

| Pattern | Separation, forward (eV) | Reversed (eV) | Their mean (eV) | Less that at rest (meV) | Valence edge's shift (meV) | Conduction edge's shift (meV) |
| --- | --- | --- | --- | --- | --- | --- |
| 1 | 1.8057 | 1.8130 | 1.8094 | −204.3 | +61.9 | −142.5 |
| 2 | 1.8784 | 1.8012 | 1.8398 | −173.9 | +63.7 | −110.1 |

The mean shift of the gap is −189.1 meV, with a standard error of 15.2 meV over the 2 patterns.

### Wider groups of levels

Displacements also make the edge's levels repel those a little further out. That narrows the gap in the real crystal too, but a supercell holds only a few of those levels, and one that happens to lie close can push far too hard. In a flat band the outermost level is also just that of the site which the displacements favour most. The mean of a wider group, cut off at the widest spacing between 0.15 and 0.35 eV from the edge, has none of these effects among its own levels, real or not, though it keeps those with deeper ones, and may take in other bands that move differently. Its difference from the edge's own shift is counted as an error. In the main supercell the wide groups have 11 and 12 of the valence and conduction levels, whose means lie 2.3631 eV apart at rest. In the small supercell the wide groups have 1 and 4 of the valence and conduction levels, whose means lie 2.1742 eV apart at rest.

| Supercell | T (K) | Pattern | Separation, forward (eV) | Reversed (eV) | Their mean less that at rest (meV) |
| --- | --- | --- | --- | --- | --- |
| Main | 0 | 1 | 2.3341 | 2.3162 | −37.9 |
| Main | 0 | 2 | 2.3737 | 2.2787 | −36.9 |
| Main | 0 | 3 | 2.3623 | 2.2873 | −38.3 |
| Main | 300 | 1 | 2.2138 | 2.1818 | −165.2 |
| Main | 300 | 2 | 2.2778 | 2.1308 | −158.8 |
| Main | 300 | 3 | 2.2429 | 2.1642 | −159.5 |
| Main | 600 | 1 | 2.0334 | 2.0167 | −338.0 |
| Main | 600 | 2 | 2.1427 | 1.9301 | −326.6 |
| Main | 600 | 3 | 2.0940 | 2.0013 | −315.5 |
| Small | 300 | 1 | 2.0267 | 1.9794 | −171.2 |
| Small | 300 | 2 | 2.0657 | 2.0241 | −129.3 |

### The amplitudes against DFT's forces

The displaced supercells also test the amplitudes. DFT's forces F do the work W = −F·u against the displacements u, which for harmonic motion is twice the energy E above rest. So 2E − W/2 is the quadratic part of DFT's energy, which should equal the potential's harmonic energy, and W/2 − E is the quartic part.

| T (K) | Pattern | Potential's harmonic energy (eV) | E, mean of the pair (eV) | W, mean of the pair (eV) | Quadratic part (eV) | Quartic part (eV) |
| --- | --- | --- | --- | --- | --- | --- |
| 0 | 1 | 1.114 | 1.151 | 2.319 | 1.141 | 0.009 |
| 0 | 2 | 1.114 | 1.143 | 2.299 | 1.137 | 0.006 |
| 0 | 3 | 1.114 | 1.141 | 2.294 | 1.135 | 0.006 |
| 300 | 1 | 3.394 | 3.739 | 7.990 | 3.482 | 0.256 |
| 300 | 2 | 3.394 | 3.664 | 7.710 | 3.472 | 0.191 |
| 300 | 3 | 3.394 | 3.640 | 7.627 | 3.467 | 0.173 |
| 600 | 1 | 6.527 | 7.701 | 17.399 | 6.702 | 0.999 |
| 600 | 2 | 6.527 | 7.435 | 16.402 | 6.669 | 0.766 |
| 600 | 3 | 6.527 | 7.361 | 16.152 | 6.646 | 0.715 |

The mean work over twice the potential's mean harmonic energy is r = 1.034 at 0 K, r = 1.145 at 300 K and r = 1.276 at 600 K. A ratio above 1, from either part, means that DFT's own amplitudes would be smaller. Their squares, and with them the shift, go as 1/√r at 0 K and nearer to 1/r when warm.

### Polar waves longer than the supercell

A periodic supercell holds no wave longer than itself, and so misses the long-range field of those longitudinal optical phonons, which binds a free electron and a free hole. That part is added by Fröhlich's model, to lowest order, over a sphere of wave vectors with the volume of the supercell's zone. Its radius is q = (6π²/2234)^(1/3) = 0.2981 Å⁻¹. A phonon of energy ħω and strength s moves an edge of mass m into the gap by s (e²k/π) [(n + 1) arctan(q/k) + (n/2) ln|(q − k)/(q + k)|], where k = √(2mω/ħ), n is its Bose occupation and e² = 14.400 eV Å. The second term, for absorption, works against the first, so this part need not grow on warming. Its singularity at q = k is rounded off over a tenth of k.

The phonons and strengths are the poles of the inverse of the direction-averaged permittivity, from this structure's Born charges, modes at Γ and electronic permittivity, ε∞ = 4.516. Those three are taken from the calculation of the permittivity and Born charges, by perturbation theory and finite displacements. The strengths add up to 0.1653, which is 1/ε∞ less the inverse of the static permittivity. The bands' curvatures are second differences of VASP's r²SCAN levels in the relaxed structure, at each edge and 0.05 Å⁻¹ to either side of it:

| Inverse mass (1/mₑ) | Along x | Along y | Along z |
| --- | --- | --- | --- |
| Holes | 0.304 | 0.000 | 0.976 |
| Electrons | 0.273 | 0.672 | 0.299 |

The masses are the inverses of these, and are capped at 50 electron masses. An inverse mass under 0.1 means that the level moves by under 1 meV over that step, or the wrong way, so it shows little more than that the band is flat there. The formula is averaged over 400 directions d, along each of which the inverse mass is the sum of d²/m over x, y and z.

| Phonon (meV) | Strength s | Hole at 0 K (meV) | Electron at 0 K (meV) | Hole at 300 K (meV) | Electron at 300 K (meV) | Hole at 600 K (meV) | Electron at 600 K (meV) |
| --- | --- | --- | --- | --- | --- | --- | --- |
| 3.74 | 0.0001 | 0.0 | 0.0 | 0.3 | 0.2 | 0.5 | 0.5 |
| 3.90 | 0.0021 | 0.8 | 0.7 | 4.6 | 4.5 | 8.7 | 8.5 |
| 4.00 | 0.0002 | 0.1 | 0.1 | 0.4 | 0.4 | 0.7 | 0.7 |
| 4.29 | 0.0006 | 0.2 | 0.2 | 1.1 | 1.1 | 2.2 | 2.1 |
| 4.62 | 0.0001 | 0.1 | 0.0 | 0.3 | 0.3 | 0.5 | 0.5 |
| 4.76 | 0.0001 | 0.0 | 0.0 | 0.2 | 0.2 | 0.4 | 0.4 |
| 4.94 | 0.0033 | 1.3 | 1.2 | 6.2 | 6.1 | 11.5 | 11.4 |
| 6.11 | 0.0007 | 0.3 | 0.3 | 1.2 | 1.2 | 2.1 | 2.2 |
| 6.50 | 0.0004 | 0.2 | 0.2 | 0.7 | 0.7 | 1.2 | 1.2 |
| 6.69 | 0.0003 | 0.1 | 0.1 | 0.4 | 0.4 | 0.7 | 0.8 |
| 7.15 | 0.0032 | 1.5 | 1.4 | 4.8 | 4.9 | 8.7 | 9.0 |
| 7.57 | 0.0017 | 0.8 | 0.7 | 2.4 | 2.5 | 4.3 | 4.5 |
| 7.78 | 0.0001 | 0.1 | 0.0 | 0.1 | 0.2 | 0.3 | 0.3 |
| 7.98 | 0.0001 | 0.1 | 0.0 | 0.1 | 0.2 | 0.3 | 0.3 |
| 8.41 | 0.0051 | 2.5 | 2.3 | 7.0 | 7.2 | 12.2 | 12.9 |
| 8.62 | 0.0004 | 0.2 | 0.2 | 0.5 | 0.5 | 0.8 | 0.9 |
| 9.37 | 0.0163 | 8.4 | 7.7 | 20.8 | 21.7 | 35.7 | 38.5 |
| 9.86 | 0.0004 | 0.2 | 0.2 | 0.4 | 0.5 | 0.7 | 0.8 |
| 10.01 | 0.0013 | 0.7 | 0.6 | 1.6 | 1.7 | 2.7 | 2.9 |
| 10.53 | 0.0007 | 0.4 | 0.4 | 0.9 | 0.9 | 1.5 | 1.6 |
| 12.35 | 0.0066 | 3.7 | 3.5 | 7.3 | 7.7 | 11.8 | 13.1 |
| 12.54 | 0.0003 | 0.2 | 0.2 | 0.3 | 0.3 | 0.5 | 0.6 |
| 13.15 | 0.0009 | 0.5 | 0.5 | 0.9 | 1.0 | 1.5 | 1.7 |
| 13.43 | 0.0045 | 2.6 | 2.5 | 4.8 | 5.1 | 7.6 | 8.5 |
| 14.36 | 0.0044 | 2.7 | 2.5 | 4.6 | 4.9 | 7.2 | 8.1 |
| 15.45 | 0.0002 | 0.1 | 0.1 | 0.2 | 0.2 | 0.3 | 0.4 |
| 15.61 | 0.0030 | 1.9 | 1.7 | 3.0 | 3.2 | 4.6 | 5.3 |
| 16.37 | 0.0009 | 0.6 | 0.5 | 0.9 | 1.0 | 1.3 | 1.5 |
| 17.20 | 0.0044 | 2.8 | 2.6 | 4.3 | 4.5 | 6.3 | 7.2 |
| 17.97 | 0.0009 | 0.6 | 0.5 | 0.9 | 0.9 | 1.2 | 1.4 |
| 18.08 | 0.0017 | 1.1 | 1.0 | 1.6 | 1.7 | 2.4 | 2.7 |
| 18.67 | 0.0024 | 1.6 | 1.5 | 2.3 | 2.5 | 3.3 | 3.8 |
| 18.89 | 0.0006 | 0.4 | 0.3 | 0.5 | 0.6 | 0.8 | 0.9 |
| 19.60 | 0.0017 | 1.1 | 1.1 | 1.6 | 1.7 | 2.2 | 2.5 |
| 19.86 | 0.0001 | 0.1 | 0.1 | 0.1 | 0.1 | 0.1 | 0.2 |
| 20.07 | 0.0011 | 0.7 | 0.7 | 1.0 | 1.0 | 1.4 | 1.6 |
| 20.49 | 0.0029 | 1.9 | 1.8 | 2.6 | 2.8 | 3.7 | 4.3 |
| 21.24 | 0.0012 | 0.9 | 0.8 | 1.1 | 1.2 | 1.6 | 1.8 |
| 21.98 | 0.0019 | 1.3 | 1.2 | 1.7 | 1.8 | 2.4 | 2.7 |
| 22.32 | 0.0034 | 2.3 | 2.2 | 3.0 | 3.2 | 4.1 | 4.8 |
| 22.85 | 0.0009 | 0.6 | 0.6 | 0.8 | 0.9 | 1.1 | 1.3 |
| 23.09 | 0.0009 | 0.6 | 0.6 | 0.8 | 0.8 | 1.1 | 1.2 |
| 23.32 | 0.0005 | 0.4 | 0.4 | 0.5 | 0.5 | 0.6 | 0.7 |
| 23.79 | 0.0009 | 0.6 | 0.6 | 0.8 | 0.9 | 1.1 | 1.2 |
| 24.14 | 0.0052 | 3.7 | 3.5 | 4.7 | 4.9 | 6.1 | 7.1 |
| 24.75 | 0.0113 | 8.1 | 7.7 | 10.1 | 10.6 | 13.2 | 15.2 |
| 25.92 | 0.0356 | 26.0 | 24.7 | 31.4 | 33.0 | 40.5 | 46.7 |
| 27.11 | 0.0062 | 4.6 | 4.4 | 5.5 | 5.7 | 6.9 | 8.0 |
| 27.40 | 0.0014 | 1.0 | 1.0 | 1.2 | 1.2 | 1.5 | 1.7 |
| 28.03 | 0.0020 | 1.5 | 1.4 | 1.8 | 1.8 | 2.2 | 2.5 |
| 29.70 | 0.0065 | 4.9 | 4.7 | 5.6 | 5.8 | 6.9 | 7.9 |
| 37.23 | 0.0011 | 0.9 | 0.9 | 0.9 | 1.0 | 1.1 | 1.2 |
| 38.40 | 0.0002 | 0.2 | 0.2 | 0.2 | 0.2 | 0.2 | 0.2 |
| 38.54 | 0.0007 | 0.6 | 0.6 | 0.6 | 0.6 | 0.7 | 0.8 |
| 39.27 | 0.0002 | 0.2 | 0.1 | 0.2 | 0.2 | 0.2 | 0.2 |
| 39.69 | 0.0040 | 3.3 | 3.2 | 3.5 | 3.5 | 3.8 | 4.3 |
| 41.05 | 0.0009 | 0.7 | 0.7 | 0.8 | 0.8 | 0.8 | 0.9 |
| 41.50 | 0.0053 | 4.4 | 4.2 | 4.6 | 4.7 | 5.0 | 5.6 |
| 43.05 | 0.0012 | 1.1 | 1.0 | 1.1 | 1.1 | 1.2 | 1.3 |
| Sum | 0.1653 | 108.3 | 102.3 | 171.7 | 179.0 | 254.2 | 281.3 |

Both edges move into the gap, so its shift is minus their sum. A band isn't parabolic over the whole sphere, so the sum is repeated with every mass halved and doubled, and the larger change is its error bar.

| T (K) | Shift of the gap (meV) | With the masses halved | Doubled | Error bar |
| --- | --- | --- | --- | --- |
| 0 | −210.7 | −164.1 | −261.6 | 50.9 |
| 300 | −350.8 | −293.4 | −381.9 | 57.4 |
| 600 | −535.5 | −467.6 | −530.9 | 67.9 |

Fröhlich's coupling constant, the sum of s e²k/2ħω averaged over directions, is 8.75 for holes and 7.52 for electrons with these masses. The carriers' calculation uses its own bands' thermally averaged masses and one effective phonon, so its constants differ.

### Thermal expansion

The supercells keep the static lattice. In the calculation of compression and biaxial strain, VASP's relaxations under pressure changed this polymorph's gap by dE/d ln V = 3.15 eV. The calculation of thermal expansion and heat capacity works to first order in the phonons' Grüneisen tensors, in the structure search's learned potential, which isn't PET-MAD. It gave the volume's expansion coefficient, in 10⁻⁶/K, as 47.5 at 100 K, 56.0 at 200 K, 58.2 at 300 K, 59.1 at 400 K and 59.7 at 600 K. That is joined by straight lines from zero at 0 K and integrated. This leaves out the expansion by zero-point motion, and takes the cell to swell in the shape in which it shrinks under pressure.

| T (K) | ΔV/V | Shift of the gap (meV) |
| --- | --- | --- |
| 300 | 0.01326 | 3.15 eV × 0.01326 = +41.8 |
| 600 | 0.03100 | 3.15 eV × 0.03100 = +97.8 |

### Error bars and the sum

The sampling error is the standard error over the patterns. The error from the choice of levels is the difference from the wide groups' mean shifts, of −37.7 meV at 0 K, −161.2 meV at 300 K and −326.7 meV at 600 K. The error from the size is the difference between the two supercells' wide groups at 300 K, |−161.2 − (−150.3)| = 10.9 meV, or that difference's standard error of 21.0 meV if it is more. It includes the smaller supercell's sampling noise and its coarser sum over the electrons' wave vectors, and tests no direction in which the two are equally long. At another temperature it is multiplied by the ratio of the wide groups' shifts, capped at 2. The error from the amplitudes is the shift times |1/√r − 1| at 0 K, and times |1/r − 1| above.

| T (K) | Sampling (meV) | Choice of levels (meV) | Supercell's size, by the wider groups (meV) | Amplitudes (meV) | In quadrature (meV) | DFT's restoring work over the harmonic one |
| --- | --- | --- | --- | --- | --- | --- |
| 0 | 32.3 | 145.9 | 4.9 | 3.1 | 149.5 | 1.03 |
| 300 | 56.6 | 246.5 | 21.0 | 51.8 | 259.0 | 1.15 |
| 600 | 55.2 | 406.0 | 42.0 | 158.3 | 441.3 | 1.28 |

The parts add up as follows, and their bars in quadrature.

| T (K) | In the supercell (meV) | By longer polar waves (meV) | By expansion (meV) | In all (meV) |
| --- | --- | --- | --- | --- |
| 0 | −184 ± 150 | −211 ± 51 | 0 | −395 ± 158 |
| 300 | −408 ± 259 | −351 ± 57 | +42 | −717 ± 265 |
| 600 | −733 ± 441 | −536 ± 68 | +98 | −1171 ± 446 |

Between 300 and 600 K the slope is (−1171 − (−717))/300 = −1.513 meV/K. The patterns' own slopes in the supercell are −1.258, −1.005 and −0.987 meV/K, with a standard error of 0.088. The errors from the levels, the size and the amplitudes change between those temperatures by 0.532, 0.070 and 0.355 meV/K, and all four in quadrature give ±0.649 meV/K.

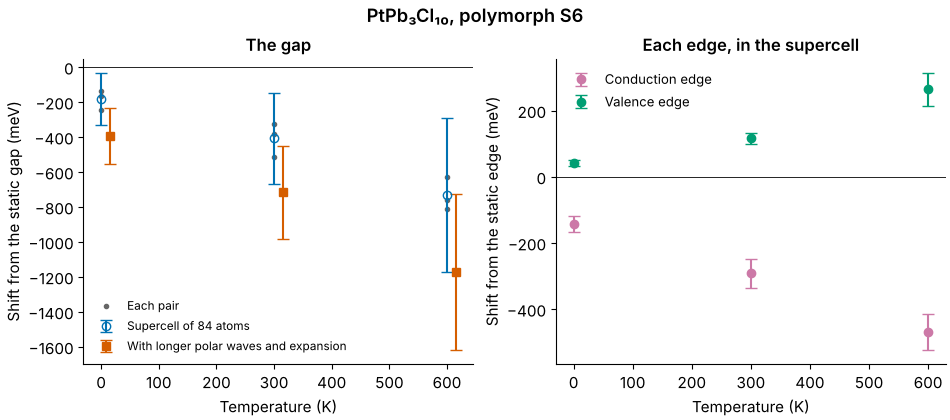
The gap's shift from its value with the atoms at rest, with its error bars (left), and each edge's shift in the main supercell, with its standard error (right). Points of one temperature are set a little apart.

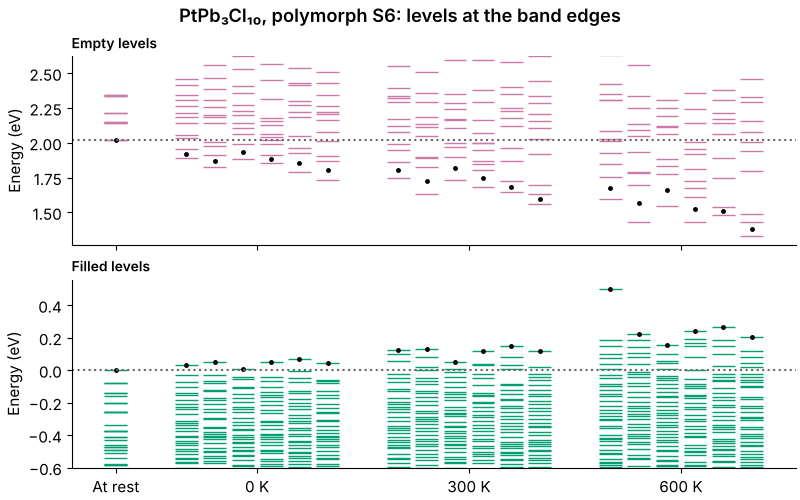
The levels at each band edge's wave vector in the main supercell, at rest and in each displaced arrangement that is used, measured from the highest filled level at rest. Black dots are the means that stand for the edges, and the dotted lines are those at rest.

### Limits

No bar covers the functional's error in the coupling, or the error of the expansion's part. Self-trapping and spin–orbit coupling are left out. Each edge is followed at one wave vector, and another may pass it.

The valence edge lies among many close levels, so its outermost ones pick out whichever sites the displacements favour. Reversal doesn't cancel that, and it grows with the supercell. Its wider group moves by +24, +89 and +190 meV, which that edge's standard errors don't cover, and the error from the choice of levels is one-sided, towards a smaller shift.

At 600 K DFT's restoring work is over 1.25 times the harmonic one. The amplitudes' error is then one-sided, towards a smaller shift.

Fröhlich's coupling constant is 8.7 for holes and 7.5 for electrons, from the masses at the very edges and summed over all polar phonons (thermally averaged masses and one effective phonon, as used for mobility, give other values). The longer polar waves are taken only to lowest order, which no bar covers.

The longer polar waves' part is for a free electron and a free hole, and would be smaller for a bound pair. Its bar is from halving and doubling the masses.

The expansion by zero-point motion is left out.

### Wall time and hardware

Phonons by finite displacements in PET-MAD, supercells of 84 and 28 atoms: 74 s of wall time on 16 virtual x86-64 CPUs (AMD EPYC), loading included

## Molecular dynamics of PtPb3Cl10, polymorph S6

Classical molecular dynamics in a learned interatomic potential, by velocity Verlet with stochastic rescaling of the velocities and of the cell, which sample the constant-temperature, constant-pressure ensemble. It asks whether the structure survives heat, where it melts, and how its atoms move. The nuclei are classical, which overstates the heat capacity and the expansion of light or stiffly bound atoms near room temperature, and understates their motion. The potential has no explicit electrons. The runs last tens of picoseconds in small boxes, so surviving them shows that nothing happens quickly, and says nothing of slow decomposition.

### The box

Relaxed again in the learned potential, the cell has 28 atoms, with a = 9.490, b = 9.490 and c = 10.287 Å, α = 64.9°, β = 102.8° and γ = 72.5°. Its volume is 26.148 Å³ per atom, 1.7% less than in r²SCAN+rVV10. This is the smallest cell with its shortest edges, and all directions below refer to it.

| Atom | Element | x | y | z |
| --- | --- | --- | --- | --- |
| 1 | Cl | 0.5653 | 0.8126 | 0.0948 |
| 2 | Cl | 0.0907 | 0.0845 | 0.8238 |
| 3 | Cl | 0.5315 | 0.4683 | 0.7985 |
| 4 | Cl | 0.2668 | 0.2330 | 0.2985 |
| 5 | Cl | 0.8700 | 0.5121 | 0.6301 |
| 6 | Cl | 0.9682 | 0.6244 | 0.9089 |
| 7 | Cl | 0.9083 | 0.7670 | 0.3238 |
| 8 | Cl | 0.1422 | 0.7399 | 0.1301 |
| 9 | Cl | 0.2681 | 0.7121 | 0.8671 |
| 10 | Cl | 0.5792 | 0.9009 | 0.3671 |
| 11 | Cl | 0.8714 | 0.4280 | 0.3477 |
| 12 | Cl | 0.7758 | 0.0237 | 0.8477 |
| 13 | Cl | 0.3029 | 0.3398 | 0.5821 |
| 14 | Cl | 0.9219 | 0.2208 | 0.0821 |
| 15 | Cl | 0.9074 | 0.9706 | 0.5948 |
| 16 | Cl | 0.5333 | 0.5592 | 0.4089 |
| 17 | Cl | 0.2995 | 0.2641 | 0.9544 |
| 18 | Cl | 0.2185 | 0.8451 | 0.4544 |
| 19 | Cl | 0.5948 | 0.3226 | 0.1971 |
| 20 | Cl | 0.5197 | 0.8977 | 0.6971 |
| 21 | Pt | 0.0234 | 0.8596 | 0.8638 |
| 22 | Pt | 0.7235 | 0.6596 | 0.3638 |
| 23 | Pb | 0.1600 | 0.5762 | 0.6651 |
| 24 | Pb | 0.2413 | 0.9949 | 0.1651 |
| 25 | Pb | 0.5463 | 0.2043 | 0.4959 |
| 26 | Pb | 0.7002 | 0.5504 | 0.9959 |
| 27 | Pb | 0.1952 | 0.0832 | 0.5521 |
| 28 | Pb | 0.6353 | 0.1430 | 0.0521 |

It was repeated 2×2×2 times, which gives 224 atoms and a box 15.4 Å wide at its narrowest. The time step was 3 fs, set by the lightest atom.

### Heating until it flows

Three independent runs began at 100 K and were heated at 20 K/ps at zero pressure, with the cell free to change size and shape. The first run's table has every element. Each row is a mean over 2 ps. An element's order is the projection of its 20 strongest Bragg amplitudes on those of the crystal at rest, Re Σ F(hkl) F₀(hkl)* / Σ |F₀(hkl)|². Vibration lowers it gently, and melting takes it to 0. Its move is the mean squared shift, in Å², of its atoms' mean positions since two rows before. The order counts as lost from where its mean over the atoms stays under 0.25, which sliding layers or turning groups can bring about too. The box flows from where every element's move stays over 1.5 Å².

| T (K) | Enthalpy (meV/atom) | V (Å³/atom) | Cl order | Pt order | Pb order | Mean order | Cl move | Pt move | Pb move |
| --- | --- | --- | --- | --- | --- | --- | --- | --- | --- |
| 120 | 0.0 | 26.401 | 0.96 | 1.00 | 0.98 | 0.97 | 0.00 | 0.00 | 0.00 |
| 160 | 8.1 | 26.387 | 0.95 | 0.99 | 0.97 | 0.96 | 0.00 | 0.00 | 0.00 |
| 199 | 19.1 | 26.513 | 0.94 | 0.99 | 0.97 | 0.95 | 0.00 | 0.00 | 0.00 |
| 239 | 32.8 | 26.610 | 0.92 | 0.99 | 0.95 | 0.93 | 0.00 | 0.00 | 0.00 |
| 279 | 40.8 | 26.557 | 0.90 | 0.99 | 0.95 | 0.92 | 0.00 | 0.00 | 0.00 |
| 319 | 52.0 | 26.714 | 0.89 | 0.98 | 0.94 | 0.90 | 0.01 | 0.00 | 0.01 |
| 358 | 64.1 | 26.890 | 0.87 | 0.98 | 0.93 | 0.89 | 0.01 | 0.00 | 0.01 |
| 398 | 73.5 | 27.120 | 0.86 | 0.98 | 0.91 | 0.88 | 0.01 | 0.01 | 0.01 |
| 438 | 83.7 | 27.162 | 0.84 | 0.98 | 0.90 | 0.86 | 0.01 | 0.00 | 0.01 |
| 478 | 93.4 | 27.111 | 0.83 | 0.97 | 0.89 | 0.85 | 0.01 | 0.01 | 0.01 |
| 518 | 105.2 | 27.364 | 0.82 | 0.97 | 0.87 | 0.84 | 0.01 | 0.01 | 0.01 |
| 557 | 116.9 | 27.452 | 0.80 | 0.97 | 0.87 | 0.83 | 0.02 | 0.01 | 0.02 |
| 597 | 135.3 | 27.436 | 0.78 | 0.97 | 0.86 | 0.81 | 0.02 | 0.01 | 0.02 |
| 637 | 143.5 | 27.631 | 0.75 | 0.96 | 0.85 | 0.79 | 0.03 | 0.01 | 0.03 |
| 677 | 151.0 | 27.301 | 0.76 | 0.97 | 0.85 | 0.79 | 0.02 | 0.01 | 0.02 |
| 716 | 160.2 | 27.652 | 0.75 | 0.97 | 0.83 | 0.78 | 0.03 | 0.01 | 0.03 |
| 756 | 163.9 | 27.626 | 0.75 | 0.96 | 0.82 | 0.78 | 0.02 | 0.01 | 0.03 |
| 796 | 188.7 | 27.974 | 0.66 | 0.94 | 0.76 | 0.70 | 0.07 | 0.03 | 0.09 |
| 836 | 192.4 | 28.398 | 0.64 | 0.95 | 0.75 | 0.69 | 0.07 | 0.02 | 0.09 |
| 876 | 212.1 | 28.159 | 0.67 | 0.94 | 0.78 | 0.71 | 0.06 | 0.03 | 0.10 |
| 915 | 224.7 | 28.268 | 0.64 | 0.93 | 0.75 | 0.68 | 0.10 | 0.03 | 0.12 |
| 955 | 234.1 | 28.683 | 0.61 | 0.93 | 0.76 | 0.66 | 0.09 | 0.02 | 0.09 |
| 995 | 251.2 | 28.772 | 0.52 | 0.91 | 0.64 | 0.57 | 0.58 | 0.08 | 0.29 |
| 1035 | 262.3 | 29.322 | 0.45 | 0.89 | 0.56 | 0.51 | 1.01 | 0.11 | 0.41 |
| 1074 | 284.3 | 29.860 | 0.29 | 0.81 | 0.42 | 0.36 | 1.33 | 0.30 | 0.82 |
| 1114 | 316.8 | 30.442 | 0.15 | 0.69 | 0.22 | 0.20 | 2.67 | 0.66 | 1.63 |
| 1154 | 327.9 | 31.312 | 0.10 | 0.68 | 0.18 | 0.16 | 3.31 | 0.72 | 2.39 |
| 1194 | 352.9 | 31.485 | 0.06 | 0.54 | 0.12 | 0.11 | 4.57 | 1.46 | 3.26 |
| 1234 | 363.1 | 32.398 | 0.03 | 0.30 | 0.07 | 0.05 | 5.67 | 2.38 | 6.81 |
| 1273 | 389.0 | 33.439 | 0.01 | 0.37 | 0.01 | 0.03 | 7.04 | 1.47 | 8.15 |
| 1313 | 394.9 | 32.536 | 0.02 | 0.21 | 0.02 | 0.03 | 9.11 | 4.25 | 8.17 |
| 1353 | 399.4 | 32.981 | 0.03 | 0.05 | 0.01 | 0.02 | 9.84 | 4.86 | 7.30 |
| 1393 | 412.2 | 32.803 | 0.00 | -0.02 | 0.01 | 0.00 | 8.18 | 4.00 | 6.67 |
| 1433 | 431.3 | 34.318 | 0.00 | -0.04 | 0.01 | 0.00 | 8.85 | 3.40 | 7.38 |
| 1472 | 445.6 | 34.724 | -0.01 | -0.03 | -0.01 | -0.01 | 11.16 | 4.41 | 7.67 |

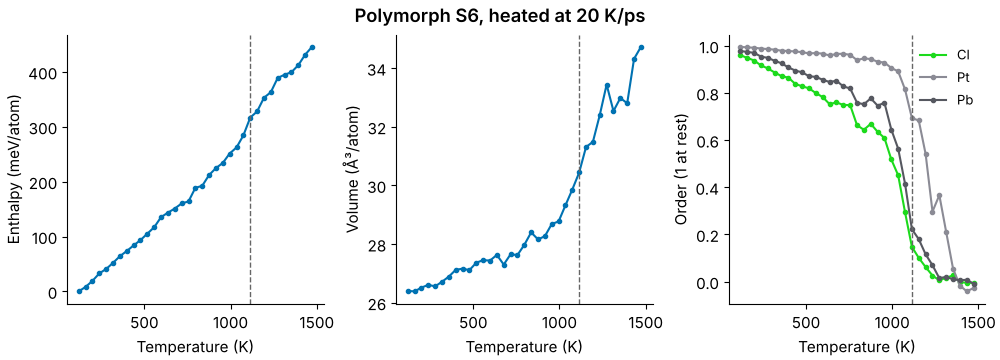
The enthalpy (from the first point), volume and each element's order as polymorph S6 is heated at 20 K/ps in the learned potential. The dashed line, at 1114 K, is where the order's mean over the atoms falls under 0.25 for good.

Heated at 20 K/ps, the crystal lost its order at about 1114 K, and all its atoms flowed from about 1313 K. A perfect crystal with no surface superheats at this rate, so it would melt below where it flowed.

Another run, with the order's mean over the atoms, and the least move among the elements:

| T (K) | Enthalpy (meV/atom) | V (Å³/atom) | Mean order | Move |
| --- | --- | --- | --- | --- |
| 120 | 0.0 | 26.317 | 0.97 | 0.00 |
| 160 | 10.9 | 26.466 | 0.95 | 0.00 |
| 199 | 20.6 | 26.522 | 0.93 | 0.00 |
| 239 | 30.1 | 26.605 | 0.93 | 0.00 |
| 279 | 42.2 | 26.585 | 0.92 | 0.00 |
| 319 | 55.7 | 26.551 | 0.91 | 0.00 |
| 358 | 59.4 | 26.827 | 0.90 | 0.00 |
| 398 | 70.9 | 26.879 | 0.89 | 0.00 |
| 438 | 84.6 | 26.946 | 0.87 | 0.00 |
| 478 | 92.8 | 27.254 | 0.85 | 0.00 |
| 518 | 109.4 | 27.217 | 0.84 | 0.01 |
| 557 | 122.6 | 27.597 | 0.83 | 0.01 |
| 597 | 129.2 | 27.453 | 0.81 | 0.01 |
| 637 | 150.0 | 27.528 | 0.78 | 0.01 |
| 677 | 142.9 | 27.880 | 0.80 | 0.01 |
| 716 | 165.3 | 27.663 | 0.78 | 0.02 |
| 756 | 174.6 | 27.860 | 0.75 | 0.01 |
| 796 | 188.1 | 28.125 | 0.73 | 0.02 |
| 836 | 204.0 | 28.361 | 0.69 | 0.02 |
| 876 | 213.1 | 28.131 | 0.70 | 0.02 |
| 915 | 226.5 | 28.495 | 0.58 | 0.07 |
| 955 | 252.6 | 28.653 | 0.57 | 0.09 |
| 995 | 261.3 | 29.300 | 0.44 | 0.16 |
| 1035 | 285.3 | 29.415 | 0.35 | 0.22 |
| 1074 | 311.8 | 30.287 | 0.20 | 0.70 |
| 1114 | 329.0 | 29.996 | 0.12 | 1.17 |
| 1154 | 341.1 | 31.305 | 0.07 | 2.11 |
| 1194 | 351.0 | 32.320 | 0.03 | 2.40 |
| 1234 | 367.8 | 32.317 | 0.02 | 5.08 |
| 1273 | 392.3 | 32.531 | 0.00 | 3.32 |
| 1313 | 391.4 | 33.561 | 0.01 | 5.57 |
| 1353 | 406.8 | 33.308 | 0.02 | 5.19 |
| 1393 | 417.9 | 34.205 | 0.01 | 5.05 |

Another run, with the order's mean over the atoms, and the least move among the elements:

| T (K) | Enthalpy (meV/atom) | V (Å³/atom) | Mean order | Move |
| --- | --- | --- | --- | --- |
| 120 | 0.0 | 26.360 | 0.96 | 0.00 |
| 160 | 10.2 | 26.427 | 0.95 | 0.00 |
| 199 | 20.3 | 26.555 | 0.94 | 0.00 |
| 239 | 33.8 | 26.607 | 0.92 | 0.00 |
| 279 | 43.3 | 26.615 | 0.91 | 0.00 |
| 319 | 52.0 | 26.540 | 0.91 | 0.00 |
| 358 | 61.3 | 26.845 | 0.89 | 0.00 |
| 398 | 78.2 | 26.994 | 0.86 | 0.00 |
| 438 | 86.0 | 27.009 | 0.87 | 0.00 |
| 478 | 99.2 | 27.239 | 0.84 | 0.01 |
| 518 | 107.4 | 27.073 | 0.84 | 0.01 |
| 557 | 115.9 | 27.230 | 0.84 | 0.01 |
| 597 | 120.9 | 27.183 | 0.83 | 0.01 |
| 637 | 140.5 | 27.377 | 0.81 | 0.01 |
| 677 | 156.0 | 27.793 | 0.76 | 0.02 |
| 716 | 161.0 | 27.992 | 0.75 | 0.02 |
| 756 | 177.3 | 27.942 | 0.72 | 0.02 |
| 796 | 191.2 | 28.074 | 0.69 | 0.03 |
| 836 | 197.9 | 28.182 | 0.69 | 0.03 |
| 876 | 213.9 | 28.077 | 0.67 | 0.03 |
| 915 | 222.2 | 28.588 | 0.65 | 0.03 |
| 955 | 230.4 | 28.713 | 0.63 | 0.05 |
| 995 | 251.5 | 29.372 | 0.50 | 0.09 |
| 1035 | 274.6 | 29.113 | 0.53 | 0.11 |
| 1074 | 283.5 | 29.073 | 0.41 | 0.22 |
| 1114 | 294.4 | 29.626 | 0.32 | 0.47 |
| 1154 | 329.2 | 31.163 | 0.20 | 0.79 |
| 1194 | 348.1 | 31.733 | 0.14 | 1.65 |
| 1234 | 363.5 | 32.610 | 0.06 | 3.20 |
| 1273 | 368.1 | 31.969 | 0.06 | 3.28 |
| 1313 | 383.5 | 31.823 | 0.04 | 2.27 |
| 1353 | 406.5 | 33.295 | 0.00 | 3.88 |
| 1393 | 433.8 | 34.649 | -0.01 | 4.49 |
| 1433 | 453.9 | 35.676 | 0.00 | 4.69 |
| 1472 | 467.9 | 35.525 | 0.01 | 4.78 |

Read in the same way, the runs give:

| Run | Order lost (K) | Flows (K) |
| --- | --- | --- |
| 1 | 1114 | 1313 |
| 2 | 1074 | 1154 |
| 3 | 1154 | 1194 |

Over 3 independent heating runs the order was lost at 1114 ± 23 K. That error is the runs' scatter, and leaves out the potential's own. It is the standard error of the mean, or half the step between rows if that is larger.

### The crystal beside its own melt

A second copy of the box was melted, and cooled to 920 K. That melt and the crystal were each followed there for 8 ps at zero pressure. The enthalpy is from the crystal at rest. Errors are from five blocks, and are doubled, since blocks so short are correlated.

|  | Enthalpy (meV/atom) | V (Å³/atom) |
| --- | --- | --- |
| Crystal | 262.7 ± 4.3 | 28.839 ± 0.229 |
| Melt | 317.8 ± 3.4 | 32.600 ± 0.201 |

So the heat of melting at that temperature is 317.8 − 262.7 = 55 ± 5 meV per atom, and the volume changes by 32.600/28.839 − 1 = 13%. A melt that is thick at that temperature may not have had time to settle, which those errors leave out.

A surface takes away the barrier to melting, so such a melt was stacked on a slab of the crystal 34.3 Å thick, cut across the a axis where that leaves the least dipole. That gave 672 atoms, 54.4 Å long, with two interfaces of 369 Å². Copies settled for 4 ps at each temperature and then ran for 40 ps at zero pressure. Melting takes up heat and freezing gives it out, so the enthalpy shows which side grows. The table has it in meV per atom, from the mean of each run's first three values.

| Time (ps) | 460 K | 550 K | 640 K | 740 K | 830 K | 920 K | 1010 K | 1100 K | 1190 K |
| --- | --- | --- | --- | --- | --- | --- | --- | --- | --- |
| 1 | 1.6 | 4.1 | 1.0 | -0.5 | 2.3 | -5.1 | 0.4 | 0.1 | -3.2 |
| 3 | 0.0 | 0.2 | -1.5 | 2.1 | 2.8 | 0.3 | -0.5 | -0.1 | -2.3 |
| 5 | -1.6 | -4.3 | 0.5 | -1.6 | -5.1 | 4.8 | 0.2 | 0.0 | 5.5 |
| 7 | -2.4 | -8.2 | 1.2 | -3.9 | -6.1 | 2.2 | 4.6 | 7.1 | 3.9 |
| 9 | -3.6 | -2.3 | -2.0 | -2.5 | 0.6 | 7.7 | 0.4 | 9.5 | 4.8 |
| 11 | -2.4 | -5.7 | 0.3 | -2.7 | 4.0 | 9.2 | -0.8 | 16.0 | 4.4 |
| 13 | -1.5 | -6.1 | -7.1 | -2.1 | 3.6 | 3.7 | 3.4 | 12.6 | 9.3 |
| 15 | -8.1 | -7.1 | -6.7 | -3.2 | 2.3 | 8.6 | 4.7 | 18.0 | 13.2 |
| 17 | -4.3 | -8.7 | -4.4 | 0.6 | 0.8 | 3.5 | -1.6 | 6.2 | 21.4 |
| 19 | -4.0 | -8.0 | -3.0 | -0.5 | 3.8 | 10.7 | 3.2 | 14.2 | 8.3 |
| 21 | -5.1 | -9.0 | -10.9 | -0.8 | 0.0 | 12.0 | 7.3 | 14.3 | 17.8 |
| 23 | -4.1 | -7.2 | -7.2 | -4.8 | 4.2 | 4.1 | 3.6 | 10.7 | 22.6 |
| 25 | -4.7 | -6.0 | -4.9 | 0.9 | 4.6 | 11.6 | 4.8 | 1.8 | 12.5 |
| 27 | -6.0 | -8.7 | -6.5 | 2.2 | 4.7 | 9.3 | 9.5 | 11.8 | 25.5 |
| 29 | -8.3 | -12.9 | -8.3 | 3.4 | 5.6 | 13.1 | 6.7 | 16.1 | 30.5 |
| 31 | -7.2 | -9.0 | -8.4 | 6.6 | 6.7 | 13.6 | 9.3 | 17.5 | 23.7 |
| 33 | -5.8 | -8.3 | -6.2 | 9.5 | 11.5 | 13.9 | -1.8 | 13.6 | 21.3 |
| 35 | -9.4 | -7.4 | -5.7 | 10.7 | 13.6 | 14.1 | 0.8 | 14.4 | 16.1 |
| 37 | -7.9 | -9.0 | -11.9 | 13.0 | 6.1 | 17.4 | 2.0 | 18.2 | 17.9 |
| 39 | -8.3 | -8.0 | -5.6 | 2.0 | 10.7 | 14.7 | 6.8 | 8.1 | 17.5 |

The mean of the last three values, over the heat of melting of 55 meV per atom, is the run's rise, which is about the share of the box that melted between those times. It misses what melted sooner, so it can be small in a hot run whose slab has gone. Its error is from the scatter between successive values, taken 1.6 times since they are correlated. The table also gives the share of each element's atoms in the slab that ended within 1.5 Å of where they began, and the share of the melt's atoms within 0.7 Å of the crystal's lattice, carried on beyond its faces, at the start and at the end. A run melts if its rise is over 6% and over twice its error. If instead no element kept 30% of its places, its slab counts as gone, by melting while it settled, provided that a colder run melted. Otherwise it has only left its places, as sliding would do too. It grows if half the melt ends on the lattice, or if the enthalpy fell by 6% and the share on the lattice rose by 10 points, since a cold melt also gives out heat by relaxing.

| T (K) | Rise (%) | Cl kept (%) | Pt kept (%) | Pb kept (%) | Melt on the lattice (%) | Verdict |
| --- | --- | --- | --- | --- | --- | --- |
| 460 | -16 ± 4 | 94 | 100 | 94 | 2 to 2 | steady |
| 550 | -15 ± 5 | 86 | 100 | 82 | 4 to 2 | steady |
| 640 | -14 ± 6 | 83 | 97 | 81 | 1 to 4 | steady |
| 740 | 16 ± 6 | 35 | 59 | 33 | 2 to 2 | melts |
| 830 | 18 ± 6 | 9 | 28 | 6 | 2 to 2 | melts |
| 920 | 28 ± 7 | 4 | 12 | 4 | 3 to 4 | melts |
| 1010 | 6 ± 7 | 3 | 3 | 3 | 2 to 4 | slab gone |
| 1100 | 25 ± 10 | 1 | 0 | 1 | 4 to 3 | melts |
| 1190 | 31 ± 11 | 1 | 3 | 1 | 2 to 3 | melts |

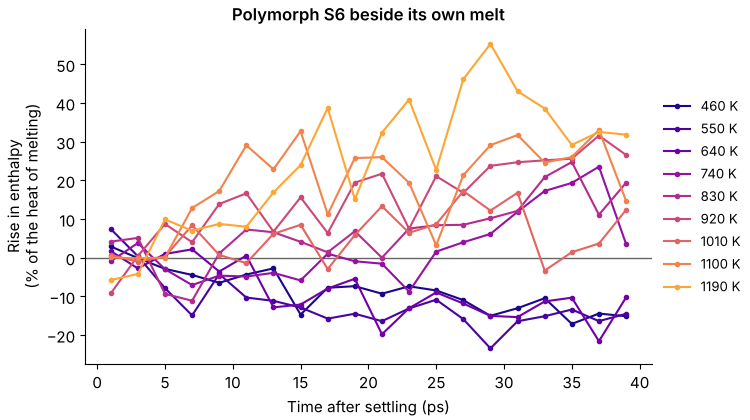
The enthalpy of a box of polymorph S6 and its melt against time, at 9 temperatures, from each run's start and as a share of the heat of melting. A rising line is melting, and a falling one is growth or a relaxing melt. A level line is a slab that neither melts nor grows, or one that has already gone. At 1010 K the slab had gone, but any rise from the run's start to its end is too small or too uncertain to show by itself that it melted.

Beside its own melt it melted from 740 K, and at 640 K did not clearly melt in 40 ps. It was never seen to grow, so the melting point may be well below 740 K, and below runs in which the slab stood. A complex crystal grows far more slowly than it melts, and a slab this thin can melt a little below the bulk. This is melting to a liquid of the same composition, and a real sample may first split into other compounds, which takes longer than any of these runs.

### Runs at fixed temperatures

Independent runs began from the crystal at rest. Each settled for 10 ps and was measured for 20 ps at zero pressure, and then ran for 20 ps in its mean cell with a weak thermostat, so that the vibrations are undisturbed. The temperatures were chosen from the runs above. The enthalpy is measured from the crystal at rest, and errors are from five blocks.

| T set (K) | T found (K) | Enthalpy (meV/atom) | V (Å³/atom) | a (Å) | b (Å) | c (Å) | α (°) | β (°) | γ (°) |
| --- | --- | --- | --- | --- | --- | --- | --- | --- | --- |
| 300 | 306 | 80.6 ± 0.8 | 26.776 ± 0.045 | 9.554 ± 0.018 | 9.548 ± 0.018 | 10.366 ± 0.014 | 64.95 ± 0.06 | 102.61 ± 0.11 | 72.63 ± 0.09 |
| 400 | 408 | 108.4 ± 1.3 | 26.989 ± 0.020 | 9.605 ± 0.016 | 9.521 ± 0.014 | 10.422 ± 0.020 | 64.62 ± 0.15 | 102.03 ± 0.11 | 72.52 ± 0.11 |
| 500 | 494 | 132.2 ± 1.2 | 27.215 ± 0.053 | 9.554 ± 0.031 | 9.627 ± 0.008 | 10.467 ± 0.026 | 64.59 ± 0.34 | 102.91 ± 0.11 | 73.18 ± 0.39 |
| 575 | 573 | 153.8 ± 1.6 | 27.323 ± 0.108 | 9.660 ± 0.020 | 9.623 ± 0.017 | 10.459 ± 0.035 | 64.14 ± 0.20 | 102.73 ± 0.30 | 73.00 ± 0.19 |
| 675 | 687 | 187.5 ± 2.1 | 27.737 ± 0.084 | 9.678 ± 0.020 | 9.742 ± 0.026 | 10.443 ± 0.018 | 64.67 ± 0.18 | 102.63 ± 0.26 | 72.51 ± 0.31 |

A run that is still changing shows a drift. These are successive tenths of each measured stretch, as the enthalpy in meV per atom and V in Å³ per atom.

| Tenth | 300 K | 400 K | 500 K | 575 K | 675 K |
| --- | --- | --- | --- | --- | --- |
| 1 | 76.0, 26.859 | 108.4, 26.860 | 134.9, 27.091 | 155.0, 27.175 | 183.0, 27.316 |
| 2 | 80.4, 26.840 | 110.1, 27.086 | 136.3, 27.268 | 153.2, 27.185 | 188.8, 27.592 |
| 3 | 78.5, 26.716 | 103.6, 27.029 | 129.2, 27.283 | 150.7, 27.239 | 183.3, 27.711 |
| 4 | 80.8, 26.730 | 106.8, 26.981 | 127.7, 26.809 | 153.2, 27.229 | 181.1, 27.854 |
| 5 | 82.2, 26.591 | 112.9, 26.967 | 132.4, 27.095 | 150.5, 27.118 | 184.6, 27.612 |
| 6 | 83.4, 26.666 | 107.6, 27.078 | 130.7, 27.384 | 146.5, 27.046 | 185.0, 27.709 |
| 7 | 81.5, 26.755 | 105.9, 27.161 | 134.0, 27.222 | 155.1, 27.306 | 192.9, 27.780 |
| 8 | 82.0, 26.844 | 105.6, 26.890 | 134.2, 27.255 | 159.1, 27.536 | 193.4, 27.951 |
| 9 | 80.0, 26.804 | 110.5, 27.004 | 132.6, 27.410 | 165.5, 27.813 | 192.5, 27.853 |
| 10 | 81.4, 26.951 | 112.6, 26.838 | 130.4, 27.331 | 148.8, 27.578 | 190.6, 27.997 |

Straight lines were put through the runs at 300, 400, 500, 575 and 675 K. They take the two coldest runs, and further ones for as long as the framework stands, no element diffuses and the relaxed frame stays within 3 meV per atom of the coldest's (below). A line's slope is Σ (T − T̄) y / Σ (T − T̄)², where T is the temperature found and Σ (T − T̄)² = 86229 K². With y = ln V, the volume's expansion is 7.757/86229 = 90 ± 9 × 10⁻⁶/K. The same for a, b and c gives 34 ± 13, 55 ± 15 and 19 ± 10 × 10⁻⁶/K. With y the enthalpy in meV, the heat capacity is 24121/86229 = 0.2797 meV/K per atom, or 3.25 ± 0.06 k. The errors are from the blocks' errors, or from the points' scatter about the line where that is larger. These are means over that range with classical nuclei, and a classical harmonic crystal has exactly 3 k.

### Whether it survives

The last frame of each run was relaxed at 0 K, cell and all. A crystal that only vibrated returns to its starting energy, one that gathered defects ends above it, and an end below it is a lower structure or distortion that this box can hold. The framework counts as standing if the order's mean over the atoms is over 0.2 and some element's is over 0.3.

| T (K) | Cl order | Pt order | Pb order | Mean order | Relaxed energy (meV/atom) | Relaxed V (Å³/atom) | Atoms off their sites |
| --- | --- | --- | --- | --- | --- | --- | --- |
| 300 | 0.90 | 0.99 | 0.94 | 0.92 | 0.0 | 26.148 | 0 |
| 400 | 0.84 | 0.98 | 0.90 | 0.86 | 0.0 | 26.152 | 0 |
| 500 | 0.83 | 0.98 | 0.89 | 0.85 | 0.0 | 26.152 | 0 |
| 575 | 0.80 | 0.97 | 0.87 | 0.83 | 0.0 | 26.150 | 0 |
| 675 | 0.76 | 0.96 | 0.85 | 0.80 | 0.0 | 26.150 | 0 |

The framework stood for 50 ps at 300, 400, 500, 575 and 675 K. Relaxed at 0 K, the last frame from 300, 400, 500, 575 and 675 K returned to the starting structure. No element's own diffusion was resolved while the framework stood.

### Thermal motion

The atoms' paths were followed over the last 40 ps of each run.

The mean squared displacement of Cl, in Å²:

| Time (ps) | 300 K | 400 K | 500 K | 575 K | 675 K |
| --- | --- | --- | --- | --- | --- |
| 0.05 | 0.042 | 0.058 | 0.069 | 0.081 | 0.096 |
| 0.10 | 0.097 | 0.135 | 0.160 | 0.187 | 0.226 |
| 0.15 | 0.128 | 0.180 | 0.216 | 0.250 | 0.308 |
| 0.26 | 0.174 | 0.244 | 0.300 | 0.343 | 0.429 |
| 0.46 | 0.208 | 0.287 | 0.363 | 0.418 | 0.541 |
| 0.77 | 0.200 | 0.270 | 0.352 | 0.416 | 0.550 |
| 1.33 | 0.147 | 0.218 | 0.276 | 0.324 | 0.467 |
| 2.29 | 0.182 | 0.240 | 0.313 | 0.371 | 0.489 |
| 3.98 | 0.177 | 0.239 | 0.309 | 0.353 | 0.483 |
| 6.02 | 0.176 | 0.244 | 0.302 | 0.354 | 0.495 |
| 8.01 | 0.173 | 0.236 | 0.305 | 0.358 | 0.495 |
| 10.00 | 0.163 | 0.238 | 0.304 | 0.349 | 0.504 |
| 11.98 | 0.168 | 0.235 | 0.292 | 0.372 | 0.489 |
| 13.97 | 0.178 | 0.236 | 0.311 | 0.360 | 0.472 |
| 16.01 | 0.184 | 0.225 | 0.313 | 0.359 | 0.487 |

The mean squared displacement of Pt, in Å²:

| Time (ps) | 300 K | 400 K | 500 K | 575 K | 675 K |
| --- | --- | --- | --- | --- | --- |
| 0.05 | 0.008 | 0.011 | 0.013 | 0.015 | 0.018 |
| 0.10 | 0.022 | 0.030 | 0.035 | 0.040 | 0.048 |
| 0.15 | 0.040 | 0.054 | 0.065 | 0.073 | 0.087 |
| 0.26 | 0.079 | 0.106 | 0.127 | 0.145 | 0.174 |
| 0.46 | 0.111 | 0.149 | 0.182 | 0.211 | 0.267 |
| 0.77 | 0.102 | 0.131 | 0.167 | 0.197 | 0.259 |
| 1.33 | 0.063 | 0.093 | 0.115 | 0.134 | 0.198 |
| 2.29 | 0.091 | 0.116 | 0.148 | 0.178 | 0.220 |
| 3.98 | 0.083 | 0.108 | 0.138 | 0.162 | 0.213 |
| 6.02 | 0.080 | 0.111 | 0.131 | 0.157 | 0.207 |
| 8.01 | 0.085 | 0.108 | 0.135 | 0.158 | 0.216 |
| 10.00 | 0.074 | 0.111 | 0.135 | 0.154 | 0.229 |
| 11.98 | 0.082 | 0.105 | 0.132 | 0.166 | 0.211 |
| 13.97 | 0.092 | 0.100 | 0.139 | 0.166 | 0.207 |
| 16.01 | 0.087 | 0.102 | 0.123 | 0.147 | 0.206 |

The mean squared displacement of Pb, in Å²:

| Time (ps) | 300 K | 400 K | 500 K | 575 K | 675 K |
| --- | --- | --- | --- | --- | --- |
| 0.05 | 0.009 | 0.013 | 0.016 | 0.018 | 0.021 |
| 0.10 | 0.034 | 0.046 | 0.056 | 0.063 | 0.075 |
| 0.15 | 0.066 | 0.090 | 0.112 | 0.125 | 0.148 |
| 0.26 | 0.133 | 0.180 | 0.228 | 0.256 | 0.307 |
| 0.46 | 0.210 | 0.281 | 0.368 | 0.419 | 0.519 |
| 0.77 | 0.194 | 0.255 | 0.350 | 0.422 | 0.562 |
| 1.33 | 0.116 | 0.166 | 0.218 | 0.265 | 0.390 |
| 2.29 | 0.160 | 0.207 | 0.280 | 0.341 | 0.449 |
| 3.98 | 0.161 | 0.207 | 0.279 | 0.322 | 0.434 |
| 6.02 | 0.159 | 0.213 | 0.278 | 0.317 | 0.437 |
| 8.01 | 0.153 | 0.195 | 0.264 | 0.320 | 0.449 |
| 10.00 | 0.136 | 0.199 | 0.266 | 0.308 | 0.457 |
| 11.98 | 0.149 | 0.193 | 0.275 | 0.323 | 0.465 |
| 13.97 | 0.151 | 0.196 | 0.290 | 0.333 | 0.416 |
| 16.01 | 0.165 | 0.200 | 0.259 | 0.335 | 0.433 |

U is the variance of an atom's position along one direction, for the atoms that kept to one site, with their mean position over each picosecond within 1 Å of it, and B = 8π²U is the thermal factor that diffraction would measure. Their errors are from the scatter among copies of one site, and from how far the run was off its temperature, and are doubled, since the copies don't move independently. The counts and the furthest move compare an atom's mean position in the last picosecond with that in the first, so they leave out vibration and fast turning. D is a sixth of the slope of the mean squared displacement, between a tenth and four tenths of the run. It is resolved if it's over three times its error, from resampling the atoms, and ten atoms went beyond 2 Å, or if it's over twice its error and five went beyond 6 Å. The element then diffuses if two went beyond 6 Å, and otherwise D is an upper limit. Short of that, it changes place if any atom went beyond 2 Å, and strays if over a quarter of its atoms didn't keep to one site. Otherwise it vibrates, off its site if half its atoms ended over 0.5 Å from any.

| T (K) | Element | Atoms | Kept one site | Median from a site (Å) | U (Å²) | B (Å²) | Over 2 Å | Over 6 Å | Furthest (Å) | D (cm²/s) | Verdict |
| --- | --- | --- | --- | --- | --- | --- | --- | --- | --- | --- | --- |
| 300 | Cl | 160 | 160 | 0.07 | 0.0282 ± 0.0012 | 2.23 ± 0.10 | 0 | 0 | 0.3 | not resolved | vibrates |
| 300 | Pt | 16 | 16 | 0.06 | 0.0133 ± 0.0010 | 1.05 ± 0.08 | 0 | 0 | 0.1 | not resolved | vibrates |
| 300 | Pb | 48 | 48 | 0.08 | 0.0245 ± 0.0012 | 1.94 ± 0.10 | 0 | 0 | 0.2 | not resolved | vibrates |
| 400 | Cl | 160 | 160 | 0.10 | 0.0396 ± 0.0017 | 3.13 ± 0.13 | 0 | 0 | 0.3 | not resolved | vibrates |
| 400 | Pt | 16 | 16 | 0.08 | 0.0180 ± 0.0012 | 1.42 ± 0.09 | 0 | 0 | 0.2 | not resolved | vibrates |
| 400 | Pb | 48 | 48 | 0.11 | 0.0334 ± 0.0016 | 2.64 ± 0.12 | 0 | 0 | 0.3 | not resolved | vibrates |
| 500 | Cl | 160 | 160 | 0.11 | 0.0505 ± 0.0014 | 3.99 ± 0.11 | 0 | 0 | 0.4 | not resolved | vibrates |
| 500 | Pt | 16 | 16 | 0.10 | 0.0224 ± 0.0011 | 1.77 ± 0.08 | 0 | 0 | 0.3 | not resolved | vibrates |
| 500 | Pb | 48 | 48 | 0.12 | 0.0446 ± 0.0017 | 3.52 ± 0.13 | 0 | 0 | 0.4 | not resolved | vibrates |
| 575 | Cl | 160 | 160 | 0.12 | 0.0595 ± 0.0009 | 4.70 ± 0.07 | 0 | 0 | 0.6 | not resolved | vibrates |
| 575 | Pt | 16 | 16 | 0.09 | 0.0264 ± 0.0013 | 2.09 ± 0.10 | 0 | 0 | 0.3 | not resolved | vibrates |
| 575 | Pb | 48 | 48 | 0.13 | 0.0533 ± 0.0015 | 4.21 ± 0.12 | 0 | 0 | 0.7 | not resolved | vibrates |
| 675 | Cl | 160 | 160 | 0.16 | 0.0799 ± 0.0030 | 6.31 ± 0.24 | 0 | 0 | 0.6 | not resolved | vibrates |
| 675 | Pt | 16 | 16 | 0.11 | 0.0350 ± 0.0022 | 2.76 ± 0.18 | 0 | 0 | 0.3 | not resolved | vibrates |
| 675 | Pb | 48 | 46 | 0.15 | 0.0698 ± 0.0031 | 5.51 ± 0.25 | 0 | 0 | 0.6 | not resolved | vibrates |

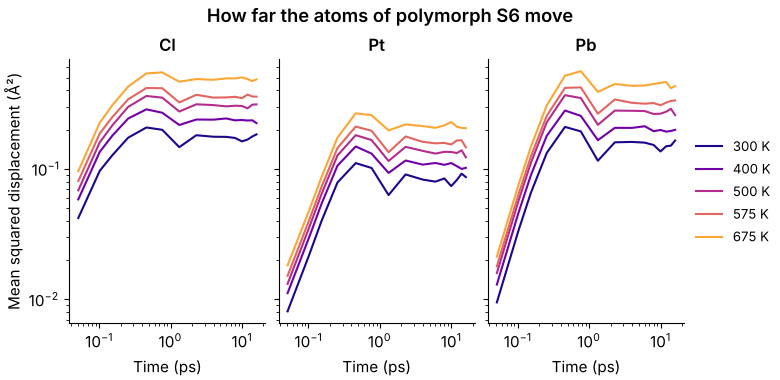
Each element's mean squared displacement against time in polymorph S6, with no defects put in. A level line is bounded motion, such as vibration or a group's turning, and one that keeps rising is hopping, diffusion or the sliding of layers or chains.

### Radial distributions

g(r) is the density of one element's atoms at a distance r from another's, over their mean density. It was gathered in the mean cell in steps of 0.05 Å, and is printed in steps of 0.1 Å from the first that isn't empty.

At 300 K:

| r (Å) | Cl–Cl | Cl–Pt | Cl–Pb | Pt–Pt | Pt–Pb | Pb–Pb |
| --- | --- | --- | --- | --- | --- | --- |
| 2.15 | 0 | 0.07 | 0 | 0 | 0 | 0 |
| 2.25 | 0 | 11.02 | 0 | 0 | 0 | 0 |
| 2.35 | 0 | 19.78 | 0 | 0 | 0 | 0 |
| 2.45 | 0 | 2.24 | 0 | 0 | 0 | 0 |
| 2.55 | 0 | 0.03 | 0.29 | 0 | 0 | 0 |
| 2.65 | 0 | 0 | 1.82 | 0 | 0 | 0 |
| 2.75 | 0 | 0 | 3.65 | 0 | 0 | 0 |
| 2.85 | 0 | 0 | 4.11 | 0 | 0 | 0 |
| 2.95 | 0.02 | 0 | 3.90 | 0 | 0 | 0 |
| 3.05 | 0.38 | 0 | 3.43 | 0 | 0 | 0 |
| 3.15 | 1.56 | 0 | 2.85 | 0 | 0 | 0 |
| 3.25 | 2.93 | 0 | 2.10 | 0 | 0 | 0 |
| 3.35 | 2.91 | 0 | 1.57 | 0 | 0 | 0 |
| 3.45 | 2.35 | 0 | 0.99 | 0 | 0 | 0 |
| 3.55 | 2.25 | 0 | 0.73 | 0 | 0 | 0 |
| 3.65 | 2.10 | 0 | 0.54 | 0 | 0.04 | 0.05 |
| 3.75 | 2.00 | 0 | 0.35 | 0 | 0.26 | 0.50 |
| 3.85 | 1.70 | 0 | 0.26 | 0 | 0.94 | 1.08 |
| 3.95 | 1.43 | 0 | 0.18 | 0 | 2.25 | 1.37 |
| 4.05 | 1.20 | 0 | 0.13 | 0 | 3.82 | 0.84 |
| 4.15 | 0.98 | 0 | 0.16 | 0 | 4.66 | 0.45 |
| 4.25 | 0.73 | 0.02 | 0.20 | 0 | 4.41 | 0.40 |
| 4.35 | 0.59 | 0.09 | 0.28 | 0 | 3.13 | 0.77 |
| 4.45 | 0.49 | 0.26 | 0.42 | 0 | 1.88 | 1.11 |
| 4.55 | 0.60 | 0.45 | 0.63 | 0 | 1.01 | 1.23 |
| 4.65 | 0.88 | 0.72 | 0.80 | 0 | 0.76 | 1.36 |
| 4.75 | 0.56 | 0.98 | 0.91 | 0 | 0.82 | 0.98 |
| 4.85 | 0.41 | 1.40 | 1.01 | 0 | 1.14 | 0.65 |
| 4.95 | 0.42 | 1.78 | 1.02 | 0 | 1.33 | 0.86 |
| 5.05 | 0.49 | 2.08 | 0.99 | 0 | 1.35 | 1.30 |
| 5.15 | 0.53 | 2.01 | 0.93 | 0 | 1.17 | 1.87 |
| 5.25 | 0.69 | 1.96 | 0.93 | 0 | 0.82 | 2.37 |
| 5.35 | 0.87 | 1.87 | 0.98 | 0 | 0.52 | 2.56 |
| 5.45 | 1.03 | 1.80 | 1.08 | 0 | 0.38 | 2.69 |
| 5.55 | 1.19 | 1.76 | 1.25 | 0 | 0.37 | 2.13 |
| 5.65 | 1.22 | 1.67 | 1.30 | 0 | 0.48 | 1.67 |
| 5.75 | 1.11 | 1.63 | 1.33 | 0 | 0.59 | 1.47 |
| 5.85 | 1.00 | 1.66 | 1.30 | 0.04 | 0.60 | 1.34 |
| 5.95 | 0.92 | 1.58 | 1.35 | 0.21 | 0.56 | 1.27 |

At 400 K:

| r (Å) | Cl–Cl | Cl–Pt | Cl–Pb | Pt–Pt | Pt–Pb | Pb–Pb |
| --- | --- | --- | --- | --- | --- | --- |
| 2.15 | 0 | 0.43 | 0 | 0 | 0 | 0 |
| 2.25 | 0 | 11.18 | 0 | 0 | 0 | 0 |
| 2.35 | 0 | 18.37 | 0 | 0 | 0 | 0 |
| 2.45 | 0 | 3.29 | 0.03 | 0 | 0 | 0 |
| 2.55 | 0 | 0.10 | 0.58 | 0 | 0 | 0 |
| 2.65 | 0 | 0 | 1.98 | 0 | 0 | 0 |
| 2.75 | 0 | 0 | 3.46 | 0 | 0 | 0 |
| 2.85 | 0.01 | 0 | 4.02 | 0 | 0 | 0 |
| 2.95 | 0.14 | 0 | 3.66 | 0 | 0 | 0 |
| 3.05 | 0.57 | 0 | 3.15 | 0 | 0 | 0 |
| 3.15 | 1.66 | 0 | 2.78 | 0 | 0 | 0 |
| 3.25 | 2.73 | 0 | 2.09 | 0 | 0 | 0 |
| 3.35 | 2.80 | 0 | 1.54 | 0 | 0 | 0 |
| 3.45 | 2.38 | 0 | 1.13 | 0 | 0 | 0 |
| 3.55 | 2.15 | 0 | 0.79 | 0 | 0.04 | 0.04 |
| 3.65 | 1.97 | 0 | 0.56 | 0 | 0.09 | 0.18 |
| 3.75 | 1.87 | 0 | 0.42 | 0 | 0.43 | 0.47 |
| 3.85 | 1.66 | 0 | 0.31 | 0 | 1.15 | 1.03 |
| 3.95 | 1.44 | 0 | 0.25 | 0 | 2.24 | 1.21 |
| 4.05 | 1.20 | 0 | 0.20 | 0 | 3.24 | 0.83 |
| 4.15 | 0.98 | 0.02 | 0.20 | 0 | 3.81 | 0.55 |
| 4.25 | 0.83 | 0.05 | 0.24 | 0 | 3.95 | 0.46 |
| 4.35 | 0.65 | 0.11 | 0.31 | 0 | 3.03 | 0.72 |
| 4.45 | 0.54 | 0.28 | 0.46 | 0 | 2.36 | 1.02 |
| 4.55 | 0.68 | 0.48 | 0.59 | 0 | 1.58 | 1.15 |
| 4.65 | 0.84 | 0.72 | 0.72 | 0 | 1.14 | 1.07 |
| 4.75 | 0.61 | 1.10 | 0.82 | 0 | 1.15 | 0.98 |
| 4.85 | 0.44 | 1.37 | 0.95 | 0 | 1.18 | 0.99 |
| 4.95 | 0.46 | 1.68 | 0.91 | 0 | 1.31 | 1.10 |
| 5.05 | 0.48 | 1.92 | 1.01 | 0 | 1.33 | 1.38 |
| 5.15 | 0.56 | 1.88 | 1.02 | 0 | 1.09 | 1.78 |
| 5.25 | 0.69 | 1.97 | 1.00 | 0 | 0.82 | 2.12 |
| 5.35 | 0.82 | 1.92 | 1.06 | 0 | 0.55 | 2.45 |
| 5.45 | 0.98 | 1.72 | 1.13 | 0 | 0.43 | 2.39 |
| 5.55 | 1.09 | 1.72 | 1.19 | 0 | 0.33 | 2.07 |
| 5.65 | 1.12 | 1.70 | 1.27 | 0 | 0.47 | 1.77 |
| 5.75 | 1.14 | 1.64 | 1.33 | 0.02 | 0.51 | 1.72 |
| 5.85 | 1.03 | 1.54 | 1.30 | 0.11 | 0.49 | 1.48 |
| 5.95 | 1.00 | 1.46 | 1.31 | 0.50 | 0.56 | 1.27 |

At 500 K:

| r (Å) | Cl–Cl | Cl–Pt | Cl–Pb | Pt–Pt | Pt–Pb | Pb–Pb |
| --- | --- | --- | --- | --- | --- | --- |
| 2.15 | 0 | 0.43 | 0 | 0 | 0 | 0 |
| 2.25 | 0 | 11.61 | 0 | 0 | 0 | 0 |
| 2.35 | 0 | 17.25 | 0 | 0 | 0 | 0 |
| 2.45 | 0 | 4.05 | 0.05 | 0 | 0 | 0 |
| 2.55 | 0 | 0.24 | 0.68 | 0 | 0 | 0 |
| 2.65 | 0 | 0 | 2.08 | 0 | 0 | 0 |
| 2.75 | 0 | 0 | 3.31 | 0 | 0 | 0 |
| 2.85 | 0.02 | 0 | 3.79 | 0 | 0 | 0 |
| 2.95 | 0.14 | 0 | 3.69 | 0 | 0 | 0 |
| 3.05 | 0.66 | 0 | 3.24 | 0 | 0 | 0 |
| 3.15 | 1.66 | 0 | 2.61 | 0 | 0 | 0 |
| 3.25 | 2.66 | 0 | 2.01 | 0 | 0 | 0 |
| 3.35 | 2.75 | 0 | 1.52 | 0 | 0 | 0 |
| 3.45 | 2.39 | 0 | 1.17 | 0 | 0 | 0.01 |
| 3.55 | 2.14 | 0 | 0.87 | 0 | 0.01 | 0.03 |
| 3.65 | 1.95 | 0 | 0.63 | 0 | 0.22 | 0.18 |
| 3.75 | 1.83 | 0 | 0.48 | 0 | 0.39 | 0.56 |
| 3.85 | 1.61 | 0 | 0.38 | 0 | 1.07 | 0.84 |
| 3.95 | 1.38 | 0 | 0.28 | 0 | 1.92 | 0.93 |
| 4.05 | 1.21 | 0 | 0.24 | 0 | 2.94 | 0.97 |
| 4.15 | 1.01 | 0.02 | 0.21 | 0 | 3.79 | 0.76 |
| 4.25 | 0.85 | 0.05 | 0.21 | 0 | 3.84 | 0.66 |
| 4.35 | 0.69 | 0.12 | 0.31 | 0 | 3.41 | 0.72 |
| 4.45 | 0.60 | 0.25 | 0.46 | 0 | 2.55 | 0.86 |
| 4.55 | 0.71 | 0.45 | 0.58 | 0 | 1.81 | 1.25 |
| 4.65 | 0.85 | 0.71 | 0.72 | 0 | 1.18 | 1.10 |
| 4.75 | 0.61 | 1.04 | 0.82 | 0 | 0.98 | 0.96 |
| 4.85 | 0.45 | 1.34 | 0.96 | 0 | 1.04 | 0.89 |
| 4.95 | 0.47 | 1.63 | 1.01 | 0 | 1.19 | 1.26 |
| 5.05 | 0.48 | 1.87 | 0.98 | 0 | 1.13 | 1.27 |
| 5.15 | 0.56 | 1.72 | 1.00 | 0 | 1.14 | 1.85 |
| 5.25 | 0.69 | 1.86 | 1.01 | 0 | 0.90 | 2.21 |
| 5.35 | 0.79 | 1.88 | 1.04 | 0 | 0.61 | 2.24 |
| 5.45 | 0.96 | 1.99 | 1.05 | 0 | 0.52 | 2.38 |
| 5.55 | 1.06 | 1.82 | 1.12 | 0 | 0.45 | 2.18 |
| 5.65 | 1.14 | 1.74 | 1.17 | 0 | 0.50 | 1.71 |
| 5.75 | 1.14 | 1.69 | 1.22 | 0.02 | 0.57 | 1.59 |
| 5.85 | 1.09 | 1.57 | 1.31 | 0.04 | 0.46 | 1.35 |
| 5.95 | 1.03 | 1.40 | 1.35 | 0.33 | 0.56 | 1.23 |

At 575 K:

| r (Å) | Cl–Cl | Cl–Pt | Cl–Pb | Pt–Pt | Pt–Pb | Pb–Pb |
| --- | --- | --- | --- | --- | --- | --- |
| 2.15 | 0 | 0.77 | 0 | 0 | 0 | 0 |
| 2.25 | 0 | 11.15 | 0 | 0 | 0 | 0 |
| 2.35 | 0 | 16.52 | 0 | 0 | 0 | 0 |
| 2.45 | 0 | 4.80 | 0.07 | 0 | 0 | 0 |
| 2.55 | 0 | 0.37 | 0.74 | 0 | 0 | 0 |
| 2.65 | 0 | 0.02 | 2.14 | 0 | 0 | 0 |
| 2.75 | 0.01 | 0 | 3.33 | 0 | 0 | 0 |
| 2.85 | 0.02 | 0 | 3.74 | 0 | 0 | 0 |
| 2.95 | 0.21 | 0 | 3.52 | 0 | 0 | 0 |
| 3.05 | 0.77 | 0 | 3.20 | 0 | 0 | 0 |
| 3.15 | 1.69 | 0 | 2.53 | 0 | 0 | 0 |
| 3.25 | 2.55 | 0 | 2.10 | 0 | 0 | 0 |
| 3.35 | 2.63 | 0 | 1.52 | 0 | 0 | 0.01 |
| 3.45 | 2.43 | 0 | 1.13 | 0 | 0.01 | 0.01 |
| 3.55 | 2.13 | 0 | 0.84 | 0 | 0.11 | 0.02 |
| 3.65 | 1.93 | 0 | 0.63 | 0 | 0.19 | 0.25 |
| 3.75 | 1.75 | 0 | 0.47 | 0 | 0.46 | 0.40 |
| 3.85 | 1.54 | 0 | 0.40 | 0 | 1.25 | 0.78 |
| 3.95 | 1.45 | 0 | 0.32 | 0 | 2.14 | 0.94 |
| 4.05 | 1.20 | 0.01 | 0.27 | 0 | 2.78 | 0.99 |
| 4.15 | 1.01 | 0.02 | 0.26 | 0 | 3.62 | 0.77 |
| 4.25 | 0.84 | 0.05 | 0.27 | 0 | 3.67 | 0.73 |
| 4.35 | 0.72 | 0.14 | 0.35 | 0 | 3.10 | 0.75 |
| 4.45 | 0.65 | 0.31 | 0.43 | 0 | 2.36 | 0.88 |
| 4.55 | 0.76 | 0.47 | 0.58 | 0 | 1.74 | 0.98 |
| 4.65 | 0.82 | 0.81 | 0.69 | 0 | 1.36 | 1.05 |
| 4.75 | 0.65 | 1.05 | 0.85 | 0 | 1.17 | 1.00 |
| 4.85 | 0.48 | 1.33 | 0.90 | 0 | 1.19 | 1.10 |
| 4.95 | 0.45 | 1.57 | 1.00 | 0 | 1.14 | 1.16 |
| 5.05 | 0.50 | 1.72 | 0.97 | 0 | 1.06 | 1.50 |
| 5.15 | 0.57 | 1.85 | 1.00 | 0 | 1.12 | 1.75 |
| 5.25 | 0.67 | 1.85 | 1.00 | 0 | 0.94 | 2.05 |
| 5.35 | 0.80 | 1.93 | 1.04 | 0 | 0.73 | 2.38 |
| 5.45 | 0.93 | 1.79 | 1.12 | 0 | 0.55 | 2.17 |
| 5.55 | 1.07 | 1.75 | 1.15 | 0 | 0.45 | 2.12 |
| 5.65 | 1.09 | 1.76 | 1.22 | 0.02 | 0.43 | 1.93 |
| 5.75 | 1.10 | 1.70 | 1.24 | 0.02 | 0.48 | 1.58 |
| 5.85 | 1.05 | 1.52 | 1.29 | 0.23 | 0.51 | 1.41 |
| 5.95 | 1.04 | 1.47 | 1.34 | 0.70 | 0.57 | 1.28 |

At 675 K:

| r (Å) | Cl–Cl | Cl–Pt | Cl–Pb | Pt–Pt | Pt–Pb | Pb–Pb |
| --- | --- | --- | --- | --- | --- | --- |
| 2.15 | 0 | 1.03 | 0 | 0 | 0 | 0 |
| 2.25 | 0 | 11.57 | 0 | 0 | 0 | 0 |
| 2.35 | 0 | 16.02 | 0.02 | 0 | 0 | 0 |
| 2.45 | 0 | 4.73 | 0.11 | 0 | 0 | 0 |
| 2.55 | 0 | 0.75 | 0.91 | 0 | 0 | 0 |
| 2.65 | 0 | 0.05 | 2.17 | 0 | 0 | 0 |
| 2.75 | 0.01 | 0 | 3.26 | 0 | 0 | 0 |
| 2.85 | 0.07 | 0 | 3.43 | 0 | 0 | 0 |
| 2.95 | 0.26 | 0 | 3.50 | 0 | 0 | 0 |
| 3.05 | 0.85 | 0 | 2.89 | 0 | 0 | 0 |
| 3.15 | 1.74 | 0 | 2.52 | 0 | 0 | 0 |
| 3.25 | 2.46 | 0 | 2.05 | 0 | 0 | 0 |
| 3.35 | 2.55 | 0 | 1.59 | 0 | 0 | 0 |
| 3.45 | 2.32 | 0 | 1.21 | 0 | 0 | 0.01 |
| 3.55 | 2.07 | 0 | 0.88 | 0 | 0.03 | 0.06 |
| 3.65 | 1.87 | 0 | 0.73 | 0 | 0.26 | 0.12 |
| 3.75 | 1.72 | 0 | 0.56 | 0 | 0.61 | 0.44 |
| 3.85 | 1.52 | 0 | 0.47 | 0 | 1.07 | 0.71 |
| 3.95 | 1.35 | 0 | 0.36 | 0 | 1.92 | 0.89 |
| 4.05 | 1.20 | 0.01 | 0.34 | 0 | 2.83 | 0.85 |
| 4.15 | 1.07 | 0.03 | 0.31 | 0 | 3.62 | 0.80 |
| 4.25 | 0.90 | 0.06 | 0.32 | 0 | 3.30 | 0.74 |
| 4.35 | 0.78 | 0.11 | 0.37 | 0 | 3.15 | 0.91 |
| 4.45 | 0.68 | 0.28 | 0.43 | 0 | 2.46 | 1.00 |
| 4.55 | 0.79 | 0.51 | 0.57 | 0 | 1.82 | 0.98 |
| 4.65 | 0.86 | 0.67 | 0.67 | 0 | 1.48 | 1.08 |
| 4.75 | 0.67 | 1.03 | 0.75 | 0 | 1.18 | 1.12 |
| 4.85 | 0.51 | 1.27 | 0.92 | 0 | 1.25 | 1.11 |
| 4.95 | 0.47 | 1.52 | 0.94 | 0 | 1.12 | 1.28 |
| 5.05 | 0.53 | 1.66 | 0.97 | 0 | 1.14 | 1.37 |
| 5.15 | 0.59 | 1.73 | 0.96 | 0 | 1.12 | 1.62 |
| 5.25 | 0.69 | 1.79 | 0.99 | 0 | 0.86 | 2.04 |
| 5.35 | 0.79 | 1.92 | 1.00 | 0 | 0.79 | 2.07 |
| 5.45 | 0.90 | 1.83 | 1.09 | 0 | 0.59 | 2.08 |
| 5.55 | 1.00 | 1.84 | 1.18 | 0 | 0.50 | 1.97 |
| 5.65 | 1.05 | 1.78 | 1.21 | 0.05 | 0.45 | 1.84 |
| 5.75 | 1.07 | 1.75 | 1.23 | 0.05 | 0.52 | 1.79 |
| 5.85 | 1.06 | 1.59 | 1.28 | 0.30 | 0.57 | 1.44 |
| 5.95 | 1.03 | 1.35 | 1.32 | 0.38 | 0.55 | 1.39 |

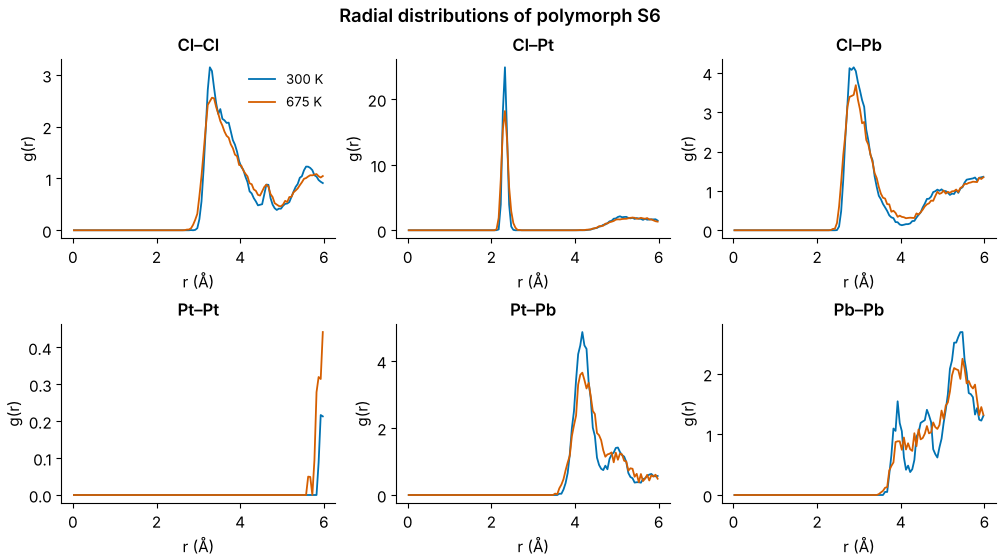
The radial distribution of each pair of elements in polymorph S6, at 300 and 675 K.

The number of neighbours is the integral of 4πr²ρ g(r) out to the minimum after the first peak, on the finer steps. A peak under 0.8 doesn't count, and a pair is left out unless g(r), smoothed, then falls to under 1 and under 0.6 of the peak within the range gathered.

| T (K) | Pair | Peak (Å) | Height | Minimum (Å) | Of the second round the first | Of the first round the second |
| --- | --- | --- | --- | --- | --- | --- |
| 300 | Cl–Cl | 3.28 | 3.1 | 4.95 | 12.46 | 12.46 |
| 400 | Cl–Cl | 3.33 | 2.9 | 4.95 | 12.47 | 12.47 |
| 500 | Cl–Cl | 3.28 | 2.9 | 4.95 | 12.39 | 12.39 |
| 575 | Cl–Cl | 3.28 | 2.7 | 4.95 | 12.40 | 12.40 |
| 675 | Cl–Cl | 3.33 | 2.6 | 4.95 | 12.27 | 12.27 |
| 300 | Cl–Pt | 2.33 | 24.9 | 2.70 | 0.60 | 6.00 |
| 400 | Cl–Pt | 2.33 | 22.5 | 2.75 | 0.60 | 6.00 |
| 500 | Cl–Pt | 2.33 | 20.0 | 2.75 | 0.60 | 6.00 |
| 575 | Cl–Pt | 2.33 | 19.3 | 3.00 | 0.60 | 6.00 |
| 675 | Cl–Pt | 2.33 | 18.2 | 2.85 | 0.60 | 6.00 |
| 300 | Cl–Pb | 2.88 | 4.1 | 4.10 | 2.53 | 8.43 |
| 400 | Cl–Pb | 2.88 | 4.0 | 4.15 | 2.54 | 8.47 |
| 500 | Cl–Pb | 2.83 | 4.0 | 4.15 | 2.54 | 8.47 |
| 575 | Cl–Pb | 2.88 | 3.9 | 4.15 | 2.53 | 8.44 |
| 675 | Cl–Pb | 2.93 | 3.7 | 4.25 | 2.58 | 8.60 |
| 300 | Pt–Pb | 4.17 | 4.9 | 4.70 | 4.12 | 1.37 |
| 400 | Pt–Pb | 4.23 | 4.3 | 5.55 | 6.14 | 2.05 |
| 500 | Pt–Pb | 4.17 | 3.9 | 5.60 | 6.15 | 2.05 |
| 575 | Pt–Pb | 4.28 | 4.0 | 5.60 | 6.14 | 2.05 |
| 675 | Pt–Pb | 4.17 | 3.6 | 5.65 | 6.14 | 2.05 |
| 300 | Pb–Pb | 3.93 | 1.5 | 4.25 | 0.70 | 0.70 |
| 400 | Pb–Pb | 3.98 | 1.3 | 4.25 | 0.70 | 0.70 |

### Vibrational spectra

Each element's spectrum is the power of the Fourier transform of its velocities, in overlapping windows of 4 ps, with the frequencies corrected for the time step. For comparison the 672 harmonic modes of the same box were found at 0 K by finite displacements, up to 10.7 THz, and none is imaginary beyond 0.3i THz. The difference between the two is from expansion and anharmonic motion.

The spectrum of Cl in 1/THz, smoothed by a Gaussian of σ = 0.15 THz, up to 12.1 THz and without the empty rows:

| THz | Harmonic | 300 K | 400 K | 500 K | 575 K | 675 K |
| --- | --- | --- | --- | --- | --- | --- |
| 0.12 | 0.004 | 0.002 | 0.003 | 0.003 | 0.003 | 0.004 |
| 0.38 | 0.005 | 0.017 | 0.016 | 0.017 | 0.019 | 0.020 |
| 0.62 | 0.038 | 0.051 | 0.048 | 0.049 | 0.051 | 0.050 |
| 0.88 | 0.073 | 0.076 | 0.079 | 0.078 | 0.077 | 0.078 |
| 1.12 | 0.074 | 0.084 | 0.089 | 0.089 | 0.088 | 0.091 |
| 1.38 | 0.080 | 0.093 | 0.096 | 0.097 | 0.099 | 0.097 |
| 1.62 | 0.091 | 0.100 | 0.106 | 0.108 | 0.108 | 0.101 |
| 1.88 | 0.108 | 0.101 | 0.111 | 0.117 | 0.111 | 0.106 |
| 2.12 | 0.103 | 0.104 | 0.116 | 0.118 | 0.112 | 0.109 |
| 2.38 | 0.113 | 0.107 | 0.118 | 0.114 | 0.112 | 0.112 |
| 2.62 | 0.112 | 0.114 | 0.120 | 0.115 | 0.112 | 0.112 |
| 2.88 | 0.127 | 0.118 | 0.119 | 0.112 | 0.111 | 0.112 |
| 3.12 | 0.125 | 0.106 | 0.112 | 0.108 | 0.106 | 0.114 |
| 3.38 | 0.111 | 0.096 | 0.107 | 0.108 | 0.103 | 0.115 |
| 3.62 | 0.076 | 0.102 | 0.113 | 0.113 | 0.113 | 0.121 |
| 3.88 | 0.112 | 0.120 | 0.131 | 0.128 | 0.134 | 0.144 |
| 4.12 | 0.153 | 0.162 | 0.166 | 0.157 | 0.168 | 0.176 |
| 4.38 | 0.228 | 0.208 | 0.194 | 0.187 | 0.193 | 0.199 |
| 4.62 | 0.227 | 0.220 | 0.192 | 0.192 | 0.192 | 0.199 |
| 4.88 | 0.175 | 0.194 | 0.176 | 0.180 | 0.184 | 0.185 |
| 5.12 | 0.183 | 0.172 | 0.173 | 0.179 | 0.181 | 0.177 |
| 5.38 | 0.179 | 0.176 | 0.174 | 0.183 | 0.171 | 0.171 |
| 5.62 | 0.201 | 0.172 | 0.157 | 0.166 | 0.151 | 0.149 |
| 5.88 | 0.163 | 0.143 | 0.129 | 0.133 | 0.123 | 0.118 |
| 6.12 | 0.116 | 0.103 | 0.102 | 0.101 | 0.093 | 0.089 |
| 6.38 | 0.066 | 0.075 | 0.082 | 0.076 | 0.073 | 0.071 |
| 6.62 | 0.078 | 0.069 | 0.070 | 0.064 | 0.063 | 0.060 |
| 6.88 | 0.093 | 0.063 | 0.058 | 0.055 | 0.056 | 0.051 |
| 7.12 | 0.067 | 0.049 | 0.045 | 0.045 | 0.046 | 0.043 |
| 7.38 | 0.026 | 0.032 | 0.034 | 0.035 | 0.035 | 0.034 |
| 7.62 | 0.004 | 0.019 | 0.023 | 0.024 | 0.024 | 0.027 |
| 7.88 | 0.000 | 0.011 | 0.016 | 0.017 | 0.018 | 0.021 |
| 8.12 | 0.000 | 0.008 | 0.012 | 0.013 | 0.015 | 0.018 |
| 8.38 | 0.000 | 0.007 | 0.011 | 0.012 | 0.016 | 0.020 |
| 8.62 | 0.000 | 0.007 | 0.012 | 0.013 | 0.020 | 0.026 |
| 8.88 | 0.000 | 0.012 | 0.021 | 0.023 | 0.037 | 0.042 |
| 9.12 | 0.002 | 0.033 | 0.050 | 0.051 | 0.069 | 0.065 |
| 9.38 | 0.047 | 0.076 | 0.081 | 0.083 | 0.097 | 0.089 |
| 9.62 | 0.107 | 0.109 | 0.095 | 0.102 | 0.108 | 0.106 |
| 9.88 | 0.126 | 0.117 | 0.108 | 0.111 | 0.113 | 0.111 |
| 10.12 | 0.096 | 0.129 | 0.119 | 0.117 | 0.109 | 0.099 |
| 10.38 | 0.141 | 0.124 | 0.105 | 0.099 | 0.084 | 0.070 |
| 10.62 | 0.132 | 0.071 | 0.059 | 0.053 | 0.044 | 0.037 |
| 10.88 | 0.036 | 0.022 | 0.020 | 0.019 | 0.017 | 0.016 |
| 11.12 | 0.001 | 0.006 | 0.008 | 0.008 | 0.008 | 0.008 |
| 11.38 | 0.000 | 0.003 | 0.004 | 0.005 | 0.005 | 0.005 |
| 11.62 | 0.000 | 0.002 | 0.003 | 0.003 | 0.003 | 0.003 |
| 11.88 | 0.000 | 0.001 | 0.002 | 0.002 | 0.002 | 0.002 |
| 12.12 | 0.000 | 0.001 | 0.001 | 0.001 | 0.002 | 0.002 |

The spectrum of Pt in 1/THz, smoothed by a Gaussian of σ = 0.15 THz, up to 12.1 THz and without the empty rows:

| THz | Harmonic | 300 K | 400 K | 500 K | 575 K | 675 K |
| --- | --- | --- | --- | --- | --- | --- |
| 0.12 | 0.021 | 0.007 | 0.008 | 0.008 | 0.010 | 0.013 |
| 0.38 | 0.019 | 0.064 | 0.059 | 0.059 | 0.065 | 0.069 |
| 0.62 | 0.161 | 0.192 | 0.174 | 0.176 | 0.174 | 0.180 |
| 0.88 | 0.266 | 0.276 | 0.279 | 0.266 | 0.257 | 0.277 |
| 1.12 | 0.245 | 0.289 | 0.307 | 0.284 | 0.304 | 0.305 |
| 1.38 | 0.257 | 0.295 | 0.303 | 0.289 | 0.330 | 0.285 |
| 1.62 | 0.288 | 0.279 | 0.278 | 0.281 | 0.284 | 0.239 |
| 1.88 | 0.306 | 0.217 | 0.214 | 0.237 | 0.192 | 0.175 |
| 2.12 | 0.214 | 0.146 | 0.148 | 0.164 | 0.126 | 0.117 |
| 2.38 | 0.127 | 0.096 | 0.099 | 0.094 | 0.085 | 0.078 |
| 2.62 | 0.072 | 0.064 | 0.065 | 0.058 | 0.057 | 0.055 |
| 2.88 | 0.046 | 0.046 | 0.048 | 0.044 | 0.043 | 0.042 |
| 3.12 | 0.033 | 0.032 | 0.037 | 0.034 | 0.034 | 0.036 |
| 3.38 | 0.023 | 0.023 | 0.028 | 0.029 | 0.026 | 0.031 |
| 3.62 | 0.011 | 0.020 | 0.024 | 0.026 | 0.024 | 0.028 |
| 3.88 | 0.017 | 0.023 | 0.025 | 0.027 | 0.028 | 0.030 |
| 4.12 | 0.027 | 0.029 | 0.031 | 0.032 | 0.038 | 0.035 |
| 4.38 | 0.039 | 0.037 | 0.039 | 0.040 | 0.045 | 0.042 |
| 4.62 | 0.043 | 0.045 | 0.046 | 0.048 | 0.053 | 0.056 |
| 4.88 | 0.035 | 0.056 | 0.063 | 0.066 | 0.077 | 0.087 |
| 5.12 | 0.069 | 0.092 | 0.102 | 0.111 | 0.117 | 0.131 |
| 5.38 | 0.138 | 0.136 | 0.138 | 0.154 | 0.141 | 0.161 |
| 5.62 | 0.170 | 0.145 | 0.140 | 0.151 | 0.133 | 0.149 |
| 5.88 | 0.125 | 0.116 | 0.109 | 0.108 | 0.099 | 0.102 |
| 6.12 | 0.077 | 0.065 | 0.063 | 0.057 | 0.054 | 0.055 |
| 6.38 | 0.018 | 0.026 | 0.030 | 0.026 | 0.026 | 0.028 |
| 6.62 | 0.006 | 0.012 | 0.015 | 0.014 | 0.015 | 0.017 |
| 6.88 | 0.006 | 0.008 | 0.009 | 0.009 | 0.010 | 0.013 |
| 7.12 | 0.003 | 0.006 | 0.007 | 0.007 | 0.008 | 0.011 |
| 7.38 | 0.001 | 0.004 | 0.006 | 0.006 | 0.008 | 0.010 |
| 7.62 | 0.000 | 0.003 | 0.006 | 0.006 | 0.007 | 0.010 |
| 7.88 | 0.000 | 0.003 | 0.005 | 0.007 | 0.008 | 0.011 |
| 8.12 | 0.000 | 0.004 | 0.006 | 0.008 | 0.010 | 0.013 |
| 8.38 | 0.000 | 0.005 | 0.008 | 0.010 | 0.013 | 0.018 |
| 8.62 | 0.000 | 0.007 | 0.011 | 0.013 | 0.020 | 0.030 |
| 8.88 | 0.000 | 0.013 | 0.022 | 0.026 | 0.040 | 0.051 |
| 9.12 | 0.003 | 0.038 | 0.058 | 0.059 | 0.080 | 0.083 |
| 9.38 | 0.058 | 0.088 | 0.096 | 0.101 | 0.123 | 0.129 |
| 9.62 | 0.124 | 0.144 | 0.136 | 0.148 | 0.168 | 0.190 |
| 9.88 | 0.180 | 0.199 | 0.204 | 0.203 | 0.213 | 0.216 |
| 10.12 | 0.199 | 0.255 | 0.236 | 0.220 | 0.199 | 0.174 |
| 10.38 | 0.301 | 0.224 | 0.173 | 0.156 | 0.128 | 0.100 |
| 10.62 | 0.206 | 0.108 | 0.078 | 0.069 | 0.057 | 0.046 |
| 10.88 | 0.046 | 0.029 | 0.025 | 0.023 | 0.021 | 0.020 |
| 11.12 | 0.001 | 0.008 | 0.009 | 0.010 | 0.010 | 0.010 |
| 11.38 | 0.000 | 0.004 | 0.005 | 0.006 | 0.006 | 0.006 |
| 11.62 | 0.000 | 0.002 | 0.003 | 0.003 | 0.004 | 0.004 |
| 11.88 | 0.000 | 0.002 | 0.002 | 0.002 | 0.002 | 0.003 |
| 12.12 | 0.000 | 0.001 | 0.001 | 0.001 | 0.002 | 0.002 |

The spectrum of Pb in 1/THz, smoothed by a Gaussian of σ = 0.15 THz, up to 12.1 THz and without the empty rows:

| THz | Harmonic | 300 K | 400 K | 500 K | 575 K | 675 K |
| --- | --- | --- | --- | --- | --- | --- |
| 0.12 | 0.022 | 0.015 | 0.018 | 0.019 | 0.025 | 0.033 |
| 0.38 | 0.033 | 0.127 | 0.123 | 0.134 | 0.152 | 0.176 |
| 0.62 | 0.276 | 0.398 | 0.377 | 0.419 | 0.423 | 0.443 |
| 0.88 | 0.612 | 0.611 | 0.594 | 0.618 | 0.596 | 0.598 |
| 1.12 | 0.617 | 0.570 | 0.569 | 0.551 | 0.546 | 0.536 |
| 1.38 | 0.410 | 0.450 | 0.448 | 0.446 | 0.450 | 0.431 |
| 1.62 | 0.370 | 0.366 | 0.367 | 0.377 | 0.365 | 0.360 |
| 1.88 | 0.331 | 0.294 | 0.306 | 0.308 | 0.295 | 0.293 |
| 2.12 | 0.292 | 0.263 | 0.273 | 0.258 | 0.260 | 0.236 |
| 2.38 | 0.259 | 0.227 | 0.226 | 0.203 | 0.219 | 0.198 |
| 2.62 | 0.209 | 0.171 | 0.167 | 0.157 | 0.162 | 0.153 |
| 2.88 | 0.134 | 0.123 | 0.121 | 0.112 | 0.108 | 0.102 |
| 3.12 | 0.107 | 0.080 | 0.079 | 0.072 | 0.069 | 0.068 |
| 3.38 | 0.071 | 0.048 | 0.051 | 0.049 | 0.045 | 0.050 |
| 3.62 | 0.027 | 0.032 | 0.037 | 0.035 | 0.034 | 0.037 |
| 3.88 | 0.024 | 0.024 | 0.028 | 0.026 | 0.028 | 0.030 |
| 4.12 | 0.018 | 0.020 | 0.022 | 0.022 | 0.024 | 0.027 |
| 4.38 | 0.019 | 0.018 | 0.020 | 0.020 | 0.021 | 0.024 |
| 4.62 | 0.015 | 0.017 | 0.018 | 0.018 | 0.018 | 0.021 |
| 4.88 | 0.011 | 0.016 | 0.015 | 0.016 | 0.017 | 0.019 |
| 5.12 | 0.014 | 0.015 | 0.015 | 0.016 | 0.017 | 0.018 |
| 5.38 | 0.013 | 0.015 | 0.016 | 0.016 | 0.015 | 0.017 |
| 5.62 | 0.015 | 0.014 | 0.014 | 0.015 | 0.014 | 0.016 |
| 5.88 | 0.017 | 0.013 | 0.013 | 0.013 | 0.013 | 0.014 |
| 6.12 | 0.012 | 0.011 | 0.012 | 0.012 | 0.012 | 0.013 |
| 6.38 | 0.009 | 0.010 | 0.012 | 0.011 | 0.011 | 0.012 |
| 6.62 | 0.013 | 0.010 | 0.011 | 0.009 | 0.009 | 0.010 |
| 6.88 | 0.013 | 0.009 | 0.009 | 0.008 | 0.008 | 0.009 |
| 7.12 | 0.008 | 0.007 | 0.006 | 0.007 | 0.007 | 0.008 |
| 7.38 | 0.003 | 0.004 | 0.005 | 0.005 | 0.005 | 0.006 |
| 7.62 | 0.000 | 0.003 | 0.003 | 0.004 | 0.004 | 0.005 |
| 7.88 | 0.000 | 0.002 | 0.003 | 0.003 | 0.003 | 0.004 |
| 8.12 | 0.000 | 0.001 | 0.002 | 0.002 | 0.002 | 0.003 |
| 8.38 | 0.000 | 0.001 | 0.001 | 0.002 | 0.002 | 0.002 |
| 8.62 | 0.000 | 0.001 | 0.001 | 0.001 | 0.002 | 0.002 |
| 8.88 | 0.000 | 0.001 | 0.001 | 0.001 | 0.001 | 0.002 |
| 9.12 | 0.000 | 0.001 | 0.001 | 0.001 | 0.001 | 0.001 |
| 9.38 | 0.000 | 0.001 | 0.001 | 0.001 | 0.001 | 0.001 |
| 9.62 | 0.000 | 0.001 | 0.001 | 0.001 | 0.001 | 0.001 |
| 9.88 | 0.000 | 0.001 | 0.001 | 0.001 | 0.001 | 0.001 |
| 10.12 | 0.001 | 0.001 | 0.001 | 0.001 | 0.001 | 0.001 |
| 10.38 | 0.001 | 0.001 | 0.001 | 0.001 | 0.001 | 0.001 |
| 10.62 | 0.000 | 0.000 | 0.001 | 0.001 | 0.001 | 0.001 |
| 10.88 | 0.000 | 0.000 | 0.000 | 0.000 | 0.000 | 0.001 |

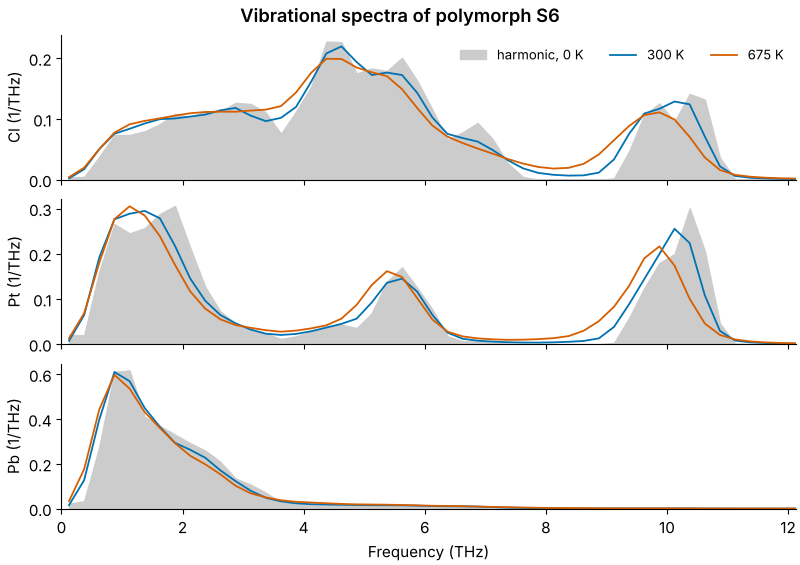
Each element's vibrational spectrum in polymorph S6, from its velocities at 300 and 675 K, over the harmonic spectrum of the same box at 0 K (grey). Each curve has an area of 1.

Each element's mean frequency is the first moment of its spectrum before smoothing, from 0.2 THz to a quarter above the highest harmonic mode. Broad tails count in it, so it can rise while the peaks fall. The table has it in THz, with the error from the scatter between parts of the run, and its change from the harmonic one.

| Element | Harmonic | 300 K | 400 K | 500 K | 575 K | 675 K |
| --- | --- | --- | --- | --- | --- | --- |
| Cl | 5.18 | 5.15 ± 0.08 (−0.6%) | 5.06 ± 0.01 (−2.3%) | 5.07 ± 0.06 (−2.1%) | 5.10 ± 0.05 (−1.6%) | 5.04 ± 0.03 (−2.7%) |
| Pt | 4.72 | 4.72 ± 0.18 (−0.1%) | 4.62 ± 0.08 (−2.2%) | 4.61 ± 0.15 (−2.3%) | 4.65 ± 0.11 (−1.6%) | 4.71 ± 0.06 (−0.3%) |
| Pb | 1.79 | 1.72 ± 0.02 (−4.0%) | 1.75 ± 0.04 (−2.3%) | 1.72 ± 0.02 (−4.2%) | 1.72 ± 0.03 (−3.9%) | 1.73 ± 0.02 (−3.4%) |

## Ion migration in PtPb3Cl10, polymorph S6

Barriers to a vacancy's hops by the climbing-image nudged elastic band, and its diffusion by molecular dynamics, in a learned interatomic potential that is given the cell's charge. It asks whether any ion moves easily enough to conduct. Only single vacancies are followed. Interstitials, the cost of making a vacancy, its trapping by dopants, grain boundaries and electronic conduction are left out, and the nuclei are classical. Runs with vacancies were made only for Cl, which needn't be the most mobile ion. No barrier was checked in DFT.

### The cell

The hops below are between the numbered atoms of the cell as the potential relaxed it.

Relaxed again in the learned potential, the cell has 28 atoms, with a = 9.490, b = 9.490 and c = 10.287 Å, α = 64.9°, β = 102.8° and γ = 72.5°. Its volume is 26.148 Å³ per atom, 1.7% less than in r²SCAN+rVV10. This is the smallest cell with its shortest edges, and all directions below refer to it.

(This table is printed above, under “Molecular dynamics of PtPb3Cl10, polymorph S6”.)

### Hops of a Cl vacancy

Taking out one Cl ion leaves a cell of charge +1, by the nominal charges, and that was given to the potential. The box was 2×2×2 cells, with 224 sites and a width of 15.4 Å. All energies are differences at one charge. In Cc the cell's 20 Cl sites are of 10 kinds, with 146 distinct hops of up to 6.5 Å. The shortest, and any others needed to join the sites, were calculated, 48 in all. A longer hop, or a way through another element's sites, can be easier, so the barriers below are upper bounds in that respect.

For each hop both ends were relaxed, and a band of seven images between them was relaxed with its highest image climbing to the saddle, until no nudged force was over 0.03 eV/Å. Each band follows, with the moving ion's fractional coordinates. Energies are measured from the lowest point of all the bands, which is the vacancy's lowest form and can lie between two sites. A band can settle on a ridge or fail to converge, so those that failed, and those within 0.25 eV of the highest crossing, were tried twice more from other starts. The lowest is kept.

Hop 1 takes the ion from the site of atom 10 in cell [0 0 0] to that of atom 7. At the highest image its neighbours are Pt at 2.25, Pb at 3.10, Cl at 3.14, Cl at 3.19, Cl at 3.25, Cl at 3.48 Å.

| Path (Å) | x | y | z | Energy (eV) |
| --- | --- | --- | --- | --- |
| 0.00 | 0.600 | 0.903 | 0.360 | 1.119 |
| 0.54 | 0.625 | 0.907 | 0.360 | 1.145 |
| 1.08 | 0.668 | 0.904 | 0.367 | 1.243 |
| 1.62 | 0.720 | 0.893 | 0.372 | 1.403 |
| 2.16 | 0.774 | 0.874 | 0.371 | 1.490 |
| 2.65 | 0.817 | 0.851 | 0.366 | 1.429 |
| 3.15 | 0.849 | 0.824 | 0.358 | 1.294 |
| 3.65 | 0.872 | 0.801 | 0.347 | 1.208 |
| 4.16 | 0.889 | 0.784 | 0.338 | 1.204 |

Hop 2 takes the ion from the site of atom 10 in cell [0 0 0] to that of atom 1. At the highest image its neighbours are Pt at 2.25, Pb at 2.93, Pb at 3.07, Cl at 3.09, Cl at 3.10, Cl at 3.17 Å.

| Path (Å) | x | y | z | Energy (eV) |
| --- | --- | --- | --- | --- |
| 0.00 | 0.582 | 0.910 | 0.356 | 1.297 |
| 0.55 | 0.576 | 0.910 | 0.338 | 1.337 |
| 1.09 | 0.561 | 0.915 | 0.302 | 1.521 |
| 1.63 | 0.547 | 0.914 | 0.257 | 1.778 |
| 2.16 | 0.540 | 0.902 | 0.215 | 1.913 |
| 2.71 | 0.540 | 0.879 | 0.179 | 1.735 |
| 3.26 | 0.548 | 0.849 | 0.151 | 1.423 |
| 3.81 | 0.558 | 0.824 | 0.131 | 1.241 |
| 4.37 | 0.562 | 0.814 | 0.112 | 1.203 |

Hop 3 takes the ion from the site of atom 7 in cell [0 0 0] to that of atom 5. At the highest image its neighbours are Pt at 2.22, Pb at 2.92, Cl at 3.10, Cl at 3.16, Cl at 3.55, Cl at 3.70 Å.

| Path (Å) | x | y | z | Energy (eV) |
| --- | --- | --- | --- | --- |
| 0.00 | 0.914 | 0.756 | 0.335 | 1.105 |
| 0.51 | 0.918 | 0.743 | 0.357 | 1.128 |
| 1.03 | 0.928 | 0.716 | 0.396 | 1.260 |
| 1.56 | 0.934 | 0.680 | 0.444 | 1.442 |
| 2.09 | 0.931 | 0.641 | 0.493 | 1.549 |
| 2.61 | 0.924 | 0.601 | 0.536 | 1.418 |
| 3.13 | 0.912 | 0.564 | 0.571 | 1.229 |
| 3.65 | 0.899 | 0.536 | 0.596 | 1.135 |
| 4.17 | 0.887 | 0.520 | 0.612 | 1.119 |

Hop 4 takes the ion from the site of atom 11 in cell [0 0 0] to that of atom 7. At the highest image its neighbours are Pt at 2.27, Pb at 3.14, Cl at 3.19, Cl at 3.23, Cl at 3.34, Pb at 3.45 Å.

| Path (Å) | x | y | z | Energy (eV) |
| --- | --- | --- | --- | --- |
| 0.00 | 0.880 | 0.443 | 0.331 | 1.118 |
| 0.51 | 0.895 | 0.467 | 0.309 | 1.126 |
| 1.01 | 0.906 | 0.493 | 0.290 | 1.156 |
| 1.52 | 0.913 | 0.523 | 0.274 | 1.190 |
| 2.03 | 0.914 | 0.551 | 0.261 | 1.212 |
| 3.54 | 0.902 | 0.604 | 0.238 | 0.289 |
| 5.05 | 0.897 | 0.677 | 0.275 | 0.255 |
| 6.56 | 0.904 | 0.690 | 0.295 | 1.153 |
| 8.07 | 0.906 | 0.747 | 0.331 | 1.118 |

Hop 5 takes the ion from the site of atom 16 in cell [0 0 0] to that of atom 1. At the highest image its neighbours are Pt at 2.27, Cl at 3.21, Pb at 3.24, Cl at 3.24, Cl at 3.36, Cl at 3.41 Å.

| Path (Å) | x | y | z | Energy (eV) |
| --- | --- | --- | --- | --- |
| 0.00 | 0.521 | 0.589 | 0.369 | 1.296 |
| 0.65 | 0.522 | 0.606 | 0.330 | 1.291 |
| 1.31 | 0.521 | 0.631 | 0.282 | 1.301 |
| 1.97 | 0.517 | 0.674 | 0.216 | 1.329 |
| 2.40 | 0.517 | 0.706 | 0.178 | 1.308 |
| 2.83 | 0.521 | 0.741 | 0.146 | 1.248 |
| 3.26 | 0.532 | 0.774 | 0.122 | 1.176 |
| 3.70 | 0.550 | 0.801 | 0.107 | 1.101 |
| 4.14 | 0.562 | 0.813 | 0.101 | 1.082 |

Hop 6 takes the ion from the site of atom 16 in cell [0 0 0] to that of atom 10. At the highest image its neighbours are Pt at 2.26, Cl at 3.17, Cl at 3.23, Pb at 3.33, Pb at 3.37, Cl at 3.38 Å.

| Path (Å) | x | y | z | Energy (eV) |
| --- | --- | --- | --- | --- |
| 0.00 | 0.536 | 0.553 | 0.424 | 1.200 |
| 0.77 | 0.541 | 0.553 | 0.415 | 1.212 |
| 1.53 | 0.534 | 0.567 | 0.411 | 1.246 |
| 2.30 | 0.523 | 0.591 | 0.415 | 1.284 |
| 3.84 | 0.514 | 0.622 | 0.414 | 0.344 |
| 5.39 | 0.535 | 0.704 | 0.421 | 0.321 |
| 6.95 | 0.570 | 0.790 | 0.399 | 0.929 |
| 8.53 | 0.583 | 0.829 | 0.402 | 1.114 |
| 10.12 | 0.583 | 0.902 | 0.369 | 1.083 |

Hop 7 takes the ion from the site of atom 16 in cell [0 0 0] to that of atom 5. At the highest image its neighbours are Pt at 2.23, Cl at 3.22, Cl at 3.22, Cl at 3.35, Cl at 3.42, Cl at 3.76 Å.

| Path (Å) | x | y | z | Energy (eV) |
| --- | --- | --- | --- | --- |
| 0.00 | 0.540 | 0.557 | 0.416 | 1.106 |
| 0.56 | 0.580 | 0.526 | 0.453 | 1.137 |
| 1.12 | 0.632 | 0.487 | 0.501 | 1.250 |
| 1.69 | 0.685 | 0.461 | 0.546 | 1.347 |
| 2.27 | 0.735 | 0.462 | 0.582 | 1.398 |
| 2.73 | 0.768 | 0.476 | 0.601 | 1.366 |
| 3.20 | 0.807 | 0.490 | 0.613 | 1.258 |
| 3.67 | 0.844 | 0.504 | 0.620 | 1.125 |
| 4.14 | 0.870 | 0.516 | 0.626 | 1.081 |

Hop 8 takes the ion from the site of atom 10 in cell [0 0 0] to that of atom 5. At the highest image its neighbours are Pt at 2.22, Cl at 3.14, Cl at 3.15, Cl at 3.31, Cl at 3.42, Cl at 3.64 Å.

| Path (Å) | x | y | z | Energy (eV) |
| --- | --- | --- | --- | --- |
| 0.00 | 0.586 | 0.895 | 0.373 | 1.105 |
| 0.55 | 0.595 | 0.862 | 0.407 | 1.127 |
| 1.11 | 0.623 | 0.816 | 0.460 | 1.225 |
| 1.69 | 0.669 | 0.764 | 0.517 | 1.367 |
| 2.28 | 0.722 | 0.703 | 0.567 | 1.434 |
| 2.74 | 0.762 | 0.655 | 0.597 | 1.413 |
| 3.21 | 0.803 | 0.604 | 0.620 | 1.328 |
| 3.69 | 0.838 | 0.555 | 0.635 | 1.225 |
| 4.18 | 0.860 | 0.519 | 0.642 | 1.202 |

Hop 9 takes the ion from the site of atom 15 in cell [0 −1 0] to that of atom 12. At the highest image its neighbours are Pt at 2.26, Pb at 2.98, Cl at 3.11, Cl at 3.29, Cl at 3.60, Cl at 3.89 Å.

| Path (Å) | x | y | z | Energy (eV) |
| --- | --- | --- | --- | --- |
| 0.00 | 0.906 | -0.039 | 0.607 | 1.121 |
| 0.67 | 0.901 | -0.021 | 0.618 | 1.145 |
| 1.34 | 0.881 | 0.019 | 0.630 | 1.277 |
| 2.01 | 0.847 | 0.057 | 0.657 | 1.532 |
| 2.69 | 0.818 | 0.077 | 0.700 | 1.678 |
| 3.26 | 0.801 | 0.078 | 0.746 | 1.581 |
| 3.84 | 0.793 | 0.065 | 0.794 | 1.409 |
| 4.42 | 0.790 | 0.043 | 0.830 | 1.308 |
| 5.01 | 0.785 | 0.015 | 0.854 | 1.298 |

Hop 10 takes the ion from the site of atom 9 in cell [0 0 0] to that of atom 3. At the highest image its neighbours are Pb at 2.80, Pb at 2.92, Pb at 3.15, Cl at 3.32, Cl at 3.38, Cl at 3.46 Å.

| Path (Å) | x | y | z | Energy (eV) |
| --- | --- | --- | --- | --- |
| 0.00 | 0.271 | 0.706 | 0.866 | 0.057 |
| 0.56 | 0.285 | 0.697 | 0.866 | 0.074 |
| 1.13 | 0.298 | 0.680 | 0.869 | 0.156 |
| 1.69 | 0.329 | 0.650 | 0.868 | 0.497 |
| 2.24 | 0.374 | 0.611 | 0.864 | 1.211 |
| 2.80 | 0.417 | 0.569 | 0.858 | 1.376 |
| 3.45 | 0.459 | 0.533 | 0.837 | 1.315 |
| 4.12 | 0.492 | 0.507 | 0.814 | 1.230 |
| 4.79 | 0.516 | 0.486 | 0.803 | 1.204 |

Hop 12 takes the ion from the site of atom 11 in cell [0 0 0] to that of atom 5. At the highest image its neighbours are Pt at 2.22, Cl at 3.03, Cl at 3.18, Cl at 3.19, Pb at 3.48, Cl at 3.78 Å.

| Path (Å) | x | y | z | Energy (eV) |
| --- | --- | --- | --- | --- |
| 0.00 | 0.871 | 0.425 | 0.353 | 1.106 |
| 0.67 | 0.863 | 0.406 | 0.396 | 1.140 |
| 1.34 | 0.866 | 0.385 | 0.451 | 1.228 |
| 1.99 | 0.880 | 0.378 | 0.509 | 1.324 |
| 2.64 | 0.891 | 0.393 | 0.554 | 1.388 |
| 3.20 | 0.890 | 0.421 | 0.588 | 1.283 |
| 3.75 | 0.880 | 0.457 | 0.612 | 1.164 |
| 4.29 | 0.868 | 0.487 | 0.629 | 1.120 |
| 4.83 | 0.861 | 0.507 | 0.639 | 1.114 |

Hop 13 takes the ion from the site of atom 15 in cell [−1 −1 0] to that of atom 2. At the highest image its neighbours are Pt at 2.25, Cl at 3.12, Cl at 3.22, Cl at 3.24, Pb at 3.24, Cl at 3.37 Å.

| Path (Å) | x | y | z | Energy (eV) |
| --- | --- | --- | --- | --- |
| 0.00 | -0.097 | -0.028 | 0.590 | 1.120 |
| 0.63 | -0.096 | 0.005 | 0.593 | 1.152 |
| 1.26 | -0.097 | 0.045 | 0.605 | 1.262 |
| 1.89 | -0.097 | 0.091 | 0.623 | 1.436 |
| 2.50 | -0.088 | 0.124 | 0.653 | 1.544 |
| 3.12 | -0.058 | 0.134 | 0.696 | 1.574 |
| 3.85 | -0.005 | 0.122 | 0.760 | 1.479 |
| 4.58 | 0.052 | 0.097 | 0.816 | 1.336 |
| 5.33 | 0.097 | 0.081 | 0.842 | 1.297 |

Hop 14 takes the ion from the site of atom 20 in cell [0 −1 0] to that of atom 12. At the highest image its neighbours are Pb at 2.84, Pb at 2.93, Pb at 3.18, Cl at 3.51, Cl at 3.52, Pt at 3.63 Å.

| Path (Å) | x | y | z | Energy (eV) |
| --- | --- | --- | --- | --- |
| 0.00 | 0.539 | -0.084 | 0.713 | 1.115 |
| 0.58 | 0.546 | -0.077 | 0.720 | 1.118 |
| 1.16 | 0.555 | -0.072 | 0.727 | 1.141 |
| 1.73 | 0.571 | -0.067 | 0.737 | 1.156 |
| 2.46 | 0.638 | -0.070 | 0.765 | 0.898 |
| 3.19 | 0.689 | -0.061 | 0.801 | 0.226 |
| 3.91 | 0.716 | -0.044 | 0.824 | 0.136 |
| 4.64 | 0.736 | -0.028 | 0.835 | 0.094 |
| 5.37 | 0.754 | -0.003 | 0.838 | 0.085 |

Hop 15 takes the ion from the site of atom 12 in cell [0 1 0] to that of atom 6. At the highest image its neighbours are Pt at 2.24, Cl at 3.12, Pb at 3.13, Cl at 3.26, Cl at 3.29, Cl at 3.63 Å.

| Path (Å) | x | y | z | Energy (eV) |
| --- | --- | --- | --- | --- |
| 0.00 | 0.784 | 1.022 | 0.849 | 1.080 |
| 0.72 | 0.795 | 0.961 | 0.880 | 1.095 |
| 1.45 | 0.819 | 0.889 | 0.921 | 1.141 |
| 2.19 | 0.847 | 0.812 | 0.949 | 1.337 |
| 2.94 | 0.882 | 0.740 | 0.958 | 1.411 |
| 3.51 | 0.915 | 0.689 | 0.952 | 1.350 |
| 4.08 | 0.949 | 0.647 | 0.940 | 1.221 |
| 4.65 | 0.971 | 0.620 | 0.926 | 1.135 |
| 5.22 | 0.980 | 0.603 | 0.919 | 1.114 |

Hop 16 takes the ion from the site of atom 17 in cell [0 0 0] to that of atom 2. At the highest image its neighbours are Pb at 2.91, Pb at 2.93, Cl at 3.31, Pb at 3.39, Cl at 3.42, Cl at 3.43 Å.

| Path (Å) | x | y | z | Energy (eV) |
| --- | --- | --- | --- | --- |
| 0.00 | 0.298 | 0.249 | 0.943 | 1.123 |
| 0.53 | 0.297 | 0.230 | 0.925 | 1.134 |
| 1.06 | 0.282 | 0.208 | 0.900 | 1.212 |
| 1.61 | 0.249 | 0.193 | 0.874 | 1.327 |
| 2.17 | 0.214 | 0.174 | 0.850 | 1.383 |
| 2.85 | 0.177 | 0.134 | 0.841 | 0.986 |
| 3.55 | 0.134 | 0.106 | 0.828 | 0.212 |
| 4.26 | 0.109 | 0.100 | 0.818 | 0.050 |
| 4.98 | 0.087 | 0.096 | 0.814 | 0.006 |

Hop 17 takes the ion from the site of atom 14 in cell [0 0 1] to that of atom 3. At the highest image its neighbours are Pb at 2.67, Pb at 2.80, Cl at 3.37, Cl at 3.49, Cl at 3.60, Cl at 3.74 Å. The tries that converged had saddles at 0.384, 0.391 and 0.383 eV.

| Path (Å) | x | y | z | Energy (eV) |
| --- | --- | --- | --- | --- |
| 0.00 | 0.899 | 0.241 | 1.051 | 0.057 |
| 0.51 | 0.882 | 0.260 | 1.022 | 0.072 |
| 1.03 | 0.845 | 0.290 | 0.983 | 0.182 |
| 1.54 | 0.798 | 0.323 | 0.944 | 0.342 |
| 2.04 | 0.746 | 0.359 | 0.905 | 0.383 |
| 2.54 | 0.692 | 0.391 | 0.870 | 0.358 |
| 3.04 | 0.636 | 0.422 | 0.841 | 0.304 |
| 3.56 | 0.584 | 0.448 | 0.819 | 0.258 |
| 4.09 | 0.552 | 0.461 | 0.810 | 0.242 |

Hop 18 takes the ion from the site of atom 6 in cell [0 0 0] to that of atom 5. At the highest image its neighbours are Pb at 2.74, Pb at 3.05, Cl at 3.46, Pt at 3.51, Pt at 3.54, Cl at 3.60 Å.

| Path (Å) | x | y | z | Energy (eV) |
| --- | --- | --- | --- | --- |
| 0.00 | 0.967 | 0.624 | 0.902 | 1.107 |
| 0.63 | 0.954 | 0.635 | 0.868 | 1.141 |
| 1.25 | 0.936 | 0.645 | 0.825 | 1.337 |
| 1.86 | 0.912 | 0.630 | 0.785 | 1.996 |
| 2.48 | 0.891 | 0.602 | 0.753 | 2.357 |
| 3.14 | 0.867 | 0.591 | 0.701 | 1.976 |
| 3.81 | 0.860 | 0.566 | 0.667 | 1.344 |
| 4.50 | 0.868 | 0.538 | 0.651 | 1.124 |
| 5.19 | 0.874 | 0.519 | 0.634 | 1.085 |

Hop 19 takes the ion from the site of atom 18 in cell [0 0 0] to that of atom 3. At the highest image its neighbours are Pb at 2.63, Cl at 3.24, Cl at 3.33, Cl at 3.40, Cl at 3.63, Pb at 3.64 Å. The tries that converged had saddles at 0.682, 0.682 and 0.682 eV.

| Path (Å) | x | y | z | Energy (eV) |
| --- | --- | --- | --- | --- |
| 0.00 | 0.233 | 0.826 | 0.468 | 0.059 |
| 0.61 | 0.266 | 0.801 | 0.492 | 0.089 |
| 1.22 | 0.316 | 0.759 | 0.540 | 0.277 |
| 1.82 | 0.365 | 0.704 | 0.597 | 0.574 |
| 2.42 | 0.412 | 0.643 | 0.650 | 0.682 |
| 2.96 | 0.453 | 0.593 | 0.699 | 0.577 |
| 3.50 | 0.489 | 0.539 | 0.745 | 0.267 |
| 4.05 | 0.516 | 0.492 | 0.780 | 0.037 |
| 4.60 | 0.529 | 0.478 | 0.790 | 0.000 |

Hop 20 takes the ion from the site of atom 19 in cell [0 0 1] to that of atom 9. At the highest image its neighbours are Pb at 2.76, Pb at 3.12, Cl at 3.37, Pt at 3.37, Cl at 3.49, Cl at 3.50 Å.

| Path (Å) | x | y | z | Energy (eV) |
| --- | --- | --- | --- | --- |
| 0.00 | 0.579 | 0.343 | 1.188 | 1.201 |
| 0.71 | 0.542 | 0.378 | 1.162 | 1.224 |
| 1.43 | 0.497 | 0.426 | 1.119 | 1.334 |
| 2.17 | 0.440 | 0.494 | 1.061 | 1.488 |
| 2.80 | 0.382 | 0.553 | 1.021 | 1.063 |
| 3.43 | 0.334 | 0.604 | 0.970 | 0.495 |
| 4.08 | 0.306 | 0.643 | 0.928 | 0.244 |
| 4.74 | 0.288 | 0.680 | 0.895 | 0.124 |
| 5.40 | 0.272 | 0.708 | 0.873 | 0.086 |

Hop 21 takes the ion from the site of atom 18 in cell [0 −1 0] to that of atom 4. At the highest image its neighbours are Pb at 2.64, Pb at 2.80, Cl at 3.32, Cl at 3.50, Cl at 3.54, Cl at 3.57 Å. The tries that converged had saddles at 0.377, 0.380 and 0.386 eV.

| Path (Å) | x | y | z | Energy (eV) |
| --- | --- | --- | --- | --- |
| 0.00 | 0.223 | -0.146 | 0.451 | 0.058 |
| 0.73 | 0.210 | -0.115 | 0.445 | 0.071 |
| 1.45 | 0.192 | -0.070 | 0.433 | 0.153 |
| 2.16 | 0.178 | 0.003 | 0.407 | 0.299 |
| 2.87 | 0.183 | 0.078 | 0.373 | 0.377 |
| 3.58 | 0.205 | 0.141 | 0.342 | 0.307 |
| 4.31 | 0.237 | 0.184 | 0.323 | 0.165 |
| 5.05 | 0.261 | 0.211 | 0.311 | 0.044 |
| 5.80 | 0.270 | 0.231 | 0.301 | 0.002 |

Hop 22 takes the ion from the site of atom 20 in cell [0 −1 0] to that of atom 4. At the highest image its neighbours are Pb at 2.66, Pb at 2.74, Cl at 2.91, Cl at 3.25, Cl at 3.31, Cl at 3.82 Å. The tries that converged had saddles at 0.481, 0.475 and 0.482 eV.

| Path (Å) | x | y | z | Energy (eV) |
| --- | --- | --- | --- | --- |
| 0.00 | 0.513 | -0.093 | 0.691 | 0.062 |
| 0.70 | 0.506 | -0.077 | 0.666 | 0.091 |
| 1.38 | 0.494 | -0.046 | 0.620 | 0.227 |
| 2.04 | 0.470 | 0.002 | 0.561 | 0.390 |
| 2.69 | 0.435 | 0.060 | 0.494 | 0.475 |
| 3.33 | 0.391 | 0.119 | 0.427 | 0.385 |
| 3.97 | 0.343 | 0.174 | 0.368 | 0.212 |
| 4.62 | 0.301 | 0.216 | 0.328 | 0.105 |
| 5.28 | 0.275 | 0.237 | 0.308 | 0.085 |

Hop 23 takes the ion from the site of atom 20 in cell [0 −1 0] to that of atom 13. At the highest image its neighbours are Pb at 2.66, Pb at 2.90, Cl at 3.14, Cl at 3.36, Cl at 3.48, Cl at 3.69 Å. The tries that converged had saddles at 0.395, 0.397 and 0.398 eV.

| Path (Å) | x | y | z | Energy (eV) |
| --- | --- | --- | --- | --- |
| 0.00 | 0.510 | -0.087 | 0.703 | 0.241 |
| 0.51 | 0.492 | -0.069 | 0.706 | 0.243 |
| 1.02 | 0.470 | -0.030 | 0.712 | 0.284 |
| 1.50 | 0.448 | 0.016 | 0.713 | 0.363 |
| 1.98 | 0.428 | 0.065 | 0.709 | 0.395 |
| 2.58 | 0.404 | 0.132 | 0.697 | 0.347 |
| 3.19 | 0.379 | 0.197 | 0.676 | 0.233 |
| 3.81 | 0.352 | 0.257 | 0.648 | 0.114 |
| 4.44 | 0.326 | 0.306 | 0.612 | 0.085 |

Hop 24 takes the ion from the site of atom 13 in cell [0 0 0] to that of atom 3. At the highest image its neighbours are Pb at 2.79, Pb at 2.81, Cl at 3.36, Cl at 3.44, Cl at 3.48, Cl at 3.55 Å. The tries that converged had saddles at 0.349, 0.353 and 0.352 eV.

| Path (Å) | x | y | z | Energy (eV) |
| --- | --- | --- | --- | --- |
| 0.00 | 0.316 | 0.342 | 0.594 | 0.057 |
| 0.57 | 0.350 | 0.330 | 0.627 | 0.070 |
| 1.13 | 0.391 | 0.333 | 0.657 | 0.154 |
| 1.68 | 0.428 | 0.349 | 0.682 | 0.248 |
| 2.23 | 0.459 | 0.372 | 0.705 | 0.323 |
| 2.78 | 0.483 | 0.401 | 0.729 | 0.349 |
| 3.33 | 0.501 | 0.430 | 0.753 | 0.342 |
| 3.89 | 0.514 | 0.454 | 0.777 | 0.263 |
| 4.45 | 0.525 | 0.465 | 0.792 | 0.242 |

Hop 25 takes the ion from the site of atom 17 in cell [0 0 0] to that of atom 13. At the highest image its neighbours are Pb at 2.75, Pb at 2.93, Cl at 3.20, Cl at 3.43, Cl at 3.43, Pb at 3.52 Å. The tries that converged had saddles at 0.280, 0.283 and 0.281 eV.

| Path (Å) | x | y | z | Energy (eV) |
| --- | --- | --- | --- | --- |
| 0.00 | 0.301 | 0.259 | 0.933 | 0.246 |
| 0.62 | 0.303 | 0.258 | 0.915 | 0.216 |
| 1.25 | 0.308 | 0.249 | 0.880 | 0.240 |
| 1.89 | 0.320 | 0.242 | 0.828 | 0.280 |
| 2.36 | 0.327 | 0.247 | 0.787 | 0.256 |
| 2.84 | 0.329 | 0.258 | 0.742 | 0.186 |
| 3.32 | 0.331 | 0.273 | 0.698 | 0.091 |
| 3.80 | 0.331 | 0.291 | 0.657 | 0.011 |
| 4.29 | 0.315 | 0.315 | 0.621 | 0.003 |

Hop 26 takes the ion from the site of atom 17 in cell [1 0 0] to that of atom 6. At the highest image its neighbours are Pb at 2.70, Pb at 2.96, Cl at 3.20, Cl at 3.39, Cl at 3.54, Pt at 3.58 Å.

| Path (Å) | x | y | z | Energy (eV) |
| --- | --- | --- | --- | --- |
| 0.00 | 1.291 | 0.277 | 0.954 | 1.083 |
| 0.90 | 1.281 | 0.294 | 0.955 | 1.099 |
| 1.80 | 1.264 | 0.324 | 0.955 | 1.134 |
| 2.70 | 1.197 | 0.394 | 0.945 | 1.267 |
| 3.49 | 1.152 | 0.473 | 0.937 | 0.842 |
| 4.27 | 1.087 | 0.530 | 0.931 | 0.311 |
| 5.05 | 1.041 | 0.562 | 0.927 | 0.161 |
| 5.83 | 1.000 | 0.591 | 0.923 | 0.049 |
| 6.61 | 0.967 | 0.621 | 0.916 | 0.001 |

Hop 27 takes the ion from the site of atom 19 in cell [0 0 1] to that of atom 17. At the highest image its neighbours are Pb at 2.60, Cl at 3.16, Cl at 3.35, Cl at 3.46, Cl at 3.46, Pb at 3.54 Å. The tries that converged had saddles at 0.522, 0.523 and 0.520 eV.

| Path (Å) | x | y | z | Energy (eV) |
| --- | --- | --- | --- | --- |
| 0.00 | 0.590 | 0.319 | 1.192 | 0.007 |
| 0.58 | 0.564 | 0.327 | 1.177 | 0.036 |
| 1.19 | 0.531 | 0.322 | 1.160 | 0.161 |
| 1.81 | 0.486 | 0.308 | 1.134 | 0.388 |
| 2.45 | 0.438 | 0.299 | 1.094 | 0.520 |
| 3.03 | 0.394 | 0.296 | 1.051 | 0.400 |
| 3.61 | 0.356 | 0.290 | 1.011 | 0.205 |
| 4.19 | 0.331 | 0.278 | 0.983 | 0.104 |
| 4.77 | 0.319 | 0.266 | 0.966 | 0.088 |

Hop 28 takes the ion from the site of atom 17 in cell [0 1 −1] to that of atom 1. At the highest image its neighbours are Pb at 2.72, Pb at 2.95, Cl at 3.38, Cl at 3.49, Cl at 3.65, Cl at 3.68 Å.

| Path (Å) | x | y | z | Energy (eV) |
| --- | --- | --- | --- | --- |
| 0.00 | 0.312 | 1.249 | -0.047 | 1.296 |
| 0.56 | 0.336 | 1.218 | -0.054 | 1.318 |
| 1.11 | 0.365 | 1.176 | -0.059 | 1.387 |
| 1.65 | 0.400 | 1.119 | -0.047 | 1.502 |
| 2.19 | 0.435 | 1.057 | -0.025 | 1.574 |
| 2.87 | 0.482 | 0.980 | 0.020 | 1.288 |
| 3.55 | 0.532 | 0.902 | 0.067 | 0.418 |
| 4.23 | 0.557 | 0.848 | 0.082 | 0.094 |
| 4.90 | 0.561 | 0.819 | 0.092 | 0.004 |

Hop 29 takes the ion from the site of atom 16 in cell [0 0 0] to that of atom 13. At the highest image its neighbours are Pb at 2.67, Pb at 2.96, Cl at 3.23, Cl at 3.29, Cl at 3.52, Pt at 3.84 Å.

| Path (Å) | x | y | z | Energy (eV) |
| --- | --- | --- | --- | --- |
| 0.00 | 0.533 | 0.557 | 0.407 | 0.246 |
| 0.72 | 0.526 | 0.548 | 0.420 | 0.282 |
| 1.44 | 0.515 | 0.536 | 0.433 | 0.474 |
| 2.17 | 0.470 | 0.508 | 0.454 | 1.273 |
| 2.88 | 0.421 | 0.477 | 0.475 | 1.481 |
| 3.61 | 0.378 | 0.443 | 0.498 | 1.410 |
| 4.33 | 0.338 | 0.406 | 0.523 | 1.270 |
| 5.05 | 0.310 | 0.364 | 0.552 | 1.134 |
| 5.77 | 0.304 | 0.332 | 0.587 | 1.082 |

Hop 30 takes the ion from the site of atom 20 in cell [0 0 0] to that of atom 9. At the highest image its neighbours are Pb at 2.65, Pb at 2.79, Cl at 3.18, Cl at 3.44, Cl at 3.50, Cl at 3.50 Å.

| Path (Å) | x | y | z | Energy (eV) |
| --- | --- | --- | --- | --- |
| 0.00 | 0.507 | 0.904 | 0.700 | 1.200 |
| 0.72 | 0.485 | 0.901 | 0.719 | 1.253 |
| 1.43 | 0.452 | 0.880 | 0.753 | 1.398 |
| 2.13 | 0.412 | 0.851 | 0.783 | 1.485 |
| 2.75 | 0.372 | 0.824 | 0.805 | 1.338 |
| 3.37 | 0.327 | 0.802 | 0.825 | 0.695 |
| 4.01 | 0.296 | 0.763 | 0.840 | 0.226 |
| 4.66 | 0.282 | 0.734 | 0.854 | 0.119 |
| 5.33 | 0.274 | 0.713 | 0.870 | 0.086 |

Hop 31 takes the ion from the site of atom 20 in cell [0 0 0] to that of atom 3. At the highest image its neighbours are Pb at 2.55, Cl at 3.12, Cl at 3.41, Cl at 3.73, Cl at 3.84, Pb at 3.85 Å. The tries that converged had saddles at 0.533, 0.532 and 0.532 eV.

| Path (Å) | x | y | z | Energy (eV) |
| --- | --- | --- | --- | --- |
| 0.00 | 0.524 | 0.891 | 0.701 | 0.060 |
| 0.75 | 0.532 | 0.865 | 0.702 | 0.076 |
| 1.50 | 0.542 | 0.821 | 0.714 | 0.161 |
| 2.25 | 0.547 | 0.756 | 0.735 | 0.241 |
| 2.99 | 0.539 | 0.687 | 0.753 | 0.402 |
| 3.74 | 0.547 | 0.633 | 0.770 | 0.532 |
| 4.61 | 0.551 | 0.545 | 0.799 | 0.352 |
| 5.48 | 0.540 | 0.486 | 0.802 | 0.117 |
| 6.35 | 0.534 | 0.462 | 0.799 | 0.092 |

Hop 32 takes the ion from the site of atom 20 in cell [0 0 −1] to that of atom 1. At the highest image its neighbours are Pb at 2.84, Pb at 2.87, Cl at 3.31, Cl at 3.35, Cl at 3.64, Cl at 3.69 Å.

| Path (Å) | x | y | z | Energy (eV) |
| --- | --- | --- | --- | --- |
| 0.00 | 0.519 | 0.897 | -0.303 | 1.296 |
| 0.67 | 0.511 | 0.909 | -0.267 | 1.341 |
| 1.33 | 0.502 | 0.910 | -0.216 | 1.498 |
| 1.98 | 0.495 | 0.900 | -0.161 | 1.654 |
| 2.63 | 0.495 | 0.891 | -0.106 | 1.700 |
| 3.34 | 0.521 | 0.866 | -0.033 | 1.555 |
| 4.06 | 0.556 | 0.836 | 0.041 | 0.506 |
| 4.79 | 0.564 | 0.824 | 0.077 | 0.145 |
| 5.51 | 0.557 | 0.817 | 0.095 | 0.086 |

Hop 33 takes the ion from the site of atom 6 in cell [−1 0 −1] to that of atom 4. At the highest image its neighbours are Pb at 2.82, Pt at 3.27, Cl at 3.42, Pb at 3.43, Cl at 3.47, Cl at 3.49 Å.

| Path (Å) | x | y | z | Energy (eV) |
| --- | --- | --- | --- | --- |
| 0.00 | -0.027 | 0.626 | -0.094 | 0.057 |
| 0.96 | 0.008 | 0.582 | -0.056 | 0.113 |
| 1.92 | 0.038 | 0.540 | -0.012 | 0.284 |
| 2.89 | 0.064 | 0.505 | 0.041 | 0.529 |
| 3.86 | 0.098 | 0.464 | 0.105 | 0.865 |
| 4.83 | 0.137 | 0.373 | 0.194 | 1.689 |
| 6.27 | 0.240 | 0.271 | 0.274 | 1.232 |
| 7.70 | 0.261 | 0.242 | 0.295 | 1.090 |
| 9.13 | 0.263 | 0.238 | 0.296 | 1.083 |

Hop 34 takes the ion from the site of atom 17 in cell [0 1 −1] to that of atom 10. At the highest image its neighbours are Pb at 2.76, Pb at 2.76, Cl at 3.25, Cl at 3.26, Cl at 3.27, Pt at 3.57 Å.

| Path (Å) | x | y | z | Energy (eV) |
| --- | --- | --- | --- | --- |
| 0.00 | 0.303 | 1.261 | -0.047 | 1.202 |
| 0.71 | 0.314 | 1.253 | -0.030 | 1.242 |
| 1.42 | 0.338 | 1.230 | 0.003 | 1.403 |
| 2.12 | 0.381 | 1.179 | 0.066 | 1.775 |
| 2.81 | 0.430 | 1.119 | 0.136 | 2.030 |
| 3.70 | 0.496 | 1.028 | 0.218 | 1.193 |
| 4.60 | 0.547 | 0.964 | 0.297 | 0.270 |
| 5.49 | 0.569 | 0.932 | 0.337 | 0.060 |
| 6.37 | 0.580 | 0.900 | 0.369 | 0.004 |

Hop 35 takes the ion from the site of atom 20 in cell [0 0 0] to that of atom 6. At the highest image its neighbours are Pb at 2.82, Pb at 2.95, Pb at 3.16, Cl at 3.60, Cl at 3.63, Cl at 3.65 Å.

| Path (Å) | x | y | z | Energy (eV) |
| --- | --- | --- | --- | --- |
| 0.00 | 0.522 | 0.898 | 0.700 | 1.082 |
| 1.04 | 0.536 | 0.901 | 0.708 | 1.087 |
| 2.08 | 0.547 | 0.905 | 0.713 | 1.133 |
| 3.13 | 0.566 | 0.908 | 0.719 | 1.163 |
| 4.33 | 0.682 | 0.877 | 0.763 | 0.503 |
| 5.54 | 0.765 | 0.816 | 0.806 | 0.336 |
| 6.76 | 0.837 | 0.747 | 0.841 | 0.324 |
| 7.98 | 0.912 | 0.674 | 0.873 | 0.196 |
| 9.20 | 0.971 | 0.614 | 0.902 | 0.086 |

Hop 36 takes the ion from the site of atom 15 in cell [0 −1 0] to that of atom 11. At the highest image its neighbours are Pt at 2.41, Pb at 3.07, Pb at 3.14, Cl at 3.17, Pt at 3.19, Cl at 3.25 Å.

| Path (Å) | x | y | z | Energy (eV) |
| --- | --- | --- | --- | --- |
| 0.00 | 0.908 | -0.029 | 0.596 | 1.114 |
| 1.29 | 0.901 | 0.035 | 0.569 | 1.217 |
| 2.58 | 0.890 | 0.112 | 0.545 | 1.477 |
| 3.87 | 0.874 | 0.198 | 0.525 | 1.700 |
| 5.11 | 0.853 | 0.272 | 0.500 | 1.486 |
| 6.34 | 0.847 | 0.330 | 0.451 | 1.518 |
| 7.58 | 0.853 | 0.376 | 0.404 | 1.362 |
| 8.80 | 0.859 | 0.405 | 0.370 | 1.304 |
| 10.03 | 0.868 | 0.424 | 0.351 | 1.296 |

Hop 37 takes the ion from the site of atom 18 in cell [0 0 0] to that of atom 8. At the highest image its neighbours are Pb at 2.65, Cl at 2.94, Pb at 3.04, Cl at 3.23, Cl at 3.63, Cl at 3.71 Å.

| Path (Å) | x | y | z | Energy (eV) |
| --- | --- | --- | --- | --- |
| 0.00 | 0.220 | 0.847 | 0.461 | 1.105 |
| 0.81 | 0.228 | 0.833 | 0.450 | 1.167 |
| 1.62 | 0.231 | 0.792 | 0.416 | 1.497 |
| 2.42 | 0.226 | 0.756 | 0.370 | 1.764 |
| 3.22 | 0.211 | 0.736 | 0.310 | 1.879 |
| 3.97 | 0.187 | 0.743 | 0.238 | 1.507 |
| 4.72 | 0.164 | 0.744 | 0.168 | 0.249 |
| 5.49 | 0.160 | 0.734 | 0.146 | 0.043 |
| 6.25 | 0.155 | 0.729 | 0.133 | 0.001 |

Hop 38 takes the ion from the site of atom 17 in cell [0 0 0] to that of atom 9. At the highest image its neighbours are Pb at 2.73, Pb at 3.07, Pb at 3.21, Cl at 3.29, Cl at 3.30, Pt at 3.34 Å.

| Path (Å) | x | y | z | Energy (eV) |
| --- | --- | --- | --- | --- |
| 0.00 | 0.294 | 0.267 | 0.951 | 1.205 |
| 1.04 | 0.284 | 0.293 | 0.954 | 1.244 |
| 2.07 | 0.272 | 0.329 | 0.952 | 1.381 |
| 3.10 | 0.255 | 0.393 | 0.947 | 1.523 |
| 4.08 | 0.234 | 0.492 | 0.939 | 0.864 |
| 5.06 | 0.250 | 0.550 | 0.935 | 0.538 |
| 6.02 | 0.265 | 0.603 | 0.924 | 0.265 |
| 6.98 | 0.271 | 0.659 | 0.900 | 0.064 |
| 7.94 | 0.267 | 0.703 | 0.874 | 0.000 |

Hop 39 takes the ion from the site of atom 14 in cell [−1 0 1] to that of atom 2. At the highest image its neighbours are Pb at 2.74, Pb at 3.12, Pt at 3.37, Cl at 3.48, Cl at 3.49, Cl at 3.51 Å.

| Path (Å) | x | y | z | Energy (eV) |
| --- | --- | --- | --- | --- |
| 0.00 | -0.078 | 0.221 | 1.079 | 1.119 |
| 0.88 | -0.076 | 0.218 | 1.054 | 1.167 |
| 1.77 | -0.072 | 0.206 | 1.026 | 1.312 |
| 2.66 | -0.057 | 0.166 | 0.994 | 1.508 |
| 3.60 | -0.034 | 0.120 | 0.946 | 0.862 |
| 4.53 | -0.004 | 0.104 | 0.904 | 0.595 |
| 5.47 | 0.034 | 0.093 | 0.869 | 0.403 |
| 6.43 | 0.072 | 0.082 | 0.843 | 0.238 |
| 7.39 | 0.094 | 0.084 | 0.826 | 0.243 |

Hop 40 takes the ion from the site of atom 9 in cell [0 0 −1] to that of atom 1. At the highest image its neighbours are Pb at 2.75, Pt at 3.30, Pb at 3.35, Cl at 3.38, Cl at 3.42, Pt at 3.52 Å.

| Path (Å) | x | y | z | Energy (eV) |
| --- | --- | --- | --- | --- |
| 0.00 | 0.269 | 0.711 | -0.130 | 1.296 |
| 0.90 | 0.283 | 0.734 | -0.123 | 1.377 |
| 1.79 | 0.309 | 0.766 | -0.096 | 1.638 |
| 2.69 | 0.348 | 0.787 | -0.043 | 2.087 |
| 3.58 | 0.421 | 0.793 | 0.010 | 2.812 |
| 4.30 | 0.478 | 0.785 | 0.065 | 2.161 |
| 5.04 | 0.528 | 0.791 | 0.094 | 1.456 |
| 5.79 | 0.552 | 0.802 | 0.098 | 1.255 |
| 6.54 | 0.566 | 0.810 | 0.099 | 1.200 |

Hop 41 takes the ion from the site of atom 13 in cell [1 0 0] to that of atom 11. At the highest image its neighbours are Pb at 2.83, Pb at 2.87, Cl at 3.27, Pt at 3.31, Cl at 3.48, Cl at 3.53 Å.

| Path (Å) | x | y | z | Energy (eV) |
| --- | --- | --- | --- | --- |
| 0.00 | 1.297 | 0.344 | 0.578 | 1.113 |
| 0.82 | 1.265 | 0.366 | 0.553 | 1.153 |
| 1.64 | 1.210 | 0.386 | 0.527 | 1.344 |
| 2.45 | 1.131 | 0.412 | 0.504 | 1.597 |
| 3.19 | 1.052 | 0.441 | 0.473 | 1.093 |
| 3.93 | 0.987 | 0.445 | 0.433 | 0.682 |
| 4.67 | 0.939 | 0.441 | 0.398 | 0.450 |
| 5.41 | 0.898 | 0.436 | 0.369 | 0.281 |
| 6.16 | 0.874 | 0.427 | 0.356 | 0.243 |

Hop 42 takes the ion from the site of atom 11 in cell [−1 0 0] to that of atom 4. At the highest image its neighbours are Pb at 2.66, Pb at 2.95, Cl at 3.44, Cl at 3.45, Cl at 3.56, Cl at 3.71 Å.

| Path (Å) | x | y | z | Energy (eV) |
| --- | --- | --- | --- | --- |
| 0.00 | -0.130 | 0.422 | 0.358 | 0.055 |
| 0.74 | -0.111 | 0.428 | 0.344 | 0.095 |
| 1.48 | -0.079 | 0.436 | 0.325 | 0.328 |
| 2.20 | -0.029 | 0.414 | 0.300 | 1.306 |
| 2.92 | 0.024 | 0.383 | 0.279 | 1.576 |
| 3.63 | 0.078 | 0.346 | 0.266 | 1.599 |
| 4.42 | 0.157 | 0.301 | 0.277 | 1.481 |
| 5.20 | 0.234 | 0.259 | 0.294 | 1.178 |
| 5.99 | 0.267 | 0.236 | 0.296 | 1.119 |

Hop 43 takes the ion from the site of atom 2 in cell [0 1 −1] to that of atom 1. At the highest image its neighbours are Pb at 2.85, Pb at 3.18, Cl at 3.19, Cl at 3.37, Pt at 3.42, Cl at 3.56 Å.

| Path (Å) | x | y | z | Energy (eV) |
| --- | --- | --- | --- | --- |
| 0.00 | 0.090 | 1.084 | -0.176 | 1.299 |
| 0.66 | 0.124 | 1.065 | -0.163 | 1.327 |
| 1.31 | 0.166 | 1.035 | -0.145 | 1.454 |
| 1.96 | 0.225 | 0.992 | -0.117 | 1.782 |
| 2.61 | 0.294 | 0.956 | -0.083 | 2.541 |
| 3.26 | 0.361 | 0.937 | -0.053 | 3.038 |
| 4.22 | 0.457 | 0.880 | 0.023 | 2.323 |
| 5.20 | 0.540 | 0.832 | 0.081 | 1.241 |
| 6.18 | 0.569 | 0.812 | 0.099 | 1.119 |

Hop 44 takes the ion from the site of atom 13 in cell [0 0 0] to that of atom 2. At the highest image its neighbours are Pb at 2.81, Pb at 2.85, Cl at 3.29, Cl at 3.44, Pt at 3.65, Cl at 3.67 Å.

| Path (Å) | x | y | z | Energy (eV) |
| --- | --- | --- | --- | --- |
| 0.00 | 0.302 | 0.351 | 0.569 | 1.118 |
| 1.61 | 0.291 | 0.261 | 0.662 | 1.464 |
| 3.22 | 0.204 | 0.185 | 0.746 | 1.962 |
| 3.92 | 0.169 | 0.140 | 0.770 | 1.588 |
| 4.61 | 0.137 | 0.109 | 0.792 | 0.675 |
| 5.28 | 0.118 | 0.096 | 0.805 | 0.357 |
| 5.94 | 0.102 | 0.089 | 0.811 | 0.241 |
| 6.61 | 0.081 | 0.088 | 0.814 | 0.208 |
| 7.31 | 0.083 | 0.087 | 0.821 | 0.247 |

Hop 45 takes the ion from the site of atom 13 in cell [0 0 0] to that of atom 12. At the highest image its neighbours are Pb at 2.66, Pb at 2.82, Cl at 3.32, Cl at 3.33, Cl at 3.70, Cl at 3.75 Å.

| Path (Å) | x | y | z | Energy (eV) |
| --- | --- | --- | --- | --- |
| 0.00 | 0.298 | 0.357 | 0.571 | 1.113 |
| 0.65 | 0.334 | 0.322 | 0.609 | 1.146 |
| 1.29 | 0.384 | 0.279 | 0.652 | 1.282 |
| 1.93 | 0.442 | 0.239 | 0.685 | 1.519 |
| 2.57 | 0.509 | 0.203 | 0.717 | 1.748 |
| 3.20 | 0.581 | 0.166 | 0.747 | 1.863 |
| 4.10 | 0.678 | 0.101 | 0.789 | 1.435 |
| 5.00 | 0.757 | 0.034 | 0.834 | 0.314 |
| 5.89 | 0.779 | 0.017 | 0.855 | 0.244 |

Hop 46 takes the ion from the site of atom 5 in cell [0 0 0] to that of atom 3. At the highest image its neighbours are Pb at 2.60, Cl at 3.35, Pt at 3.41, Cl at 3.46, Cl at 3.62, Cl at 3.70 Å.

| Path (Å) | x | y | z | Energy (eV) |
| --- | --- | --- | --- | --- |
| 0.00 | 0.869 | 0.517 | 0.629 | 0.056 |
| 0.72 | 0.848 | 0.521 | 0.643 | 0.113 |
| 1.44 | 0.811 | 0.518 | 0.654 | 0.329 |
| 2.15 | 0.766 | 0.514 | 0.666 | 0.678 |
| 2.85 | 0.722 | 0.508 | 0.693 | 1.348 |
| 3.54 | 0.693 | 0.490 | 0.739 | 1.815 |
| 4.41 | 0.641 | 0.461 | 0.780 | 1.524 |
| 5.29 | 0.575 | 0.462 | 0.798 | 1.191 |
| 6.17 | 0.533 | 0.468 | 0.800 | 1.106 |

Hop 47 takes the ion from the site of atom 14 in cell [0 0 1] to that of atom 5. At the highest image its neighbours are Pb at 2.62, Cl at 3.06, Cl at 3.25, Cl at 3.32, Cl at 3.72, Pt at 3.74 Å.

| Path (Å) | x | y | z | Energy (eV) |
| --- | --- | --- | --- | --- |
| 0.00 | 0.921 | 0.218 | 1.088 | 1.105 |
| 0.81 | 0.915 | 0.243 | 1.037 | 1.163 |
| 1.61 | 0.916 | 0.286 | 0.976 | 1.369 |
| 2.42 | 0.907 | 0.341 | 0.902 | 1.724 |
| 3.22 | 0.876 | 0.405 | 0.821 | 1.981 |
| 4.03 | 0.849 | 0.461 | 0.736 | 1.379 |
| 4.86 | 0.853 | 0.501 | 0.672 | 0.509 |
| 5.69 | 0.866 | 0.513 | 0.645 | 0.254 |
| 6.49 | 0.870 | 0.515 | 0.628 | 0.240 |

Hop 48 takes the ion from the site of atom 11 in cell [−1 0 0] to that of atom 2. At the highest image its neighbours are Pt at 2.41, Pt at 2.85, Pb at 3.10, Cl at 3.15, Cl at 3.29, Cl at 3.29 Å.

| Path (Å) | x | y | z | Energy (eV) |
| --- | --- | --- | --- | --- |
| 0.00 | -0.130 | 0.426 | 0.340 | 1.126 |
| 1.62 | -0.152 | 0.380 | 0.399 | 1.289 |
| 3.21 | -0.155 | 0.330 | 0.468 | 1.652 |
| 4.78 | -0.133 | 0.273 | 0.535 | 1.635 |
| 6.36 | -0.061 | 0.238 | 0.628 | 1.919 |
| 7.38 | -0.024 | 0.195 | 0.684 | 1.721 |
| 8.39 | 0.018 | 0.157 | 0.738 | 1.429 |
| 9.39 | 0.063 | 0.116 | 0.794 | 1.194 |
| 10.40 | 0.091 | 0.084 | 0.825 | 1.114 |

A hop's forward barrier is its saddle less its start, and its backward one the saddle less its end. The last column is the furthest that any other atom ends from where it began, which is large when the hop rearranges its surroundings.

| Hop | Length (Å) | Start (eV) | Saddle (eV) | End (eV) | Forward (eV) | Back (eV) | Steps | Others move (Å) |
| --- | --- | --- | --- | --- | --- | --- | --- | --- |
| 1 | 3.21 | 1.119 | 1.490 | 1.204 | 0.371 | 0.286 | 61 | 0.44 |
| 2 | 3.23 | 1.297 | 1.913 | 1.203 | 0.616 | 0.709 | 69 | 0.47 |
| 3 | 3.24 | 1.105 | 1.549 | 1.119 | 0.444 | 0.430 | 82 | 0.28 |
| 4 | 3.25 | 1.118 | 1.212 | 1.118 | 0.093 | 0.093 | 198 | 0.41 |
| 5 | 3.26 | 1.296 | 1.329 | 1.082 | 0.033 | 0.247 | 102 | 0.23 |
| 6 | 3.26 | 1.200 | 1.284 | 1.083 | 0.084 | 0.200 | 373 | 0.31 |
| 7 | 3.26 | 1.106 | 1.398 | 1.081 | 0.291 | 0.317 | 66 | 0.20 |
| 8 | 3.27 | 1.105 | 1.434 | 1.202 | 0.329 | 0.232 | 61 | 0.32 |
| 9 | 3.28 | 1.121 | 1.678 | 1.298 | 0.557 | 0.380 | 65 | 0.44 |
| 10 | 3.29 | 0.057 | 1.376 | 1.204 | 1.319 | 0.172 | 76 | 0.34 |
| 11 | 3.32 | did not converge |  |  |  |  |  |  |
| 12 | 3.32 | 1.106 | 1.388 | 1.114 | 0.282 | 0.275 | 87 | 0.35 |
| 13 | 3.35 | 1.120 | 1.574 | 1.297 | 0.454 | 0.277 | 64 | 0.46 |
| 14 | 3.37 | 1.115 | 1.156 | 0.085 | 0.041 | 1.071 | 101 | 0.42 |
| 15 | 3.38 | 1.080 | 1.411 | 1.114 | 0.331 | 0.297 | 79 | 0.34 |
| 16 | 3.38 | 1.123 | 1.383 | 0.006 | 0.261 | 1.377 | 66 | 0.40 |
| 17 | 3.45 | 0.057 | 0.383 | 0.242 | 0.326 | 0.142 | 54 | 0.36 |
| 18 | 3.50 | 1.107 | 2.357 | 1.085 | 1.250 | 1.273 | 75 | 0.28 |
| 19 | 3.52 | 0.059 | 0.682 | 0.000 | 0.623 | 0.681 | 58 | 0.34 |
| 20 | 3.55 | 1.201 | 1.488 | 0.086 | 0.287 | 1.401 | 85 | 0.39 |
| 21 | 3.56 | 0.058 | 0.377 | 0.002 | 0.319 | 0.375 | 82 | 0.43 |
| 22 | 3.56 | 0.062 | 0.475 | 0.085 | 0.414 | 0.391 | 64 | 0.48 |
| 23 | 3.57 | 0.241 | 0.395 | 0.085 | 0.154 | 0.310 | 61 | 0.46 |
| 24 | 3.59 | 0.057 | 0.349 | 0.242 | 0.292 | 0.108 | 42 | 0.39 |
| 25 | 3.59 | 0.246 | 0.280 | 0.003 | 0.034 | 0.277 | 52 | 0.32 |
| 26 | 3.65 | 1.083 | 1.267 | 0.001 | 0.184 | 1.267 | 94 | 0.33 |
| 27 | 3.66 | 0.007 | 0.520 | 0.088 | 0.512 | 0.432 | 58 | 0.31 |
| 28 | 3.67 | 1.296 | 1.574 | 0.004 | 0.279 | 1.570 | 62 | 0.37 |
| 29 | 3.69 | 0.246 | 1.481 | 1.082 | 1.235 | 0.399 | 114 | 0.44 |
| 30 | 3.69 | 1.200 | 1.485 | 0.086 | 0.286 | 1.399 | 63 | 0.38 |
| 31 | 3.71 | 0.060 | 0.532 | 0.092 | 0.472 | 0.440 | 113 | 0.41 |
| 32 | 3.71 | 1.296 | 1.700 | 0.086 | 0.404 | 1.614 | 65 | 0.39 |
| 33 | 3.73 | 0.057 | 1.689 | 1.083 | 1.632 | 0.605 | 267 | 0.32 |
| 34 | 3.75 | 1.202 | 2.030 | 0.004 | 0.827 | 2.025 | 88 | 0.31 |
| 35 | 3.75 | 1.082 | 1.163 | 0.086 | 0.081 | 1.077 | 127 | 0.41 |
| 36 | 3.85 | 1.114 | 1.700 | 1.296 | 0.586 | 0.404 | 156 | 0.35 |
| 37 | 3.85 | 1.105 | 1.879 | 0.001 | 0.774 | 1.878 | 93 | 0.39 |
| 38 | 3.85 | 1.205 | 1.523 | 0.000 | 0.317 | 1.523 | 123 | 0.43 |
| 39 | 3.85 | 1.119 | 1.508 | 0.243 | 0.389 | 1.266 | 96 | 0.37 |
| 40 | 3.87 | 1.296 | 2.812 | 1.200 | 1.515 | 1.612 | 84 | 0.45 |
| 41 | 3.89 | 1.113 | 1.597 | 0.243 | 0.484 | 1.354 | 112 | 0.33 |
| 42 | 3.90 | 0.055 | 1.599 | 1.119 | 1.544 | 0.480 | 65 | 0.34 |
| 43 | 4.01 | 1.299 | 3.038 | 1.119 | 1.739 | 1.919 | 122 | 0.36 |
| 44 | 4.02 | 1.118 | 1.962 | 0.247 | 0.844 | 1.716 | 150 | 0.36 |
| 45 | 4.02 | 1.113 | 1.863 | 0.244 | 0.750 | 1.619 | 107 | 0.35 |
| 46 | 4.02 | 0.056 | 1.815 | 1.106 | 1.759 | 0.709 | 100 | 0.31 |
| 47 | 4.09 | 1.105 | 1.981 | 0.240 | 0.876 | 1.741 | 82 | 0.34 |
| 48 | 4.10 | 1.126 | 1.919 | 1.114 | 0.793 | 0.805 | 368 | 0.39 |

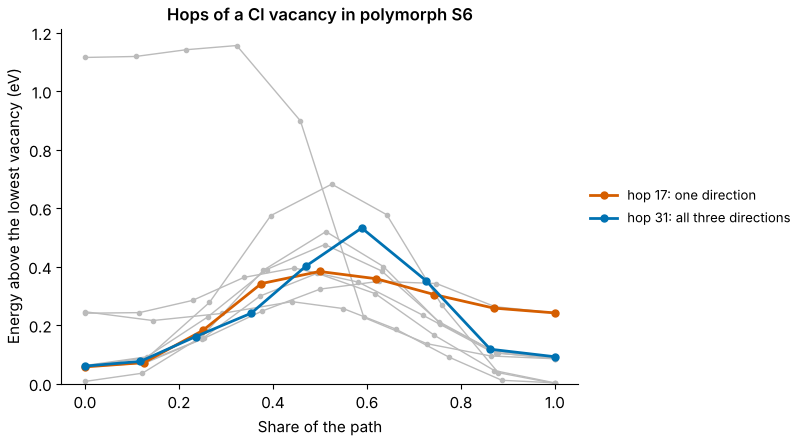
The energy along the ten lowest hops of a Cl vacancy in polymorph S6, with a point for each image of the band. The coloured ones are those that first open a way across the crystal.

The ends also give a vacancy's energy on each kind of site. Where the lowest and highest differ, the vacancy can relax in more than one way.

| Atoms | Lowest end (eV) | Highest end (eV) |
| --- | --- | --- |
| 17 and 18 | 0.000 | 0.007 |
| 3 and 4 | 0.055 | 0.062 |
| 19 and 20 | 0.085 | 0.092 |
| 13 and 14 | 0.240 | 0.247 |
| 6 and 16 | 1.080 | 1.085 |
| 5 and 8 | 1.105 | 1.107 |
| 11 and 12 | 1.113 | 1.121 |
| 2 and 7 | 1.118 | 1.126 |
| 9 and 10 | 1.200 | 1.205 |
| 1 and 15 | 1.296 | 1.299 |

An easy hop may only rattle a vacancy between two sites. So the hops and their copies under the symmetry were added in order of their saddles, until they joined a site to its own image in another cell. That saddle, measured from the lowest vacancy, is the barrier to crossing the crystal.

| Crosses | Barrier (eV) | Set by hop |
| --- | --- | --- |
| along [1 0 1] | 0.383 | 17 |
| in all three directions | 0.532 | 31 |

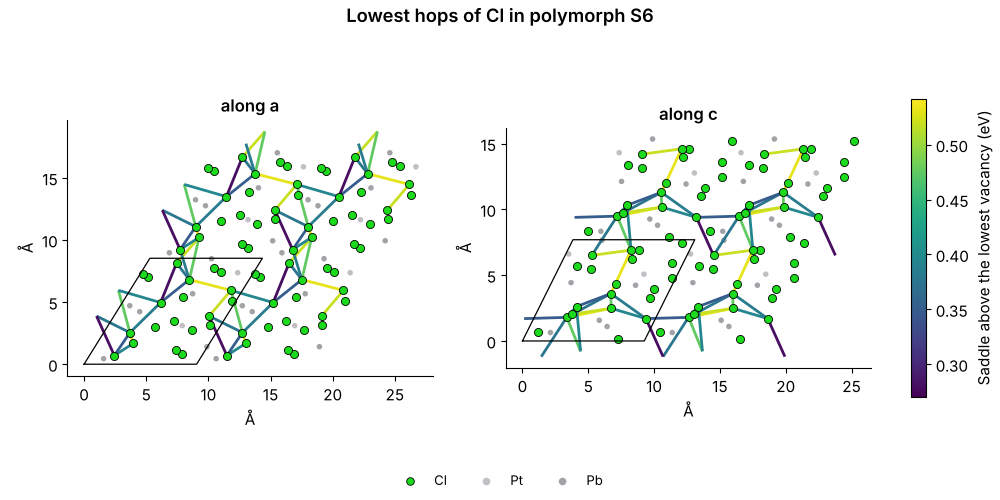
The Cl sites of polymorph S6 (outlined) and the hops between them whose saddles lie at most 0.53 eV above the lowest vacancy, drawn as straight lines and coloured by that height. They cross the crystal in all three directions. The black outline is the smallest cell (a, b, c = 9.49, 9.49, 10.29 Å; α, β, γ = 65°, 103°, 73°), whose axes needn't be the conventional cell's. Hops that overlap in projection may lie at different depths.

A vacancy's strain and charge reach its images, so the limiting hops were found again in 3×3×2 cells (504 sites, 17.0 Å wide). The largest of the changes in a hop's forward barrier, its backward barrier and its saddle's height above the band's lowest point is taken as the error, or 0.01 eV if it's less.

| Hop | The band's energies in the larger box (eV) | Forward and back there (eV) | In the first box (eV) |
| --- | --- | --- | --- |
| 17 | 0.000, 0.006, 0.089, 0.281, 0.384, 0.343, 0.282, 0.195, 0.191 | 0.384, 0.193 | 0.326, 0.142 |
| 31 | 0.000, 0.030, 0.147, 0.297, 0.519, 0.358, 0.089, -0.002, -0.001 | 0.519, 0.520 | 0.472, 0.440 |

A Cl vacancy crosses the crystal along [1 0 1] over 0.38 ± 0.06 eV and in all three directions over 0.53 ± 0.08 eV. The error is the change in the limiting hop's own barrier in a larger box,
  though a way in more directions may need an earlier row's hop too, and share its error. It leaves out any change in that hop's height above the lowest vacancy, and the potential's own error. Of the 48 bands, 1 did not converge and is left out, so an easier way may exist.

With no vacancies put in, no diffusion of Cl through the framework was resolved in 40 ps at up to 675 K.

### Diffusion of Cl with vacancies

A perfect crystal this small has no vacancies, so 3 of its 160 Cl ions were taken out, the first at random and the rest far from it, and the cell was given a charge of +3. That stands for a doped sample whose dopants don't trap the vacancies. Each run had the lattice of the perfect crystal at its temperature, settled for 10 ps and was followed for 120 ps. D is a sixth of the slope of the mean squared displacement, between a tenth and four tenths of the run, with an error from resampling the ions. A hop is a move of over 1.8 Å in 2 ps. A run counts if under a tenth of the other atoms ended over 2 Å from where they began, and either D is over three times its error with ten ions beyond 2 Å, or over twice its error with five beyond 6 Å.

| Time (ps) | 490 K (Å²) | 530 K (Å²) | 580 K (Å²) | 630 K (Å²) | 680 K (Å²) |
| --- | --- | --- | --- | --- | --- |
| 0.1 | 0.160 | 0.172 | 0.188 | 0.211 | 0.222 |
| 0.2 | 0.255 | 0.272 | 0.303 | 0.345 | 0.363 |
| 0.3 | 0.347 | 0.369 | 0.414 | 0.476 | 0.501 |
| 0.6 | 0.437 | 0.471 | 0.532 | 0.629 | 0.698 |
| 1.1 | 0.433 | 0.474 | 0.533 | 0.653 | 0.837 |
| 2.0 | 0.440 | 0.475 | 0.534 | 0.667 | 0.948 |
| 3.7 | 0.483 | 0.523 | 0.584 | 0.750 | 1.170 |
| 6.6 | 0.532 | 0.564 | 0.660 | 0.856 | 1.497 |
| 12.0 | 0.600 | 0.601 | 0.757 | 0.999 | 1.971 |
| 18.0 | 0.698 | 0.613 | 0.921 | 1.122 | 2.560 |
| 24.0 | 0.795 | 0.711 | 1.008 | 1.271 | 3.049 |
| 30.0 | 0.870 | 0.709 | 1.122 | 1.393 | 3.567 |
| 36.0 | 0.966 | 0.755 | 1.225 | 1.514 | 4.012 |
| 42.0 | 0.954 | 0.817 | 1.342 | 1.608 | 4.644 |
| 48.0 | 1.066 | 0.857 | 1.468 | 1.757 | 4.956 |

The Nernst–Einstein conductivity is σ = n q² D / kT, which takes the ions to move independently. The second conductivity uses the displacement of all the ions together over 5 ps, which includes their correlations but is noisier, and counts hops that are later undone. Where under two ions went beyond 6 Å, the motion may be only local, and both are upper limits.

| T (K) | Hops | Ions beyond 2 Å | Beyond 6 Å | Other atoms moved (%) | D (cm²/s) | Principal values of D (cm²/s) | σ, independent (S/cm) | σ, together (S/cm) |
| --- | --- | --- | --- | --- | --- | --- | --- | --- |
| 490 | 44 | 15 | 0 | 0 | at most 2.06e-7 ± 5.15e-8 | 3.07e-7, 2.90e-7, 2.22e-8 | 2.02e-2 | 1.08e-1 ± 1.32e-2 |
| 530 | 38 | 10 | 0 | 0 | at most 1.21e-7 ± 2.91e-8 | 1.53e-7, 1.29e-7, 8.19e-8 | 1.09e-2 | 1.86e-1 ± 3.24e-2 |
| 580 | 51 | 24 | 0 | 3 | at most 3.16e-7 ± 6.45e-8 | 4.33e-7, 3.26e-7, 1.91e-7 | 2.59e-2 | 1.61e-1 ± 3.47e-2 |
| 630 | 73 | 29 | 0 | 0 | at most 3.46e-7 ± 7.54e-8 | 4.66e-7, 3.82e-7, 1.91e-7 | 2.60e-2 | 2.12e-1 ± 4.80e-2 |
| 680 | 132 | 80 | 2 | 38 | not given |  |  |  |

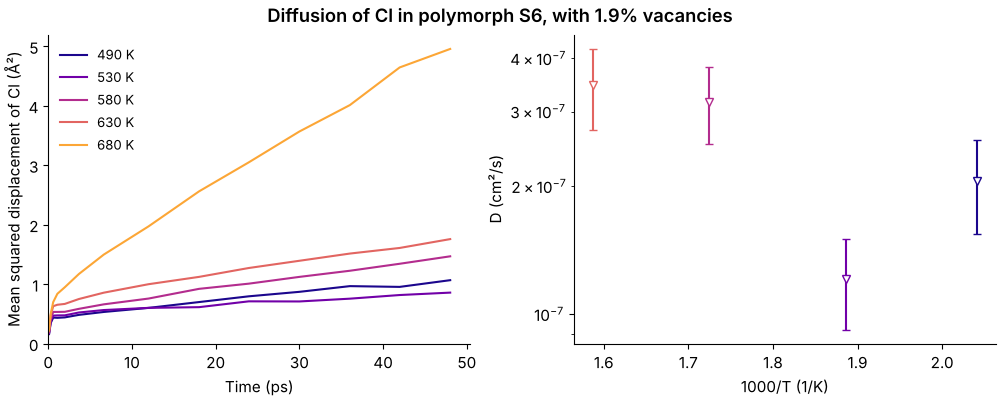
The mean squared displacement of Cl in polymorph S6 with 1.9% of its sites empty, and its diffusion coefficient against inverse temperature in the runs with a resolved D and an intact framework. Open triangles are upper limits, from runs in which under two ions went 6 Å, and no line is fitted to them.

At 630 K the slope is 0.02077 Å²/ps, so D = 0.02077/6 Å²/ps = 3.46 × 10⁻⁷ cm²/s. There n = 157/6175 Å³ = 2.54 × 10²² cm⁻³, q = e and kT = 0.0543 eV. So σ = 2.54 × 10²² × 1.602 × 10⁻¹⁹ × 3.46 × 10⁻⁷ / 0.0543 = 2.60 × 10⁻² S/cm.

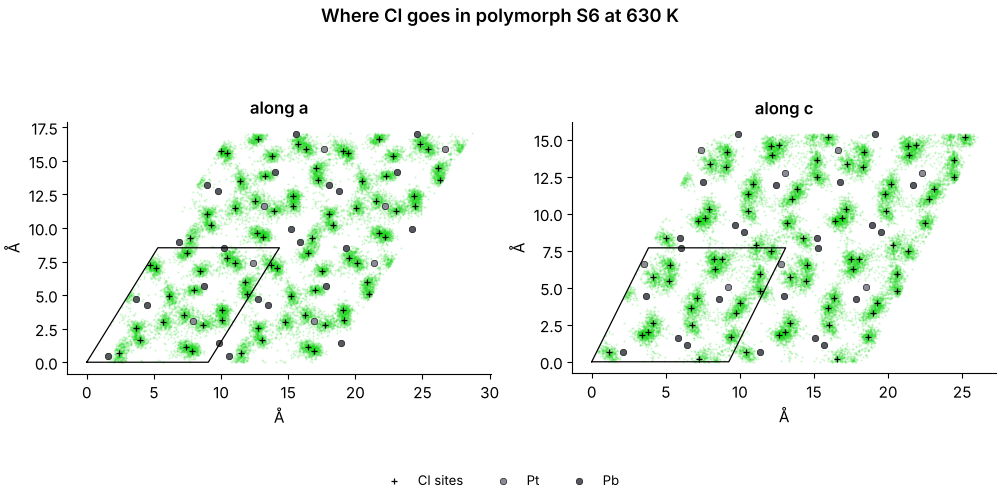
The positions that Cl took in polymorph S6 at 630 K (small dots), from 41 frames folded into one cell and repeated. Crosses are its sites at rest, and circles the other atoms.

With 3 vacancies on 160 Cl sites (1.9%), Cl has a D of at most 3.5 × 10⁻⁷ cm²/s at 630 K, which by Nernst and Einstein is a conductivity of at most 2.6 × 10⁻² S/cm. Under three of the runs that count showed ions travelling beyond 6 Å, which is too few for an activation energy. In no run that counts did two ions go beyond 6 Å, so transport over long distances wasn't shown, and the conductivity may be only an upper limit. The number of vacancies was chosen and not calculated, and an undoped crystal would usually have far fewer and conduct less.

## NMR shieldings of PtPb3Cl10, polymorph S6

A magnetic field drives currents in the electrons, whose own field at a nucleus is −σB. The shielding tensor σ has principal values σ₁₁ ≤ σ₂₂ ≤ σ₃₃. Their mean is the isotropic shielding, which places a line under fast spinning. The span σ₃₃ − σ₁₁ and the skew, 3(mean − σ₂₂)/span, give the shape of a powder's line at rest. A spectrum shows shifts and not shieldings, δ = σ(reference) − σ, so each reference here is calculated too.

VASP finds the currents by linear response with gauge-including projectors (GIPAW), at a cutoff of 600 eV and with scalar relativity. It has that response neither for hybrids nor with the kinetic-energy density, so the functional is r²SCAN-L, the form of r²SCAN that takes the density's Laplacian in its place, on the structures as r²SCAN+rVV10 relaxed them. Its gaps are too narrow, which tends to stretch the differences between sites. The k-meshes are moved off Γ, which makes them converge faster, and each crystal is run on two. Their difference is the error bar, which leaves out the functional's error, vibrations and spin–orbit coupling. That last omission matters at and beside Pt, Pb.

VASP lists each atom's tensor without and with the field of the sample's own magnetisation. The first is used here, and that field is added for a sphere from the valence electrons' susceptibility, since spherical cores add nothing to another nucleus's isotropic shielding. VASP has two approximations to that susceptibility, and this is the one called vGv, whereas its own second column takes pGv. The tensors are then averaged over the crystal's symmetry, of which VASP may use only a part.

Polymorph S6 has the space group Cc and 28 atoms in its cell.

For reference, PtPbCl6 and PbCl2 are relaxed in the same way and put through the same calculation. They made up the lowest mixture of competing phases at 0 K in the learned potential of the structure search. DFT may favour another mixture, so a sample that split could hold other phases, with other spectra.

### PtPb3Cl10, polymorph S6

Within 0.02 Å its space group is Cc, and its cell of 28 atoms has these vectors in Å, which fix x, y and z: a₁ = (7.6950, -5.6396, 0.0000); a₂ = (7.6950, 5.6396, 0.0000); a₃ = (1.3265, -5.6396, 8.5816). Each atom's number in VASP's tables for this cell (a supercell has its own), its site and its fractional coordinates are:

```
  1 Cl1   0.47158 0.90750 0.09512
  2 Cl2   0.26528 0.90950 0.82508
  3 Cl3   0.73198 0.26753 0.79756
  4 Cl3   0.96997 0.52954 0.29756
  5 Cl4   0.23799 0.14208 0.63036
  6 Cl5   0.06069 0.53181 0.90897
  7 Cl2   0.58442 0.09036 0.32508
  8 Cl4   0.01172 0.86836 0.13036
  9 Cl6   0.40177 0.57937 0.86661
 10 Cl6   0.21276 0.26838 0.36661
 11 Cl7   0.52244 0.77522 0.34845
 12 Cl7   0.92677 0.87090 0.84845
 13 Cl8   0.72191 0.92199 0.57944
 14 Cl8   0.84254 0.30135 0.07944
 15 Cl1   0.31238 0.56670 0.59512
 16 Cl5   0.12284 0.96966 0.40897
 17 Cl9   0.34770 0.21323 0.95389
 18 Cl9   0.75934 0.30160 0.45389
 19 Cl10  0.39665 0.52052 0.19657
 20 Cl10  0.82395 0.59322 0.69657
 21 Pt1   0.15925 0.72362 0.86442
 22 Pt1   0.35921 0.02367 0.36442
 23 Pb1   0.49167 0.24418 0.66774
 24 Pb1   0.07644 0.15941 0.16774
 25 Pb2   0.05364 0.69985 0.49390
 26 Pb2   0.70595 0.54753 0.99390
 27 Pb3   0.64072 0.63942 0.55337
 28 Pb3   0.58605 0.19410 0.05337
```

| Site | Atoms in the cell | Neighbours (within 1.2 times either atom's nearest, as they are or scaled by covalent radii, with no atom but hydrogen between; a cation among anions lists only those) |
| --- | --- | --- |
| Cl1 | 2 | 1 Pt at 2.35 Å; 1 Pb at 3.11 Å |
| Cl2 | 2 | 1 Pt at 2.32 Å; 2 Pb at 3.13–3.18 Å; 1 Cl at 3.37 Å |
| Cl3 | 2 | 3 Pb at 2.78–3.15 Å; 1 Cl at 3.29 Å |
| Cl4 | 2 | 1 Pt at 2.31 Å; 1 Pb at 3.00 Å |
| Cl5 | 2 | 1 Pt at 2.34 Å; 1 Pb at 3.06 Å |
| Cl6 | 2 | 1 Pt at 2.32 Å; 1 Pb at 3.03 Å; 1 Cl at 3.29 Å |
| Cl7 | 2 | 1 Pt at 2.34 Å; 2 Pb at 3.13–3.16 Å |
| Cl8 | 2 | 3 Pb at 2.84–3.01 Å |
| Cl9 | 2 | 3 Pb at 2.81–2.88 Å; 1 Cl at 3.37 Å |
| Cl10 | 2 | 3 Pb at 2.73–2.98 Å |
| Pt1 | 2 | 6 Cl at 2.31–2.35 Å |
| Pb1 | 2 | 7 Cl at 2.81–3.15 Å |
| Pb2 | 2 | 7 Cl at 2.84–3.16 Å |
| Pb3 | 2 | 6 Cl at 2.73–3.18 Å |

The main mesh makes the crystal repeat after at least 21.4 Å, with 16 k-points. On it r²SCAN-L's least direct gap is 2.01 eV. VASP's susceptibility, in 10⁻⁶ cm³ per mole of cells, and its tensors, in ppm, are:

```
Approximate magnetic susceptibility, vGv (10^-6 cm^3/mole)
     1       -470.754131         -0.000000         -3.140206
     2         -0.000000       -461.963386          0.000000
     3         -2.993505          0.000000       -472.888553

CSA tensor (J. Mason, Solid State Nucl. Magn. Reson. 2, 285 (1993))
  for chemical shielding  (including the isotropic core contribution)
  BDIR labels direction of applied magnetic field (i.e. B0)
  For BDIR==1, B0 along x-axis, etc.
  Induced field listed along cartesian directions for each BDIR
 ------------------------------------------------------------------------------------------
                 EXCLUDING G=0 CONTRIBUTION              INCLUDING G=0 CONTRIBUTION
 ------------------------------------------------------------------------------------------
  ion  BDIR            X           Y           Z                X           Y           Z
          (   iso_shield        span        skew ) (   iso_shield        span        skew )
 ------------------------------------------------------------------------------------------
    1     1     724.7681      3.7426     34.6221         736.8784      3.7426     34.6589
          2       1.9233    740.1397      0.3457           1.9233    752.0657      0.3457
          3      27.0204    -11.5751    849.8799          27.0599    -11.5751    862.0334
          (     771.5959    140.3766      0.6615 ) (     783.6592    140.4539      0.6639 )
    2     1     834.0711     65.5985    -11.5810         846.1814     65.5985    -11.5442
          2      41.9599    708.0921     -8.4075          41.9599    720.0181     -8.4075
          3     -39.2892     21.9247    684.6819         -39.2497     21.9247    696.8354
          (     742.2817    186.8565      0.6715 ) (     754.3450    186.8427      0.6724 )
    3     1     620.3963      8.2803     47.3587         632.5066      8.2803     47.3955
          2      12.2074    655.1171     32.5719          12.2074    667.0430     32.5719
          3      32.4090      5.0524    594.2992          32.4485      5.0524    606.4526
          (     623.2708    107.8281     -0.2759 ) (     635.3341    107.7535     -0.2760 )
    4     1     620.3963     -8.2803     47.3587         632.5066     -8.2803     47.3955
          2     -12.2074    655.1171    -32.5719         -12.2074    667.0430    -32.5719
          3      32.4090     -5.0524    594.2992          32.4485     -5.0524    606.4526
          (     623.2708    107.8281     -0.2759 ) (     635.3341    107.7535     -0.2760 )
    5     1     662.2632    -50.4532     29.5627         674.3735    -50.4532     29.5995
          2     -37.2943    591.3571    -10.0960         -37.2943    603.2831    -10.0960
          3      17.7344    -15.0373    827.2060          17.7739    -15.0373    839.3594
          (     693.6088    261.6245      0.1743 ) (     705.6720    261.8271      0.1741 )
    6     1     825.1756     95.0769    -42.9379         837.2859     95.0769    -42.9011
          2      37.7641    702.3742     11.7061          37.7641    714.3002     11.7061
          3     -14.7621      3.0677    631.9759         -14.7226      3.0677    644.1294
          (     719.8419    233.7721      0.5126 ) (     731.9052    233.6975      0.5140 )
    7     1     834.0711    -65.5985    -11.5810         846.1814    -65.5985    -11.5442
          2     -41.9599    708.0921      8.4075         -41.9599    720.0181      8.4075
          3     -39.2892    -21.9247    684.6819         -39.2497    -21.9247    696.8354
          (     742.2817    186.8565      0.6715 ) (     754.3450    186.8427      0.6724 )
    8     1     662.2632     50.4532     29.5627         674.3735     50.4532     29.5995
          2      37.2943    591.3571     10.0960          37.2943    603.2831     10.0960
          3      17.7344     15.0373    827.2060          17.7739     15.0373    839.3594
          (     693.6088    261.6245      0.1743 ) (     705.6720    261.8271      0.1741 )
    9     1     680.1855    -48.5843     19.2093         692.2958    -48.5843     19.2462
          2     -32.6331    845.5885     40.2627         -32.6331    857.5145     40.2627
          3      27.4537      9.1672    634.0524          27.4933      9.1672    646.2059
          (     719.9421    239.1341      0.4298 ) (     732.0054    238.9601      0.4291 )
   10     1     680.1855     48.5843     19.2093         692.2958     48.5843     19.2462
          2      32.6331    845.5885    -40.2627          32.6331    857.5145    -40.2627
          3      27.4537     -9.1672    634.0524          27.4933     -9.1672    646.2059
          (     719.9421    239.1341      0.4298 ) (     732.0054    238.9601      0.4291 )
   11     1     744.1919     47.5763     35.4498         756.3023     47.5763     35.4866
          2      35.3006    857.3875     27.0506          35.3006    869.3135     27.0506
          3       1.4571      9.5558    744.6317           1.4966      9.5558    756.7852
          (     782.0704    152.1752      0.6668 ) (     794.1336    152.0482      0.6656 )
   12     1     744.1919    -47.5763     35.4498         756.3023    -47.5763     35.4866
          2     -35.3006    857.3875    -27.0506         -35.3006    869.3135    -27.0506
          3       1.4571     -9.5558    744.6317           1.4966     -9.5558    756.7852
          (     782.0704    152.1752      0.6668 ) (     794.1336    152.0482      0.6656 )
   13     1     714.2547     15.0529      5.5805         726.3651     15.0529      5.6173
          2      18.8376    789.6374     31.1184          18.8376    801.5633     31.1184
          3      12.1105     25.6206    686.3947          12.1500     25.6206    698.5482
          (     730.0956    122.3890      0.4723 ) (     742.1589    122.2101      0.4719 )
   14     1     714.2547    -15.0529      5.5805         726.3651    -15.0529      5.6173
          2     -18.8376    789.6374    -31.1184         -18.8376    801.5633    -31.1184
          3      12.1105    -25.6206    686.3947          12.1500    -25.6206    698.5482
          (     730.0956    122.3890      0.4723 ) (     742.1589    122.2101      0.4719 )
   15     1     724.7681     -3.7426     34.6221         736.8784     -3.7426     34.6589
          2      -1.9233    740.1397     -0.3457          -1.9233    752.0657     -0.3457
          3      27.0204     11.5751    849.8799          27.0599     11.5751    862.0334
          (     771.5959    140.3766      0.6615 ) (     783.6592    140.4539      0.6639 )
   16     1     825.1756    -95.0769    -42.9379         837.2859    -95.0769    -42.9011
          2     -37.7641    702.3742    -11.7061         -37.7641    714.3002    -11.7061
          3     -14.7621     -3.0677    631.9759         -14.7226     -3.0677    644.1294
          (     719.8419    233.7721      0.5126 ) (     731.9052    233.6975      0.5140 )
   17     1     675.8733    -21.3935     -4.4170         687.9836    -21.3935     -4.3802
          2     -10.8611    749.3559    -14.1501         -10.8611    761.2819    -14.1501
          3      -9.0678    -27.9432    719.3220          -9.0283    -27.9432    731.4755
          (     714.8504     91.8872      0.0610 ) (     726.9137     91.7440      0.0600 )
   18     1     675.8733     21.3935     -4.4170         687.9836     21.3935     -4.3802
          2      10.8611    749.3559     14.1501          10.8611    761.2819     14.1501
          3      -9.0678     27.9432    719.3220          -9.0283     27.9432    731.4755
          (     714.8504     91.8872      0.0610 ) (     726.9137     91.7440      0.0600 )
   19     1     676.2494     33.4331    -15.3583         688.3598     33.4331    -15.3215
          2      25.2956    672.2430      0.9971          25.2956    684.1690      0.9971
          3     -17.4051      2.6516    665.5494         -17.3655      2.6516    677.7028
          (     671.3473     68.0664      0.1129 ) (     683.4105     68.0206      0.1119 )
   20     1     676.2494    -33.4331    -15.3583         688.3598    -33.4331    -15.3215
          2     -25.2956    672.2430     -0.9971         -25.2956    684.1690     -0.9971
          3     -17.4051     -2.6516    665.5494         -17.3655     -2.6516    677.7028
          (     671.3473     68.0664      0.1129 ) (     683.4105     68.0206      0.1119 )
   21     1    -877.1710   -172.6853    164.1213        -865.0607   -172.6853    164.1581
          2     -69.5041   -738.9448    101.3324         -69.5041   -727.0188    101.3324
          3     225.3720     32.8567   -781.1363         225.4115     32.8567   -768.9828
          (    -799.0840    462.1803     -0.6994 ) (    -787.0208    462.2633     -0.6987 )
   22     1    -877.1710    172.6853    164.1213        -865.0607    172.6853    164.1581
          2      69.5041   -738.9448   -101.3324          69.5041   -727.0188   -101.3324
          3     225.3720    -32.8567   -781.1363         225.4115    -32.8567   -768.9828
          (    -799.0840    462.1803     -0.6994 ) (    -787.0208    462.2633     -0.6987 )
   23     1    8481.0134     71.8045   -127.6325        8493.1238     71.8045   -127.5957
          2      99.1524   8372.3057     -5.7818          99.1524   8384.2316     -5.7818
          3     -98.1823    -24.3178   8424.0207         -98.1428    -24.3178   8436.1742
          (    8425.7799    294.1130      0.4729 ) (    8437.8432    294.1149      0.4730 )
   24     1    8481.0134    -71.8045   -127.6325        8493.1238    -71.8045   -127.5957
          2     -99.1524   8372.3057      5.7818         -99.1524   8384.2316      5.7818
          3     -98.1823     24.3178   8424.0207         -98.1428     24.3178   8436.1742
          (    8425.7799    294.1130      0.4729 ) (    8437.8432    294.1149      0.4730 )
   25     1    8232.3511     -3.1404     60.8935        8244.4614     -3.1404     60.9303
          2    -112.7215   8362.5091    -45.8238        -112.7215   8374.4351    -45.8238
          3      27.7205    -49.3293   8172.1587          27.7600    -49.3293   8184.3122
          (    8255.6730    253.3085      0.4341 ) (    8267.7362    253.1670      0.4339 )
   26     1    8232.3511      3.1404     60.8935        8244.4614      3.1404     60.9303
          2     112.7215   8362.5091     45.8238         112.7215   8374.4351     45.8238
          3      27.7205     49.3293   8172.1587          27.7600     49.3293   8184.3122
          (    8255.6730    253.3085      0.4341 ) (    8267.7362    253.1670      0.4339 )
   27     1    8076.0415   -187.9875     66.3749        8088.1519   -187.9875     66.4117
          2    -206.8496   8383.9665      5.5086        -206.8496   8395.8925      5.5086
          3      91.2221      9.4357   8233.9388          91.2616      9.4357   8246.0922
          (    8231.3156    524.0762     -0.1115 ) (    8243.3789    523.9821     -0.1121 )
   28     1    8076.0415    187.9875     66.3749        8088.1519    187.9875     66.4117
          2     206.8496   8383.9665     -5.5086         206.8496   8395.8925     -5.5086
          3      91.2221     -9.4357   8233.9388          91.2616     -9.4357   8246.0922
          (    8231.3156    524.0762     -0.1115 ) (    8243.3789    523.9821     -0.1121 )
```

The susceptibility's mean is -468.5. For a cell of 744.8 Å³ that is -1.045×10⁻⁶ by volume, so the sample's own field adds −(8π/3) × (-1.045) = 8.75 ppm. Atom 1's tensor without that term has the diagonal 724.77, 740.14, 849.88, whose mean is 771.60. With the term, and averaged over like atoms, Cl1 has 780.35 ppm. Like atoms differ by at most 0.00 ppm before they are averaged.

| Site | σ₁₁ | σ₂₂ | σ₃₃ | Isotropic |
| --- | --- | --- | --- | --- |
| Cl1 | 725.6 | 749.3 | 866.1 | 780.3 |
| Cl2 | 678.6 | 709.2 | 865.4 | 751.0 |
| Cl3 | 573.2 | 641.9 | 681.0 | 632.0 |
| Cl4 | 579.1 | 687.2 | 840.9 | 702.4 |
| Cl5 | 631.8 | 688.6 | 865.5 | 728.6 |
| Cl6 | 626.3 | 694.5 | 865.3 | 728.7 |
| Cl7 | 731.6 | 757.1 | 883.7 | 790.8 |
| Cl8 | 687.3 | 719.6 | 809.6 | 738.8 |
| Cl9 | 678.7 | 721.8 | 770.4 | 723.6 |
| Cl10 | 647.4 | 677.6 | 715.4 | 680.1 |
| Pt1 | -1075.3 | -682.7 | -613.0 | -790.3 |
| Pb1 | 8310.7 | 8388.2 | 8604.8 | 8434.5 |
| Pb2 | 8156.1 | 8227.8 | 8409.3 | 8264.4 |
| Pb3 | 7968.3 | 8259.6 | 8492.3 | 8240.1 |

The coarser mesh makes the crystal repeat after at least 12.5 Å, with 8 k-points. On it r²SCAN-L's least direct gap is 2.02 eV. VASP's susceptibility, in 10⁻⁶ cm³ per mole of cells, and its tensors, in ppm, are:

```
Approximate magnetic susceptibility, vGv (10^-6 cm^3/mole)
     1       -472.819233         -0.000000         -0.553715
     2         -0.000000       -501.495983          0.000000
     3         -0.230267          0.000000       -475.448073

CSA tensor (J. Mason, Solid State Nucl. Magn. Reson. 2, 285 (1993))
  for chemical shielding  (including the isotropic core contribution)
  BDIR labels direction of applied magnetic field (i.e. B0)
  For BDIR==1, B0 along x-axis, etc.
  Induced field listed along cartesian directions for each BDIR
 ------------------------------------------------------------------------------------------
                 EXCLUDING G=0 CONTRIBUTION              INCLUDING G=0 CONTRIBUTION
 ------------------------------------------------------------------------------------------
  ion  BDIR            X           Y           Z                X           Y           Z
          (   iso_shield        span        skew ) (   iso_shield        span        skew )
 ------------------------------------------------------------------------------------------
    1     1     743.8759      4.2788     31.4977         756.0039      4.2788     31.4906
          2     -20.8664    734.1096    -14.1140         -20.8664    746.8282    -14.1140
          3      -0.4613    -14.5721    850.3406          -0.4727    -14.5721    862.5145
          (     776.1087    125.3830      0.7524 ) (     788.4489    124.9689      0.7571 )
    2     1     828.5053     22.2441    -68.6313         840.6333     22.2441    -68.6383
          2      56.5136    743.6083     49.6767          56.5136    756.3270     49.6767
          3     -36.1239     50.2861    714.5270         -36.1354     50.2861    726.7009
          (     762.2136    200.3147     -0.2832 ) (     774.5537    200.1419     -0.2861 )
    3     1     631.7026     -5.7311     28.0132         643.8305     -5.7311     28.0062
          2       9.3990    660.4676     39.3098           9.3990    673.1862     39.3098
          3      21.8549     20.5526    610.7839          21.8434     20.5526    622.9578
          (     634.3180     92.2651     -0.1453 ) (     646.6582     92.5819     -0.1418 )
    4     1     631.7026      5.7311     28.0132         643.8305      5.7311     28.0062
          2      -9.3990    660.4676    -39.3098          -9.3990    673.1862    -39.3098
          3      21.8549    -20.5526    610.7839          21.8434    -20.5526    622.9578
          (     634.3180     92.2651     -0.1453 ) (     646.6582     92.5819     -0.1418 )
    5     1     658.9912    -19.3024      7.5382         671.1191    -19.3024      7.5312
          2    -116.6588    441.3289    -36.4955        -116.6588    454.0475    -36.4955
          3      22.2849    -33.1496    833.3998          22.2735    -33.1496    845.5737
          (     644.5733    419.2875     -0.2173 ) (     656.9135    418.7919     -0.2163 )
    6     1     823.2827    107.4556    -49.6586         835.4106    107.4556    -49.6657
          2      12.5119    731.6093     -7.6475          12.5119    744.3279     -7.6475
          3     -22.8178     -1.9204    634.0086         -22.8293     -1.9204    646.1825
          (     729.6335    231.4324      0.3357 ) (     741.9737    231.5012      0.3321 )
    7     1     828.5053    -22.2441    -68.6313         840.6333    -22.2441    -68.6383
          2     -56.5136    743.6083    -49.6767         -56.5136    756.3270    -49.6767
          3     -36.1239    -50.2861    714.5270         -36.1354    -50.2861    726.7009
          (     762.2136    200.3147     -0.2832 ) (     774.5537    200.1419     -0.2861 )
    8     1     658.9912     19.3024      7.5382         671.1191     19.3024      7.5312
          2     116.6588    441.3289     36.4955         116.6588    454.0475     36.4955
          3      22.2849     33.1496    833.3998          22.2735     33.1496    845.5737
          (     644.5733    419.2875     -0.2173 ) (     656.9135    418.7919     -0.2163 )
    9     1     687.3741    -46.3869     17.9452         699.5020    -46.3869     17.9382
          2     -20.2457    851.3183     30.6902         -20.2457    864.0370     30.6902
          3      21.4186      7.6733    619.3088          21.4071      7.6733    631.4827
          (     719.3337    247.9481      0.3746 ) (     731.6739    248.4625      0.3762 )
   10     1     687.3741     46.3869     17.9452         699.5020     46.3869     17.9382
          2      20.2457    851.3183    -30.6902          20.2457    864.0370    -30.6902
          3      21.4186     -7.6733    619.3088          21.4071     -7.6733    631.4827
          (     719.3337    247.9481      0.3746 ) (     731.6739    248.4625      0.3762 )
   11     1     728.7464     22.1488     49.7485         740.8744     22.1488     49.7414
          2       8.4620    823.2699     36.9573           8.4620    835.9885     36.9573
          3      16.4665     39.5125    732.0724          16.4551     39.5125    744.2463
          (     761.3629    148.1511      0.3156 ) (     773.7031    148.5867      0.3168 )
   12     1     728.7464    -22.1488     49.7485         740.8744    -22.1488     49.7414
          2      -8.4620    823.2699    -36.9573          -8.4620    835.9885    -36.9573
          3      16.4665    -39.5125    732.0724          16.4551    -39.5125    744.2463
          (     761.3629    148.1511      0.3156 ) (     773.7031    148.5867      0.3168 )
   13     1     714.3065     14.6772    -19.4681         726.4344     14.6772    -19.4751
          2      28.2152    808.5998     40.2673          28.2152    821.3185     40.2673
          3      14.2516     25.0964    703.9672          14.2401     25.0964    716.1411
          (     742.2912    130.6004      0.6470 ) (     754.6313    131.0483      0.6493 )
   14     1     714.3065    -14.6772    -19.4681         726.4344    -14.6772    -19.4751
          2     -28.2152    808.5998    -40.2673         -28.2152    821.3185    -40.2673
          3      14.2516    -25.0964    703.9672          14.2401    -25.0964    716.1411
          (     742.2912    130.6004      0.6470 ) (     754.6313    131.0483      0.6493 )
   15     1     743.8759     -4.2788     31.4977         756.0039     -4.2788     31.4906
          2      20.8664    734.1096     14.1140          20.8664    746.8282     14.1140
          3      -0.4613     14.5721    850.3406          -0.4727     14.5721    862.5145
          (     776.1087    125.3830      0.7524 ) (     788.4489    124.9689      0.7571 )
   16     1     823.2827   -107.4556    -49.6586         835.4106   -107.4556    -49.6657
          2     -12.5119    731.6093      7.6475         -12.5119    744.3279      7.6475
          3     -22.8178      1.9204    634.0086         -22.8293      1.9204    646.1825
          (     729.6335    231.4324      0.3357 ) (     741.9737    231.5012      0.3321 )
   17     1     679.0756    -22.6442     -5.1791         691.2036    -22.6442     -5.1862
          2     -44.2915    713.8207     -3.8283         -44.2915    726.5394     -3.8283
          3      -3.1153    -24.4512    717.3165          -3.1268    -24.4512    729.4904
          (     703.4043     82.2879     -0.4024 ) (     715.7445     82.5058     -0.3969 )
   18     1     679.0756     22.6442     -5.1791         691.2036     22.6442     -5.1862
          2      44.2915    713.8207      3.8283          44.2915    726.5394      3.8283
          3      -3.1153     24.4512    717.3165          -3.1268     24.4512    729.4904
          (     703.4043     82.2879     -0.4024 ) (     715.7445     82.5058     -0.3969 )
   19     1     674.4667     47.2669     -0.0278         686.5946     47.2669     -0.0349
          2      32.4376    666.6528    -16.4991          32.4376    679.3715    -16.4991
          3     -14.0770     -3.3995    652.6506         -14.0884     -3.3995    664.8245
          (     664.5900     82.7758      0.5059 ) (     676.9302     82.7102      0.5126 )
   20     1     674.4667    -47.2669     -0.0278         686.5946    -47.2669     -0.0349
          2     -32.4376    666.6528     16.4991         -32.4376    679.3715     16.4991
          3     -14.0770      3.3995    652.6506         -14.0884      3.3995    664.8245
          (     664.5900     82.7758      0.5059 ) (     676.9302     82.7102      0.5126 )
   21     1    -886.1174   -140.9948    330.5281        -873.9894   -140.9948    330.5211
          2    -116.5248   -648.7334    107.5738        -116.5248   -636.0147    107.5738
          3     234.7197     16.8015   -904.5228         234.7082     16.8015   -892.3489
          (    -813.1245    643.8804     -0.7021 ) (    -800.7844    644.0905     -0.7023 )
   22     1    -886.1174    140.9948    330.5281        -873.9894    140.9948    330.5211
          2     116.5248   -648.7334   -107.5738         116.5248   -636.0147   -107.5738
          3     234.7197    -16.8015   -904.5228         234.7082    -16.8015   -892.3489
          (    -813.1245    643.8804     -0.7021 ) (    -800.7844    644.0905     -0.7023 )
   23     1    8482.0850     69.4999   -142.0147        8494.2129     69.4999   -142.0218
          2      96.3542   8363.8697     -8.5663          96.3542   8376.5883     -8.5663
          3     -91.7704    -28.7491   8436.8625         -91.7818    -28.7491   8449.0364
          (    8427.6057    299.8603      0.5125 ) (    8439.9459    299.6614      0.5121 )
   24     1    8482.0850    -69.4999   -142.0147        8494.2129    -69.4999   -142.0218
          2     -96.3542   8363.8697      8.5663         -96.3542   8376.5883      8.5663
          3     -91.7704     28.7491   8436.8625         -91.7818     28.7491   8449.0364
          (    8427.6057    299.8603      0.5125 ) (    8439.9459    299.6614      0.5121 )
   25     1    8228.9598      4.7164     57.2213        8241.0877      4.7164     57.2143
          2    -119.9094   8385.7507    -44.0710        -119.9094   8398.4694    -44.0710
          3      41.7789    -56.1160   8162.3506          41.7675    -56.1160   8174.5245
          (    8259.0204    285.7540      0.3867 ) (    8271.3605    286.1963      0.3874 )
   26     1    8228.9598     -4.7164     57.2213        8241.0877     -4.7164     57.2143
          2     119.9094   8385.7507     44.0710         119.9094   8398.4694     44.0710
          3      41.7789     56.1160   8162.3506          41.7675     56.1160   8174.5245
          (    8259.0204    285.7540      0.3867 ) (    8271.3605    286.1963      0.3874 )
   27     1    8074.0506   -184.0638     62.3054        8086.1786   -184.0638     62.2984
          2    -209.7531   8352.0980    -14.3337        -209.7531   8364.8167    -14.3337
          3      91.4502      7.2196   8248.7560          91.4388      7.2196   8260.9298
          (    8224.9682    504.7252     -0.1893 ) (    8237.3084    505.0462     -0.1884 )
   28     1    8074.0506    184.0638     62.3054        8086.1786    184.0638     62.2984
          2     209.7531   8352.0980     14.3337         209.7531   8364.8167     14.3337
          3      91.4502     -7.2196   8248.7560          91.4388     -7.2196   8260.9298
          (    8224.9682    504.7252     -0.1893 ) (    8237.3084    505.0462     -0.1884 )
```

The susceptibility's mean is -483.3. For a cell of 744.8 Å³ that is -1.077×10⁻⁶ by volume, so the sample's own field adds −(8π/3) × (-1.077) = 9.03 ppm. Atom 1's tensor without that term has the diagonal 743.88, 734.11, 850.34, whose mean is 776.11. With the term, and averaged over like atoms, Cl1 has 785.13 ppm. Like atoms differ by at most 0.00 ppm before they are averaged.

| Site | σ₁₁ | σ₂₂ | σ₃₃ | Isotropic |
| --- | --- | --- | --- | --- |
| Cl1 | 738.4 | 753.6 | 863.4 | 785.1 |
| Cl2 | 661.6 | 790.3 | 861.8 | 771.2 |
| Cl3 | 594.9 | 647.7 | 687.4 | 643.3 |
| Cl4 | 429.1 | 683.8 | 847.9 | 653.6 |
| Cl5 | 635.7 | 713.0 | 867.2 | 738.7 |
| Cl6 | 619.7 | 697.2 | 868.1 | 728.4 |
| Cl7 | 703.9 | 754.7 | 852.5 | 770.4 |
| Cl8 | 700.0 | 723.0 | 831.0 | 751.3 |
| Cl9 | 665.7 | 723.4 | 748.2 | 712.4 |
| Cl10 | 639.3 | 659.5 | 722.0 | 673.6 |
| Pt1 | -1201.5 | -653.3 | -557.4 | -804.1 |
| Pb1 | 8312.4 | 8385.5 | 8612.0 | 8436.6 |
| Pb2 | 8143.4 | 8231.1 | 8429.6 | 8268.0 |
| Pb3 | 7965.6 | 8265.7 | 8470.6 | 8234.0 |

| Site | Atoms | Isotropic shielding (ppm) | Span (ppm) | Skew |
| --- | --- | --- | --- | --- |
| Cl1 | 2 | 780.3 ± 4.8 | 140.5 ± 15.4 | +0.66 |
| Cl2 | 2 | 751.0 ± 20.2 | 186.8 ± 13.3 | +0.67 |
| Cl3 | 2 | 632.0 ± 11.3 | 107.8 ± 15.2 | -0.28 |
| Cl4 | 2 | 702.4 ± 48.8 | 261.8 ± 157.0 | +0.17 |
| Cl5 | 2 | 728.6 ± 10.1 | 233.7 ± 2.2 | +0.51 |
| Cl6 | 2 | 728.7 ± 0.3 | 239.0 ± 9.4 | +0.43 |
| Cl7 | 2 | 790.8 ± 20.4 | 152.1 ± 3.5 | +0.67 |
| Cl8 | 2 | 738.8 ± 12.5 | 122.2 ± 8.8 | +0.47 |
| Cl9 | 2 | 723.6 ± 11.2 | 91.8 ± 9.3 | +0.06 |
| Cl10 | 2 | 680.1 ± 6.5 | 68.0 ± 14.7 | +0.11 |
| Pt1 | 2 | -790.3 ± 13.8 | 462.3 ± 181.8 | -0.70 |
| Pb1 | 2 | 8434.5 ± 2.1 | 294.1 ± 5.6 | +0.47 |
| Pb2 | 2 | 8264.4 ± 3.6 | 253.2 ± 33.0 | +0.43 |
| Pb3 | 2 | 8240.1 ± 6.1 | 524.0 ± 19.0 | -0.11 |

### PtPbCl6, a competing phase

Within 0.02 Å its space group is P-1, and its cell of 16 atoms has these vectors in Å, which fix x, y and z: a₁ = (6.3639, 0.0000, 0.0000); a₂ = (0.2794, 6.5663, 0.0000); a₃ = (0.0494, 0.0334, 9.7647). Each atom's number in VASP's tables for this cell (a supercell has its own), its site and its fractional coordinates are:

```
  1 Cl1   0.70491 0.82452 0.43688
  2 Cl1   0.29509 0.17548 0.56312
  3 Cl2   0.67907 0.79123 0.05404
  4 Cl2   0.32093 0.20877 0.94596
  5 Cl3   0.10527 0.00468 0.27078
  6 Cl3   0.89473 0.99532 0.72922
  7 Cl4   0.43443 0.45193 0.23246
  8 Cl4   0.56557 0.54807 0.76754
  9 Cl5   0.80924 0.30132 0.02245
 10 Cl5   0.19076 0.69868 0.97755
 11 Cl6   0.18921 0.69140 0.52218
 12 Cl6   0.81079 0.30859 0.47782
 13 Pt1   0.00000 0.00000 0.50000
 14 Pt2   0.50000 0.50000 0.00000
 15 Pb1   0.96883 0.59027 0.24661
 16 Pb1   0.03117 0.40973 0.75339
```

| Site | Atoms in the cell | Neighbours (within 1.2 times either atom's nearest, as they are or scaled by covalent radii, with no atom but hydrogen between; a cation among anions lists only those) |
| --- | --- | --- |
| Cl1 | 2 | 1 Pt at 2.33 Å; 1 Pb at 2.90 Å |
| Cl2 | 2 | 1 Pt at 2.33 Å; 1 Pb at 2.91 Å |
| Cl3 | 2 | 1 Pt at 2.33 Å; 1 Pb at 2.90 Å |
| Cl4 | 2 | 1 Pt at 2.33 Å; 1 Pb at 3.06 Å |
| Cl5 | 2 | 1 Pt at 2.33 Å; 2 Pb at 3.07–3.11 Å |
| Cl6 | 2 | 1 Pt at 2.32 Å; 2 Pb at 3.10–3.13 Å |
| Pt1 | 1 | 6 Cl at 2.32–2.33 Å |
| Pt2 | 1 | 6 Cl at 2.33–2.33 Å |
| Pb1 | 2 | 8 Cl at 2.90–3.13 Å |

The main mesh makes the crystal repeat after at least 25.5 Å, with 48 k-points. On it r²SCAN-L's least direct gap is 1.94 eV. VASP's susceptibility, in 10⁻⁶ cm³ per mole of cells, and its tensors, in ppm, are:

```
Approximate magnetic susceptibility, vGv (10^-6 cm^3/mole)
     1       -273.024203         -0.137284         -1.236104
     2         -0.944069       -272.638510         -1.132535
     3         -1.052934         -0.891108       -270.367925

CSA tensor (J. Mason, Solid State Nucl. Magn. Reson. 2, 285 (1993))
  for chemical shielding  (including the isotropic core contribution)
  BDIR labels direction of applied magnetic field (i.e. B0)
  For BDIR==1, B0 along x-axis, etc.
  Induced field listed along cartesian directions for each BDIR
 ------------------------------------------------------------------------------------------
                 EXCLUDING G=0 CONTRIBUTION              INCLUDING G=0 CONTRIBUTION
 ------------------------------------------------------------------------------------------
  ion  BDIR            X           Y           Z                X           Y           Z
          (   iso_shield        span        skew ) (   iso_shield        span        skew )
 ------------------------------------------------------------------------------------------
    1     1     726.4493     73.0168     24.9148         738.6868     73.0186     24.9379
          2      61.6071    688.7289     43.3841          61.6452    700.9581     43.3963
          3      -3.1349     28.8560    678.3389          -3.1131     28.8620    690.5267
          (     697.8390    159.5613      0.3293 ) (     710.0572    159.6103      0.3299 )
    2     1     726.4493     73.0168     24.9148         738.6868     73.0186     24.9379
          2      61.6071    688.7289     43.3841          61.6452    700.9581     43.3963
          3      -3.1349     28.8560    678.3389          -3.1131     28.8620    690.5267
          (     697.8390    159.5613      0.3293 ) (     710.0572    159.6103      0.3299 )
    3     1     702.0174     87.6230     32.5933         714.2549     87.6248     32.6163
          2      87.6700    769.5046     25.9948          87.7081    781.7338     26.0070
          3      11.0647     17.4578    700.0748          11.0866     17.4637    712.2626
          (     723.8656    195.1648      0.4599 ) (     736.0838    195.2076      0.4603 )
    4     1     702.0174     87.6230     32.5933         714.2549     87.6248     32.6163
          2      87.6700    769.5046     25.9948          87.7081    781.7338     26.0070
          3      11.0647     17.4578    700.0748          11.0866     17.4637    712.2626
          (     723.8656    195.1648      0.4599 ) (     736.0838    195.2076      0.4603 )
    5     1     697.8813      8.0050    -42.4306         710.1188      8.0068    -42.4076
          2       2.7621    685.1768      9.3405           2.8002    697.4060      9.3526
          3     -43.5448     32.2045    817.7503         -43.5229     32.2104    829.9382
          (     733.6028    161.7029      0.7177 ) (     745.8210    161.6683      0.7171 )
    6     1     697.8813      8.0050    -42.4306         710.1188      8.0068    -42.4076
          2       2.7621    685.1768      9.3405           2.8002    697.4060      9.3526
          3     -43.5448     32.2045    817.7503         -43.5229     32.2104    829.9382
          (     733.6028    161.7029      0.7177 ) (     745.8210    161.6683      0.7171 )
    7     1     682.5455     -4.7111    -26.6256         694.7830     -4.7093    -26.6026
          2     -25.2601    658.9763    -14.6240         -25.2221    671.2056    -14.6118
          3     -12.3608    -28.7523    810.5397         -12.3390    -28.7464    822.7276
          (     717.3538    168.9865      0.4968 ) (     729.5720    168.9166      0.4970 )
    8     1     682.5455     -4.7111    -26.6256         694.7830     -4.7093    -26.6026
          2     -25.2601    658.9763    -14.6240         -25.2221    671.2056    -14.6118
          3     -12.3608    -28.7523    810.5397         -12.3390    -28.7464    822.7276
          (     717.3538    168.9865      0.4968 ) (     729.5720    168.9166      0.4970 )
    9     1     793.3459    -28.0240     23.9933         805.5834    -28.0222     24.0164
          2     -44.9928    736.7912     -8.2041         -44.9548    749.0205     -8.1919
          3      15.6545     17.1375    756.0577          15.6763     17.1434    768.2455
          (     762.0649    100.8775      0.1830 ) (     774.2832    100.8739      0.1837 )
   10     1     793.3459    -28.0240     23.9933         805.5834    -28.0222     24.0164
          2     -44.9928    736.7912     -8.2041         -44.9548    749.0205     -8.1919
          3      15.6545     17.1375    756.0577          15.6763     17.1434    768.2455
          (     762.0649    100.8775      0.1830 ) (     774.2832    100.8739      0.1837 )
   11     1     701.1552    -41.4786    -47.5715         713.3927    -41.4768    -47.5484
          2     -26.6444    775.8127      0.0437         -26.6064    788.0420      0.0559
          3     -14.2713    -35.6399    706.6517         -14.2495    -35.6340    718.8396
          (     727.8732    128.7003     -0.1301 ) (     740.0914    128.6670     -0.1294 )
   12     1     701.1552    -41.4786    -47.5715         713.3927    -41.4768    -47.5484
          2     -26.6444    775.8127      0.0437         -26.6064    788.0420      0.0559
          3     -14.2713    -35.6399    706.6517         -14.2495    -35.6340    718.8396
          (     727.8732    128.7003     -0.1301 ) (     740.0914    128.6670     -0.1294 )
   13     1    -851.6566    -62.4764    -27.4026        -839.4191    -62.4746    -27.3795
          2     -96.9741   -614.3221     83.1423         -96.9361   -602.0929     83.1545
          3     -21.9656    208.0018   -919.4689         -21.9438    208.0077   -907.2810
          (    -795.1492    443.9750      0.5264 ) (    -782.9310    444.0061      0.5261 )
   14     1    -683.7780   -151.0800    161.0085        -671.5405   -151.0782    161.0316
          2      24.6994   -707.2694     63.2276          24.7375   -695.0401     63.2398
          3     172.9874     73.6836  -1000.9050         173.0092     73.6895   -988.7172
          (    -797.3174    491.4461     -0.6068 ) (    -785.0992    491.4952     -0.6069 )
   15     1    8482.1861   -157.4507    -32.0492        8494.4236   -157.4489    -32.0261
          2    -102.8365   8497.2028      7.2969        -102.7984   8509.4321      7.3091
          3      50.5121     32.5626   8305.1162          50.5339     32.5686   8317.3040
          (    8428.1683    322.1507      0.5778 ) (    8440.3866    322.1822      0.5773 )
   16     1    8482.1861   -157.4507    -32.0492        8494.4236   -157.4489    -32.0261
          2    -102.8365   8497.2028      7.2969        -102.7984   8509.4321      7.3091
          3      50.5121     32.5626   8305.1162          50.5339     32.5686   8317.3040
          (    8428.1683    322.1507      0.5778 ) (    8440.3866    322.1822      0.5773 )
```

The susceptibility's mean is -272.0. For a cell of 408.0 Å³ that is -1.107×10⁻⁶ by volume, so the sample's own field adds −(8π/3) × (-1.107) = 9.27 ppm. Atom 1's tensor without that term has the diagonal 726.45, 688.73, 678.34, whose mean is 697.84. With the term, and averaged over like atoms, Cl1 has 707.11 ppm. Like atoms differ by at most 0.00 ppm before they are averaged.

| Site | σ₁₁ | σ₂₂ | σ₃₃ | Isotropic |
| --- | --- | --- | --- | --- |
| Cl1 | 636.1 | 689.5 | 795.7 | 707.1 |
| Cl2 | 650.5 | 703.2 | 845.7 | 733.1 |
| Cl3 | 681.4 | 704.2 | 843.0 | 742.9 |
| Cl4 | 656.2 | 698.7 | 825.0 | 726.6 |
| Cl5 | 724.0 | 765.2 | 824.9 | 771.3 |
| Cl6 | 670.1 | 742.7 | 798.7 | 737.1 |
| Pt1 | -969.0 | -863.7 | -524.9 | -785.9 |
| Pt2 | -1083.5 | -688.6 | -592.0 | -788.0 |
| Pb1 | 8307.3 | 8375.5 | 8629.5 | 8437.4 |

The coarser mesh makes the crystal repeat after at least 19.1 Å, with 18 k-points. On it r²SCAN-L's least direct gap is 1.92 eV. VASP's susceptibility, in 10⁻⁶ cm³ per mole of cells, and its tensors, in ppm, are:

```
Approximate magnetic susceptibility, vGv (10^-6 cm^3/mole)
     1       -275.027110         -0.502078         -2.391285
     2         -0.227145       -274.745156         -0.410744
     3         -1.860276         -1.325440       -268.720924

CSA tensor (J. Mason, Solid State Nucl. Magn. Reson. 2, 285 (1993))
  for chemical shielding  (including the isotropic core contribution)
  BDIR labels direction of applied magnetic field (i.e. B0)
  For BDIR==1, B0 along x-axis, etc.
  Induced field listed along cartesian directions for each BDIR
 ------------------------------------------------------------------------------------------
                 EXCLUDING G=0 CONTRIBUTION              INCLUDING G=0 CONTRIBUTION
 ------------------------------------------------------------------------------------------
  ion  BDIR            X           Y           Z                X           Y           Z
          (   iso_shield        span        skew ) (   iso_shield        span        skew )
 ------------------------------------------------------------------------------------------
    1     1     732.0955     71.9128     24.3271         744.3956     71.9353     24.3944
          2      60.2402    690.4811     44.9360          60.2521    702.7787     44.9179
          3      -7.2568     27.7630    687.3784          -7.2069     27.7856    699.4912
          (     703.3183    158.2602      0.2419 ) (     715.5551    158.3114      0.2442 )
    2     1     732.0955     71.9128     24.3271         744.3956     71.9353     24.3944
          2      60.2402    690.4811     44.9360          60.2521    702.7787     44.9179
          3      -7.2568     27.7630    687.3784          -7.2069     27.7856    699.4912
          (     703.3183    158.2602      0.2419 ) (     715.5551    158.3114      0.2442 )
    3     1     703.6689     87.3578     32.9892         715.9689     87.3803     33.0565
          2      85.7335    770.4698     23.5934          85.7454    782.7675     23.5753
          3      10.7417     13.2176    709.9499          10.7916     13.2402    722.0627
          (     728.0295    192.5034      0.3614 ) (     740.2663    192.5541      0.3631 )
    4     1     703.6689     87.3578     32.9892         715.9689     87.3803     33.0565
          2      85.7335    770.4698     23.5934          85.7454    782.7675     23.5753
          3      10.7417     13.2176    709.9499          10.7916     13.2402    722.0627
          (     728.0295    192.5034      0.3614 ) (     740.2663    192.5541      0.3631 )
    5     1     696.9876      9.8387    -42.4082         709.2877      9.8612    -42.3410
          2       4.3174    685.7026      9.7653           4.3293    698.0003      9.7472
          3     -41.9978     31.8903    814.5437         -41.9479     31.9129    826.6565
          (     732.4113    159.8533      0.6742 ) (     744.6482    159.6632      0.6733 )
    6     1     696.9876      9.8387    -42.4082         709.2877      9.8612    -42.3410
          2       4.3174    685.7026      9.7653           4.3293    698.0003      9.7472
          3     -41.9978     31.8903    814.5437         -41.9479     31.9129    826.6565
          (     732.4113    159.8533      0.6742 ) (     744.6482    159.6632      0.6733 )
    7     1     681.5838     -3.7785    -26.3573         693.8839     -3.7559    -26.2900
          2     -23.9237    659.1694    -16.8577         -23.9118    671.4670    -16.8758
          3     -12.7606    -28.4951    811.9704         -12.7107    -28.4724    824.0832
          (     717.5745    170.0715      0.5257 ) (     729.8113    169.8596      0.5254 )
    8     1     681.5838     -3.7785    -26.3573         693.8839     -3.7559    -26.2900
          2     -23.9237    659.1694    -16.8577         -23.9118    671.4670    -16.8758
          3     -12.7606    -28.4951    811.9704         -12.7107    -28.4724    824.0832
          (     717.5745    170.0715      0.5257 ) (     729.8113    169.8596      0.5254 )
    9     1     794.3144    -29.5546     24.7586         806.6144    -29.5321     24.8259
          2     -46.7028    737.7159     -9.4110         -46.6909    750.0135     -9.4291
          3      15.4198     18.5285    758.8561          15.4697     18.5512    770.9689
          (     763.6288    103.4740      0.1473 ) (     775.8656    103.4977      0.1503 )
   10     1     794.3144    -29.5546     24.7586         806.6144    -29.5321     24.8259
          2     -46.7028    737.7159     -9.4110         -46.6909    750.0135     -9.4291
          3      15.4198     18.5285    758.8561          15.4697     18.5512    770.9689
          (     763.6288    103.4740      0.1473 ) (     775.8656    103.4977      0.1503 )
   11     1     704.1505    -44.6560    -46.1294         716.4506    -44.6335    -46.0622
          2     -28.4990    776.3922     -0.1821         -28.4871    788.6898     -0.2002
          3     -13.5042    -35.8861    706.2924         -13.4543    -35.8634    718.4052
          (     728.9450    130.0820     -0.0900 ) (     741.1819    130.0805     -0.0876 )
   12     1     704.1505    -44.6560    -46.1294         716.4506    -44.6335    -46.0622
          2     -28.4990    776.3922     -0.1821         -28.4871    788.6898     -0.2002
          3     -13.5042    -35.8861    706.2924         -13.4543    -35.8634    718.4052
          (     728.9450    130.0820     -0.0900 ) (     741.1819    130.0805     -0.0876 )
   13     1    -848.5024    -73.4106    -17.6527        -836.2024    -73.3880    -17.5854
          2     -97.6358   -603.1281     86.3254         -97.6239   -590.8305     86.3073
          3     -23.2854    210.5619   -918.1093         -23.2355    210.5846   -905.9965
          (    -789.9133    457.4017      0.5270 ) (    -777.6765    457.5289      0.5263 )
   14     1    -673.9946   -152.9435    161.7893        -661.6945   -152.9209    161.8565
          2      12.1725   -702.4249     73.3873          12.1844   -690.1273     73.3692
          3     169.7685     70.9668   -996.0334         169.8184     70.9894   -983.9206
          (    -790.8176    499.4738     -0.5830 ) (    -778.5808    499.6626     -0.5831 )
   15     1    8480.9656   -156.7181    -33.2651        8493.2656   -156.6955    -33.1978
          2    -103.1142   8495.8373      8.9816        -103.1023   8508.1349      8.9635
          3      52.3565     34.6238   8303.4153          52.4063     34.6465   8315.5281
          (    8426.7394    323.3055      0.5644 ) (    8438.9762    323.4752      0.5633 )
   16     1    8480.9656   -156.7181    -33.2651        8493.2656   -156.6955    -33.1978
          2    -103.1142   8495.8373      8.9816        -103.1023   8508.1349      8.9635
          3      52.3565     34.6238   8303.4153          52.4063     34.6465   8315.5281
          (    8426.7394    323.3055      0.5644 ) (    8438.9762    323.4752      0.5633 )
```

The susceptibility's mean is -272.8. For a cell of 408.0 Å³ that is -1.110×10⁻⁶ by volume, so the sample's own field adds −(8π/3) × (-1.110) = 9.30 ppm. Atom 1's tensor without that term has the diagonal 732.10, 690.48, 687.38, whose mean is 703.32. With the term, and averaged over like atoms, Cl1 has 712.62 ppm. Like atoms differ by at most 0.00 ppm before they are averaged.

| Site | σ₁₁ | σ₂₂ | σ₃₃ | Isotropic |
| --- | --- | --- | --- | --- |
| Cl1 | 639.9 | 699.7 | 798.2 | 712.6 |
| Cl2 | 652.7 | 714.0 | 845.3 | 737.3 |
| Cl3 | 679.8 | 705.9 | 839.4 | 741.7 |
| Cl4 | 656.8 | 697.1 | 826.7 | 726.9 |
| Cl5 | 723.8 | 767.7 | 827.3 | 772.9 |
| Cl6 | 671.3 | 742.0 | 801.4 | 738.2 |
| Pt1 | -969.3 | -860.9 | -511.7 | -780.6 |
| Pt2 | -1079.9 | -684.4 | -580.2 | -781.5 |
| Pb1 | 8304.6 | 8375.3 | 8628.2 | 8436.0 |

| Site | Atoms | Isotropic shielding (ppm) | Span (ppm) | Skew |
| --- | --- | --- | --- | --- |
| Cl1 | 2 | 707.1 ± 5.5 | 159.6 ± 1.3 | +0.33 |
| Cl2 | 2 | 733.1 ± 4.2 | 195.2 ± 2.7 | +0.46 |
| Cl3 | 2 | 742.9 ± 1.2 | 161.6 ± 2.0 | +0.72 |
| Cl4 | 2 | 726.6 ± 0.2 | 168.9 ± 1.0 | +0.50 |
| Cl5 | 2 | 771.3 ± 1.6 | 100.9 ± 2.6 | +0.18 |
| Cl6 | 2 | 737.1 ± 1.1 | 128.7 ± 1.4 | -0.13 |
| Pt1 | 1 | -785.9 ± 5.3 | 444.1 ± 13.5 | +0.53 |
| Pt2 | 1 | -788.0 ± 6.5 | 491.6 ± 8.2 | -0.61 |
| Pb1 | 2 | 8437.4 ± 1.4 | 322.2 ± 1.3 | +0.58 |

### PbCl2, a competing phase

Within 0.02 Å its space group is Pnma, and its cell of 12 atoms has these vectors in Å, which fix x, y and z: a₁ = (0.0000, -4.5232, 0.0000); a₂ = (-7.5663, 0.0000, 0.0000); a₃ = (0.0000, 0.0000, -9.0502). Each atom's number in VASP's tables for this cell (a supercell has its own), its site and its fractional coordinates are:

```
  1 Cl1   0.25000 0.52073 0.33802
  2 Cl1   0.75000 0.47927 0.66198
  3 Cl1   0.25000 0.02073 0.16198
  4 Cl1   0.75000 0.97927 0.83802
  5 Cl2   0.75000 0.35783 0.07524
  6 Cl2   0.25000 0.64217 0.92476
  7 Cl2   0.75000 0.85783 0.42476
  8 Cl2   0.25000 0.14217 0.57524
  9 Pb1   0.25000 0.73827 0.59684
 10 Pb1   0.75000 0.26173 0.40316
 11 Pb1   0.25000 0.23827 0.90316
 12 Pb1   0.75000 0.76173 0.09684
```

| Site | Atoms in the cell | Neighbours (within 1.2 times either atom's nearest, as they are or scaled by covalent radii, with no atom but hydrogen between; a cation among anions lists only those) |
| --- | --- | --- |
| Cl1 | 4 | 3 Pb at 2.86–3.05 Å |
| Cl2 | 4 | 4 Pb at 2.89–3.06 Å; 2 Cl at 3.41 Å |
| Pb1 | 4 | 7 Cl at 2.86–3.06 Å |

The main mesh makes the crystal repeat after at least 30.3 Å, with 112 k-points. On it r²SCAN-L's least direct gap is 4.30 eV. VASP's susceptibility, in 10⁻⁶ cm³ per mole of cells, and its tensors, in ppm, are:

```
Approximate magnetic susceptibility, vGv (10^-6 cm^3/mole)
     1       -204.133475          0.000000          0.000000
     2          0.000000       -201.241873          0.000000
     3          0.000000          0.000000       -200.040041

CSA tensor (J. Mason, Solid State Nucl. Magn. Reson. 2, 285 (1993))
  for chemical shielding  (including the isotropic core contribution)
  BDIR labels direction of applied magnetic field (i.e. B0)
  For BDIR==1, B0 along x-axis, etc.
  Induced field listed along cartesian directions for each BDIR
 ------------------------------------------------------------------------------------------
                 EXCLUDING G=0 CONTRIBUTION              INCLUDING G=0 CONTRIBUTION
 ------------------------------------------------------------------------------------------
  ion  BDIR            X           Y           Z                X           Y           Z
          (   iso_shield        span        skew ) (   iso_shield        span        skew )
 ------------------------------------------------------------------------------------------
    1     1     736.0476      0.0000     40.7268         749.3992      0.0000     40.7268
          2      -0.0000    727.2290     -0.0000          -0.0000    740.4443     -0.0000
          3      30.7334     -0.0000    718.7712          30.7334     -0.0000    731.9562
          (     727.3493     73.5190      0.0049 ) (     740.5999     73.5583      0.0063 )
    2     1     736.0476      0.0000     40.7268         749.3992      0.0000     40.7268
          2      -0.0000    727.2290      0.0000          -0.0000    740.4443      0.0000
          3      30.7334     -0.0000    718.7712          30.7334     -0.0000    731.9562
          (     727.3493     73.5190      0.0049 ) (     740.5999     73.5583      0.0063 )
    3     1     736.0476      0.0000    -40.7268         749.3992      0.0000    -40.7268
          2       0.0000    727.2290      0.0000           0.0000    740.4443      0.0000
          3     -30.7334      0.0000    718.7712         -30.7334      0.0000    731.9562
          (     727.3493     73.5190      0.0049 ) (     740.5999     73.5583      0.0063 )
    4     1     736.0476      0.0000    -40.7268         749.3992      0.0000    -40.7268
          2       0.0000    727.2290      0.0000           0.0000    740.4443      0.0000
          3     -30.7334      0.0000    718.7712         -30.7334      0.0000    731.9562
          (     727.3493     73.5190      0.0049 ) (     740.5999     73.5583      0.0063 )
    5     1     622.9875      0.0000     20.0106         636.3391      0.0000     20.0106
          2       0.0000    691.4251     -0.0000           0.0000    704.6405     -0.0000
          3      -3.1330      0.0000    670.6797          -3.1330      0.0000    683.8647
          (     661.6974     69.8868     -0.4478 ) (     674.9481     69.7553     -0.4460 )
    6     1     622.9875      0.0000     20.0106         636.3391      0.0000     20.0106
          2       0.0000    691.4251      0.0000           0.0000    704.6405      0.0000
          3      -3.1330     -0.0000    670.6797          -3.1330     -0.0000    683.8647
          (     661.6974     69.8868     -0.4478 ) (     674.9481     69.7553     -0.4460 )
    7     1     622.9875     -0.0000    -20.0106         636.3391     -0.0000    -20.0106
          2       0.0000    691.4251      0.0000           0.0000    704.6405      0.0000
          3       3.1330      0.0000    670.6797           3.1330      0.0000    683.8647
          (     661.6974     69.8868     -0.4478 ) (     674.9481     69.7553     -0.4460 )
    8     1     622.9875     -0.0000    -20.0106         636.3391     -0.0000    -20.0106
          2       0.0000    691.4251      0.0000           0.0000    704.6405      0.0000
          3       3.1330      0.0000    670.6797           3.1330      0.0000    683.8647
          (     661.6974     69.8868     -0.4478 ) (     674.9481     69.7553     -0.4460 )
    9     1    8516.1705      0.0000    -50.8087        8529.5220      0.0000    -50.8087
          2       0.0000   8554.3551      0.0000           0.0000   8567.5705      0.0000
          3     -25.0530      0.0000   8716.7782         -25.0530      0.0000   8729.9633
          (    8595.7679    214.4725      0.5793 ) (    8609.0186    214.3168      0.5802 )
   10     1    8516.1705      0.0000    -50.8087        8529.5220      0.0000    -50.8087
          2      -0.0000   8554.3551      0.0000          -0.0000   8567.5705      0.0000
          3     -25.0530     -0.0000   8716.7782         -25.0530     -0.0000   8729.9633
          (    8595.7679    214.4725      0.5793 ) (    8609.0186    214.3168      0.5802 )
   11     1    8516.1705     -0.0000     50.8087        8529.5220     -0.0000     50.8087
          2       0.0000   8554.3551      0.0000           0.0000   8567.5705      0.0000
          3      25.0530      0.0000   8716.7782          25.0530      0.0000   8729.9633
          (    8595.7679    214.4725      0.5793 ) (    8609.0186    214.3168      0.5802 )
   12     1    8516.1705     -0.0000     50.8087        8529.5220     -0.0000     50.8087
          2       0.0000   8554.3551      0.0000           0.0000   8567.5705      0.0000
          3      25.0530      0.0000   8716.7782          25.0530      0.0000   8729.9633
          (    8595.7679    214.4725      0.5793 ) (    8609.0186    214.3168      0.5802 )
```

The susceptibility's mean is -201.8. For a cell of 309.7 Å³ that is -1.082×10⁻⁶ by volume, so the sample's own field adds −(8π/3) × (-1.082) = 9.06 ppm. Atom 1's tensor without that term has the diagonal 736.05, 727.23, 718.77, whose mean is 727.35. With the term, and averaged over like atoms, Cl1 has 736.41 ppm. Like atoms differ by at most 0.00 ppm before they are averaged.

| Site | σ₁₁ | σ₂₂ | σ₃₃ | Isotropic |
| --- | --- | --- | --- | --- |
| Cl1 | 699.7 | 736.3 | 773.3 | 736.4 |
| Cl2 | 630.7 | 681.1 | 700.5 | 670.8 |
| Pb1 | 8518.4 | 8563.4 | 8732.7 | 8604.8 |

The coarser mesh makes the crystal repeat after at least 22.6 Å, with 45 k-points. On it r²SCAN-L's least direct gap is 4.38 eV. VASP's susceptibility, in 10⁻⁶ cm³ per mole of cells, and its tensors, in ppm, are:

```
Approximate magnetic susceptibility, vGv (10^-6 cm^3/mole)
     1       -204.224537          0.000000          0.000000
     2         -0.000000       -200.650439          0.000000
     3          0.000000          0.000000       -198.354694

CSA tensor (J. Mason, Solid State Nucl. Magn. Reson. 2, 285 (1993))
  for chemical shielding  (including the isotropic core contribution)
  BDIR labels direction of applied magnetic field (i.e. B0)
  For BDIR==1, B0 along x-axis, etc.
  Induced field listed along cartesian directions for each BDIR
 ------------------------------------------------------------------------------------------
                 EXCLUDING G=0 CONTRIBUTION              INCLUDING G=0 CONTRIBUTION
 ------------------------------------------------------------------------------------------
  ion  BDIR            X           Y           Z                X           Y           Z
          (   iso_shield        span        skew ) (   iso_shield        span        skew )
 ------------------------------------------------------------------------------------------
    1     1     735.5597      0.0000     41.2081         748.9353      0.0000     41.2081
          2       0.0000    727.3954      0.0000          -0.0000    740.6008      0.0000
          3      30.7228      0.0000    719.0407          30.7228      0.0000    732.1556
          (     727.3319     73.8033     -0.0026 ) (     740.5639     73.8621     -0.0015 )
    2     1     735.5597      0.0000     41.2081         748.9353      0.0000     41.2081
          2       0.0000    727.3954      0.0000          -0.0000    740.6008      0.0000
          3      30.7228      0.0000    719.0407          30.7228      0.0000    732.1556
          (     727.3319     73.8033     -0.0026 ) (     740.5639     73.8621     -0.0015 )
    3     1     735.5597      0.0000    -41.2081         748.9353      0.0000    -41.2081
          2       0.0000    727.3954     -0.0000          -0.0000    740.6008     -0.0000
          3     -30.7228     -0.0000    719.0407         -30.7228     -0.0000    732.1556
          (     727.3319     73.8033     -0.0026 ) (     740.5639     73.8621     -0.0015 )
    4     1     735.5597      0.0000    -41.2081         748.9353      0.0000    -41.2081
          2       0.0000    727.3954     -0.0000          -0.0000    740.6008     -0.0000
          3     -30.7228     -0.0000    719.0407         -30.7228     -0.0000    732.1556
          (     727.3319     73.8033     -0.0026 ) (     740.5639     73.8621     -0.0015 )
    5     1     624.0065     -0.0000     19.6895         637.3820     -0.0000     19.6895
          2       0.0000    692.0693      0.0000          -0.0000    705.2747      0.0000
          3      -3.9363      0.0000    671.9224          -3.9363      0.0000    685.0373
          (     662.6661     69.3244     -0.4552 ) (     675.8980     69.1608     -0.4514 )
    6     1     624.0065     -0.0000     19.6895         637.3820     -0.0000     19.6895
          2       0.0000    692.0693     -0.0000          -0.0000    705.2747     -0.0000
          3      -3.9363     -0.0000    671.9224          -3.9363     -0.0000    685.0373
          (     662.6661     69.3244     -0.4552 ) (     675.8980     69.1608     -0.4514 )
    7     1     624.0065      0.0000    -19.6895         637.3820      0.0000    -19.6895
          2      -0.0000    692.0693      0.0000          -0.0000    705.2747      0.0000
          3       3.9363      0.0000    671.9224           3.9363      0.0000    685.0373
          (     662.6661     69.3244     -0.4552 ) (     675.8980     69.1608     -0.4514 )
    8     1     624.0065      0.0000    -19.6895         637.3820      0.0000    -19.6895
          2      -0.0000    692.0693      0.0000          -0.0000    705.2747      0.0000
          3       3.9363      0.0000    671.9224           3.9363      0.0000    685.0373
          (     662.6661     69.3244     -0.4552 ) (     675.8980     69.1608     -0.4514 )
    9     1    8516.2108      0.0000    -50.4303        8529.5863      0.0000    -50.4303
          2      -0.0000   8553.9018      0.0000          -0.0000   8567.1072      0.0000
          3     -23.9745      0.0000   8716.9662         -23.9745      0.0000   8730.0811
          (    8595.6929    214.1000      0.5856 ) (    8608.9249    213.8556      0.5866 )
   10     1    8516.2108      0.0000    -50.4303        8529.5863      0.0000    -50.4303
          2      -0.0000   8553.9018      0.0000          -0.0000   8567.1072      0.0000
          3     -23.9745      0.0000   8716.9662         -23.9745      0.0000   8730.0811
          (    8595.6929    214.1000      0.5856 ) (    8608.9249    213.8556      0.5866 )
   11     1    8516.2108      0.0000     50.4303        8529.5863      0.0000     50.4303
          2      -0.0000   8553.9018      0.0000          -0.0000   8567.1072      0.0000
          3      23.9745      0.0000   8716.9662          23.9745      0.0000   8730.0811
          (    8595.6929    214.1000      0.5856 ) (    8608.9249    213.8556      0.5866 )
   12     1    8516.2108      0.0000     50.4303        8529.5863      0.0000     50.4303
          2       0.0000   8553.9018      0.0000           0.0000   8567.1072      0.0000
          3      23.9745      0.0000   8716.9662          23.9745      0.0000   8730.0811
          (    8595.6929    214.1000      0.5856 ) (    8608.9249    213.8556      0.5866 )
```

The susceptibility's mean is -201.1. For a cell of 309.7 Å³ that is -1.078×10⁻⁶ by volume, so the sample's own field adds −(8π/3) × (-1.078) = 9.03 ppm. Atom 1's tensor without that term has the diagonal 735.56, 727.40, 719.04, whose mean is 727.33. With the term, and averaged over like atoms, Cl1 has 736.36 ppm. Like atoms differ by at most 0.00 ppm before they are averaged.

| Site | σ₁₁ | σ₂₂ | σ₃₃ | Isotropic |
| --- | --- | --- | --- | --- |
| Cl1 | 699.4 | 736.4 | 773.3 | 736.4 |
| Cl2 | 631.9 | 682.1 | 701.1 | 671.7 |
| Pb1 | 8518.7 | 8562.9 | 8732.6 | 8604.7 |

| Site | Atoms | Isotropic shielding (ppm) | Span (ppm) | Skew |
| --- | --- | --- | --- | --- |
| Cl1 | 4 | 736.4 ± 0.1 | 73.6 ± 0.3 | +0.01 |
| Cl2 | 4 | 670.8 ± 0.9 | 69.8 ± 0.6 | -0.45 |
| Pb1 | 4 | 8604.8 ± 0.1 | 214.3 ± 0.4 | +0.58 |

### Shifts

Cl's mean shielding in PtPbCl6 is 736.4 ppm, so Cl1 has a shift of 736.4 − (780.3) = -44.0 ppm. The others follow in the same way.

| Element | Reference | Its mean shielding (ppm) |
| --- | --- | --- |
| Cl | PtPbCl6 | 736.4 |
| Pt | PtPbCl6 | -787.0 |
| Pb | PtPbCl6 | 8437.4 |

| Phase | Site | Reference | Shift (ppm) |
| --- | --- | --- | --- |
| S6 | Cl1 | PtPbCl6 | -44.0 ± 2.9 |
| S6 | Cl2 | PtPbCl6 | -14.7 ± 18.3 |
| S6 | Cl3 | PtPbCl6 | +104.4 ± 9.4 |
| S6 | Cl4 | PtPbCl6 | +34.0 ± 50.7 |
| S6 | Cl5 | PtPbCl6 | +7.8 ± 8.2 |
| S6 | Cl6 | PtPbCl6 | +7.7 ± 2.2 |
| S6 | Cl7 | PtPbCl6 | -54.4 ± 22.3 |
| S6 | Cl8 | PtPbCl6 | -2.5 ± 10.6 |
| S6 | Cl9 | PtPbCl6 | +12.8 ± 13.1 |
| S6 | Cl10 | PtPbCl6 | +56.3 ± 8.4 |
| PtPbCl6 | Cl1 | PtPbCl6 | +29.3 ± 3.6 |
| PtPbCl6 | Cl2 | PtPbCl6 | +3.2 ± 2.3 |
| PtPbCl6 | Cl3 | PtPbCl6 | -6.5 ± 3.1 |
| PtPbCl6 | Cl4 | PtPbCl6 | +9.7 ± 1.7 |
| PtPbCl6 | Cl5 | PtPbCl6 | -35.0 ± 0.3 |
| PtPbCl6 | Cl6 | PtPbCl6 | -0.8 ± 0.8 |
| PbCl2 | Cl1 | PtPbCl6 | +0.0 ± 2.0 |
| PbCl2 | Cl2 | PtPbCl6 | +65.6 ± 1.0 |
| S6 | Pt1 | PtPbCl6 | +3.4 ± 19.7 |
| PtPbCl6 | Pt1 | PtPbCl6 | -1.1 ± 0.6 |
| PtPbCl6 | Pt2 | PtPbCl6 | +1.1 ± 0.6 |
| S6 | Pb1 | PtPbCl6 | +2.9 ± 3.5 |
| S6 | Pb2 | PtPbCl6 | +173.0 ± 5.0 |
| S6 | Pb3 | PtPbCl6 | +197.4 ± 4.7 |
| PbCl2 | Pb1 | PtPbCl6 | -167.4 ± 1.3 |

### Pictures

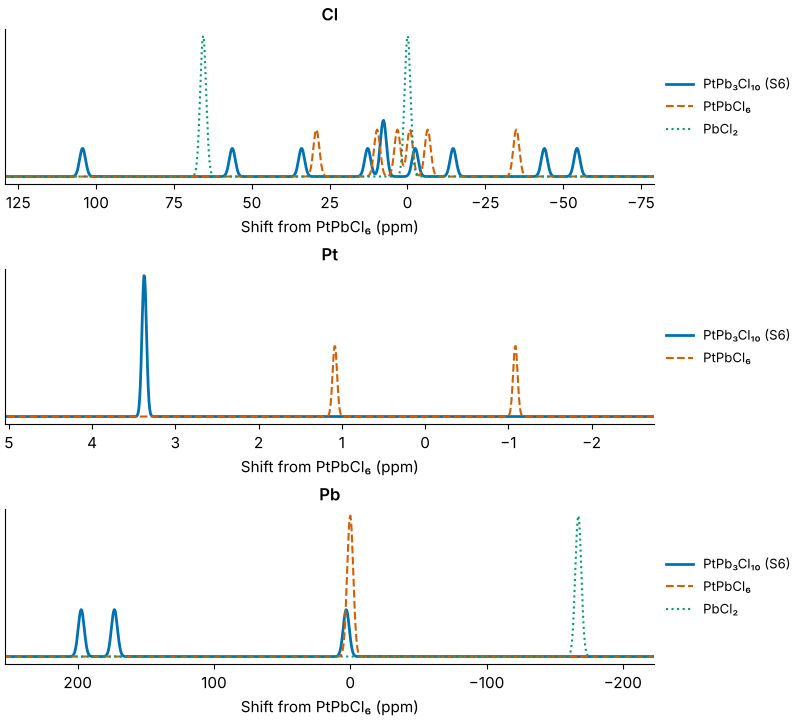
The isotropic NMR lines of PtPb3Cl10 (S6) and of its competing phases, as fast spinning would leave them, in r²SCAN-L. Areas follow the numbers of atoms. The widths are only for drawing, and quadrupolar shifts and broadening are left out.

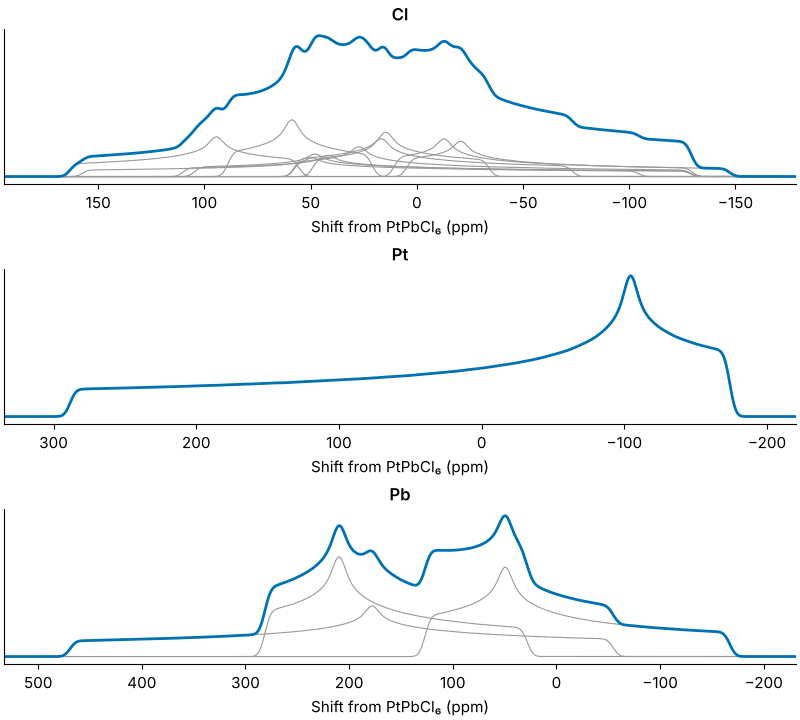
The lines of a powder of PtPb3Cl10 (S6) at rest, from the shieldings' anisotropy alone. Thick lines are the sums, and thin ones single sites. Quadrupolar and dipolar broadening are left out.


Each is the whole time from the start to the converged result. Like runs can differ several times over from one machine to another.

```
```

## Core-level photoemission of PtPb3Cl10, polymorph S6

A core electron's binding energy is the cost of taking it out, and has two parts. The first is the depth of its level in the ground state, which follows the electrostatic potential at the atom. The second is the energy that the other electrons gain as they screen the hole. The second's change between crystals can outweigh the first's, so both are calculated. What the hole adds to the depth is E(hole) − E(ground) + the level in that supercell + the images' correction, or in a metal less the Fermi level in place of that correction. Softer PAW files move the zero of all levels, so a supercell's level differs from that in the crystal's own cell.

The depths come from the crystal's own cell, in r²SCAN at a cutoff of 500 eV, on the structure that r²SCAN+rVV10 relaxed. They are repeated in LAK, a meta-GGA of another design, for an error bar. A level includes exchange and correlation, and feels the potential over its own shell, so its shifts differ from shell to shell, and from those of the electrostatic potential at the core. The holes are made one at a time in supercells, in the same functional at 450 eV with the atoms held, and with softer PAW files for the atoms that only screen. They are made on sites that are picked to differ in depth and in neighbours, and each other site takes the screening of the one that is most like it in both.

Every energy with a hole holds a constant of that atom's PAW file, so the sums below aren't binding energies, and only their differences between crystals or sites have meaning. Each crystal's energies are counted from its own valence top, or from its Fermi level if it has no gap. A spectrometer counts from the Fermi level, whose place in a gap depends on the sample, so a measurement would shift all of one insulator's lines together, and their spacings are the safer test. Spin–orbit partners, multiplets and satellites aren't calculated.

Polymorph S6 has the space group Cc and 28 atoms in its cell.

For reference, PtPbCl6 and PbCl2 are relaxed in the same way and put through the same calculation. They made up the lowest mixture of competing phases at 0 K in the learned potential of the structure search. DFT may favour another mixture, so a sample that split could hold other phases, with other spectra.

### PtPb3Cl10, polymorph S6

Within 0.02 Å its space group is Cc, and its cell of 28 atoms has these vectors in Å, which fix x, y and z: a₁ = (7.6949, -5.6396, 0.0100); a₂ = (7.6949, 5.6396, 0.0100); a₃ = (1.3153, -5.6396, 8.5833). Each atom's number in VASP's tables for this cell (a supercell has its own), its site and its fractional coordinates are:

```
  1 Cl1   0.47158 0.90750 0.09512
  2 Cl2   0.26528 0.90950 0.82508
  3 Cl3   0.73198 0.26753 0.79756
  4 Cl3   0.96997 0.52954 0.29756
  5 Cl4   0.23799 0.14208 0.63036
  6 Cl5   0.06069 0.53181 0.90897
  7 Cl2   0.58442 0.09036 0.32508
  8 Cl4   0.01172 0.86835 0.13036
  9 Cl6   0.40177 0.57937 0.86661
 10 Cl6   0.21276 0.26838 0.36661
 11 Cl7   0.52244 0.77522 0.34845
 12 Cl7   0.92677 0.87090 0.84845
 13 Cl8   0.72191 0.92199 0.57944
 14 Cl8   0.84254 0.30135 0.07944
 15 Cl1   0.31238 0.56670 0.59512
 16 Cl5   0.12284 0.96966 0.40897
 17 Cl9   0.34770 0.21323 0.95389
 18 Cl9   0.75934 0.30160 0.45389
 19 Cl10  0.39665 0.52052 0.19657
 20 Cl10  0.82395 0.59322 0.69657
 21 Pt1   0.15925 0.72362 0.86442
 22 Pt1   0.35921 0.02367 0.36442
 23 Pb1   0.49167 0.24418 0.66774
 24 Pb1   0.07644 0.15941 0.16774
 25 Pb2   0.05364 0.69985 0.49390
 26 Pb2   0.70595 0.54753 0.99390
 27 Pb3   0.64072 0.63942 0.55337
 28 Pb3   0.58605 0.19410 0.05337
```

(This table is printed above, under “NMR shieldings of PtPb3Cl10, polymorph S6”.)

The ground state in r²SCAN, on a 3×3×3 mesh, where the highest filled level is at 0.3409 and the lowest empty one at 2.3793 eV. Its core levels, by atom, are:

```
       N       E                     dE             d eps       ncg     rms          rms(c)
DAV:  10    -0.590719433684E+03    0.54152E-05   -0.13925E-05  2560   0.180E-02
   1 F= -.59071943E+03 E0= -.59071943E+03  d E =-.614913-111

the core state eigenenergies are
   1-  1s  -2776.9095  2s   -254.9042  2p   -193.7972
   2-  1s  -2776.7602  2s   -254.7563  2p   -193.6493
   3-  1s  -2775.9182  2s   -253.9450  2p   -192.8353
   4-  1s  -2775.9182  2s   -253.9450  2p   -192.8353
   5-  1s  -2776.5960  2s   -254.5842  2p   -193.4779
   6-  1s  -2776.5698  2s   -254.5609  2p   -193.4543
   7-  1s  -2776.7601  2s   -254.7563  2p   -193.6493
   8-  1s  -2776.5960  2s   -254.5842  2p   -193.4779
   9-  1s  -2776.8958  2s   -254.8907  2p   -193.7838
  10-  1s  -2776.8958  2s   -254.8908  2p   -193.7838
  11-  1s  -2776.6927  2s   -254.6922  2p   -193.5848
  12-  1s  -2776.6926  2s   -254.6922  2p   -193.5848
  13-  1s  -2775.9985  2s   -254.0283  2p   -192.9182
  14-  1s  -2775.9985  2s   -254.0282  2p   -192.9182
  15-  1s  -2776.9095  2s   -254.9042  2p   -193.7972
  16-  1s  -2776.5698  2s   -254.5609  2p   -193.4543
  17-  1s  -2775.9007  2s   -253.9541  2p   -192.8420
  18-  1s  -2775.9007  2s   -253.9541  2p   -192.8420
  19-  1s  -2775.9830  2s   -254.0231  2p   -192.9121
  20-  1s  -2775.9830  2s   -254.0231  2p   -192.9122
  21-  1s -78608.8714  2s -13850.5040  2p -12011.5428  3s  -3271.6754  3p  -2734.5995
       3d  -2153.9667  4s   -713.2513  4p   -536.0937  4d   -320.6296  4f    -80.7890
  22-  1s -78608.8714  2s -13850.5041  2p -12011.5428  3s  -3271.6754  3p  -2734.5995
       3d  -2153.9667  4s   -713.2513  4p   -536.0937  4d   -320.6296  4f    -80.7890
  23-  1s -88309.5617  2s -15834.8140  2p -13589.5889  3s  -3817.7479  3p  -3172.3080
       3d  -2516.1599  4s   -872.4621  4p   -659.8639  4d   -413.6361  4f   -141.7645
       5p    -86.3427  5p    -86.3427
  24-  1s -88309.5617  2s -15834.8140  2p -13589.5889  3s  -3817.7479  3p  -3172.3080
       3d  -2516.1599  4s   -872.4621  4p   -659.8639  4d   -413.6361  4f   -141.7645
       5p    -86.3427  5p    -86.3427
  25-  1s -88309.7718  2s -15835.0229  2p -13589.7978  3s  -3817.9556  3p  -3172.5157
       3d  -2516.3676  4s   -872.6679  4p   -660.0695  4d   -413.8414  4f   -141.9696
       5p    -86.5432  5p    -86.5432
  26-  1s -88309.7718  2s -15835.0229  2p -13589.7978  3s  -3817.9556  3p  -3172.5157
       3d  -2516.3676  4s   -872.6679  4p   -660.0695  4d   -413.8414  4f   -141.9696
       5p    -86.5432  5p    -86.5432
  27-  1s -88309.4868  2s -15834.7412  2p -13589.5159  3s  -3817.6773  3p  -3172.2375
       3d  -2516.0892  4s   -872.3941  4p   -659.7962  4d   -413.5685  4f   -141.6973
       5p    -86.2785  5p    -86.2785
  28-  1s -88309.4868  2s -15834.7412  2p -13589.5159  3s  -3817.6773  3p  -3172.2375
       3d  -2516.0892  4s   -872.3941  4p   -659.7962  4d   -413.5685  4f   -141.6973
       5p    -86.2785  5p    -86.2785
```

The ground state in LAK, on a 3×3×3 mesh, where the highest filled level is at 0.3269 and the lowest empty one at 2.5148 eV. Its core levels, by atom, are:

```
       N       E                     dE             d eps       ncg     rms          rms(c)
DAV:   9     0.412515647366E+03   -0.21383E-05   -0.12094E-05  2590   0.214E-02
   1 F= 0.41251565E+03 E0= 0.41251565E+03  d E =-.264105-113

the core state eigenenergies are
   1-  1s  -2781.6668  2s   -257.5215  2p   -196.2625
   2-  1s  -2781.5291  2s   -257.3839  2p   -196.1248
   3-  1s  -2780.6442  2s   -256.5219  2p   -195.2614
   4-  1s  -2780.6441  2s   -256.5218  2p   -195.2613
   5-  1s  -2781.3825  2s   -257.2252  2p   -195.9670
   6-  1s  -2781.3462  2s   -257.1928  2p   -195.9344
   7-  1s  -2781.5292  2s   -257.3840  2p   -196.1249
   8-  1s  -2781.3826  2s   -257.2253  2p   -195.9671
   9-  1s  -2781.6539  2s   -257.5099  2p   -196.2508
  10-  1s  -2781.6539  2s   -257.5099  2p   -196.2508
  11-  1s  -2781.4705  2s   -257.3271  2p   -196.0680
  12-  1s  -2781.4705  2s   -257.3271  2p   -196.0680
  13-  1s  -2780.7481  2s   -256.6287  2p   -195.3681
  14-  1s  -2780.7482  2s   -256.6289  2p   -195.3682
  15-  1s  -2781.6668  2s   -257.5214  2p   -196.2625
  16-  1s  -2781.3461  2s   -257.1928  2p   -195.9344
  17-  1s  -2780.6244  2s   -256.5303  2p   -195.2677
  18-  1s  -2780.6246  2s   -256.5305  2p   -195.2679
  19-  1s  -2780.7181  2s   -256.6098  2p   -195.3482
  20-  1s  -2780.7181  2s   -256.6098  2p   -195.3482
  21-  1s -78643.1719  2s -13871.9209  2p -12035.1004  3s  -3281.2575  3p  -2744.7385
       3d  -2165.4198  4s   -717.8588  4p   -540.6589  4d   -325.2215  4f    -84.6944
  22-  1s -78643.1719  2s -13871.9209  2p -12035.1004  3s  -3281.2575  3p  -2744.7385
       3d  -2165.4198  4s   -717.8588  4p   -540.6589  4d   -325.2215  4f    -84.6944
  23-  1s -88344.2317  2s -15857.2426  2p -13614.2563  3s  -3827.9898  3p  -3183.1469
       3d  -2528.3352  4s   -877.3371  4p   -664.6728  4d   -418.5574  4f   -146.2054
       5p    -87.9042  5p    -87.9042
  24-  1s -88344.2316  2s -15857.2425  2p -13614.2563  3s  -3827.9897  3p  -3183.1469
       3d  -2528.3351  4s   -877.3370  4p   -664.6727  4d   -418.5574  4f   -146.2053
       5p    -87.9041  5p    -87.9041
  25-  1s -88344.4350  2s -15857.4441  2p -13614.4579  3s  -3828.1903  3p  -3183.3474
       3d  -2528.5357  4s   -877.5357  4p   -664.8711  4d   -418.7555  4f   -146.4033
       5p    -88.0972  5p    -88.0972
  26-  1s -88344.4351  2s -15857.4443  2p -13614.4581  3s  -3828.1904  3p  -3183.3475
       3d  -2528.5358  4s   -877.5359  4p   -664.8713  4d   -418.7557  4f   -146.4035
       5p    -88.0974  5p    -88.0974
  27-  1s -88344.1506  2s -15857.1632  2p -13614.1767  3s  -3827.9134  3p  -3183.0706
       3d  -2528.2585  4s   -877.2645  4p   -664.6005  4d   -418.4854  4f   -146.1339
       5p    -87.8403  5p    -87.8403
  28-  1s -88344.1505  2s -15857.1632  2p -13614.1767  3s  -3827.9134  3p  -3183.0706
       3d  -2528.2585  4s   -877.2644  4p   -664.6004  4d   -418.4853  4f   -146.1339
       5p    -87.8403  5p    -87.8403
```

A level's depth is the highest filled level less its own energy:

| Site | Shell | Depth in r²SCAN (eV) | Depth in LAK (eV) |
| --- | --- | --- | --- |
| Cl1 | 2p | 194.138 | 196.589 |
| Cl2 | 2p | 193.990 | 196.452 |
| Cl3 | 2p | 193.176 | 195.588 |
| Cl4 | 2p | 193.819 | 196.294 |
| Cl5 | 2p | 193.795 | 196.261 |
| Cl6 | 2p | 194.125 | 196.578 |
| Cl7 | 2p | 193.926 | 196.395 |
| Cl8 | 2p | 193.259 | 195.695 |
| Cl9 | 2p | 193.183 | 195.595 |
| Cl10 | 2p | 193.253 | 195.675 |
| Pt1 | 4f | 81.130 | 85.021 |
| Pb1 | 4f | 142.105 | 146.532 |
| Pb2 | 4f | 142.311 | 146.730 |
| Pb3 | 4f | 142.038 | 146.461 |

Its holes are made in a supercell of 28 atoms, in which a hole's images lie at least 9.5 Å away. The electron leaves the cell, whose charge a uniform background cancels.

The charge's images are screened by the electrons' permittivity, which r²SCAN gives, for independent particles and at zero frequency, as:

```
  frequency dependent      REAL DIELECTRIC FUNCTION (independent particle, no local field effects) density-density
     E(ev)        X           Y           Z
  ------------------------------------------------
    0.000000    5.069545    5.113718    4.860327
```

Only the diagonal is shown and used.

With it, Ewald's sum for a point charge in this supercell gives 0.457 eV, which the images have taken off the hole's energy and is added back.

A hole in Cl1's 2p shell, on a 2×2×2 mesh. The settings with the hole are below, and then the last cycles without it and with it.

```
ENCUT = 450
LREAL = Auto
NBANDS = 100
ISMEAR = 0
SIGMA = 0.03
METAGGA = R2SCAN
ICORELEVEL = 2
CLNT = 1
CLN = 2
CLL = 1
CLZ = 1
NELECT = 184.0

       N       E                     dE             d eps       ncg     rms          rms(c)
DAV:   6    -0.592815213616E+03    0.25217E-03   -0.18527E-03  1920   0.148E-01    0.606E-02
DAV:   7    -0.592815240498E+03   -0.26882E-04   -0.25901E-04  1676   0.493E-02
   1 F= -.59281524E+03 E0= -.59281524E+03  d E =-.334371E-16
the core state eigenenergies are
   1-  1s  -2776.4134  2s   -254.4080  2p   -193.3011

       N       E                     dE             d eps       ncg     rms          rms(c)
DAV:  14    -0.680674841642E+03   -0.32398E-04   -0.69187E-05  1216   0.282E-02    0.398E-02
DAV:  15    -0.680674849998E+03   -0.83552E-05   -0.24108E-05  1032   0.172E-02
   1 F= -.68067485E+03 E0= -.68067485E+03  d E =-.549349E-13
```

VASP's list of core levels for the supercell without the hole has it at -193.3011 eV. So the hole adds (-680.675) − (-592.815) + (-193.301) + 0.457 = -280.704 eV to the level's depth.

A hole in Cl2's 2p shell, on a 2×2×2 mesh. The settings with the hole are below, and then the last cycles without it and with it.

```
ENCUT = 450
LREAL = Auto
NBANDS = 100
ISMEAR = 0
SIGMA = 0.03
METAGGA = R2SCAN
ICORELEVEL = 2
CLNT = 1
CLN = 2
CLL = 1
CLZ = 1
NELECT = 184.0

       N       E                     dE             d eps       ncg     rms          rms(c)
DAV:   6    -0.592813359963E+03    0.24737E-03   -0.18148E-03  1928   0.147E-01    0.608E-02
DAV:   7    -0.592813385821E+03   -0.25857E-04   -0.25837E-04  1676   0.491E-02
   1 F= -.59281339E+03 E0= -.59281339E+03  d E =-.301871E-16
the core state eigenenergies are
   1-  1s  -2776.2645  2s   -254.2603  2p   -193.1533

       N       E                     dE             d eps       ncg     rms          rms(c)
DAV:  14    -0.680817590976E+03   -0.60628E-04   -0.90162E-05  1224   0.311E-02    0.391E-02
DAV:  15    -0.680817592671E+03   -0.16948E-05   -0.10050E-05   896   0.150E-02
   1 F= -.68081759E+03 E0= -.68081759E+03  d E =-.150989E-13
```

VASP's list of core levels for the supercell without the hole has it at -193.1533 eV. So the hole adds (-680.818) − (-592.813) + (-193.153) + 0.457 = -280.701 eV to the level's depth.

A hole in Cl3's 2p shell, on a 2×2×2 mesh. The settings with the hole are below, and then the last cycles without it and with it.

```
ENCUT = 450
LREAL = Auto
NBANDS = 100
ISMEAR = 0
SIGMA = 0.03
METAGGA = R2SCAN
ICORELEVEL = 2
CLNT = 1
CLN = 2
CLL = 1
CLZ = 1
NELECT = 184.0

       N       E                     dE             d eps       ncg     rms          rms(c)
DAV:   7    -0.592821255468E+03   -0.28518E-04   -0.26657E-04  1676   0.506E-02    0.382E-02
DAV:   8    -0.592821253751E+03    0.17167E-05   -0.17819E-05   896   0.206E-02
   1 F= -.59282125E+03 E0= -.59282125E+03  d E =-.550269E-16
the core state eigenenergies are
   1-  1s  -2775.4308  2s   -253.4545  2p   -192.3451

       N       E                     dE             d eps       ncg     rms          rms(c)
DAV:  12    -0.681585991446E+03   -0.60353E-03   -0.20974E-03  1936   0.128E-01    0.376E-01
DAV:  13    -0.681585990020E+03    0.14254E-05   -0.94202E-05  1160   0.317E-02
   1 F= -.68158599E+03 E0= -.68158599E+03  d E =-.126570E-20
```

VASP's list of core levels for the supercell without the hole has it at -192.3451 eV. So the hole adds (-681.586) − (-592.821) + (-192.345) + 0.457 = -280.653 eV to the level's depth.

A hole in Cl5's 2p shell, on a 2×2×2 mesh. The settings with the hole are below, and then the last cycles without it and with it.

```
ENCUT = 450
LREAL = Auto
NBANDS = 100
ISMEAR = 0
SIGMA = 0.03
METAGGA = R2SCAN
ICORELEVEL = 2
CLNT = 1
CLN = 2
CLL = 1
CLZ = 1
NELECT = 184.0

       N       E                     dE             d eps       ncg     rms          rms(c)
DAV:   6    -0.592814536890E+03    0.26304E-03   -0.18971E-03  1912   0.149E-01    0.607E-02
DAV:   7    -0.592814563815E+03   -0.26925E-04   -0.26817E-04  1676   0.503E-02
   1 F= -.59281456E+03 E0= -.59281456E+03  d E =-.282984E-16
the core state eigenenergies are
   1-  1s  -2776.0714  2s   -254.0632  2p   -192.9565

       N       E                     dE             d eps       ncg     rms          rms(c)
DAV:  13    -0.680990272635E+03   -0.10378E-03   -0.20869E-04  1664   0.563E-02    0.322E-02
DAV:  14    -0.680990292616E+03   -0.19982E-04   -0.67047E-05  1216   0.282E-02
   1 F= -.68099029E+03 E0= -.68099029E+03  d E =-.329348E-11
```

VASP's list of core levels for the supercell without the hole has it at -192.9565 eV. So the hole adds (-680.990) − (-592.815) + (-192.957) + 0.457 = -280.676 eV to the level's depth.

A hole in Pt1's 4f shell, on a 2×2×2 mesh. The settings with the hole are below, and then the last cycles without it and with it.

```
ENCUT = 450
LREAL = Auto
NBANDS = 104
ISMEAR = 0
SIGMA = 0.03
NELECT = 192.0
METAGGA = R2SCAN
ICORELEVEL = 2
CLNT = 2
CLN = 4
CLL = 3
CLZ = 1

       N       E                     dE             d eps       ncg     rms          rms(c)
DAV:   6    -0.592775261431E+03    0.66935E-04   -0.13684E-03  1944   0.118E-01    0.993E-02
DAV:   7    -0.592775282761E+03   -0.21330E-04   -0.10591E-04  1488   0.389E-02
   1 F= -.59277528E+03 E0= -.59277528E+03  d E =-.109624E-18
the core state eigenenergies are
  21-  1s -78608.4242  2s -13850.0542  2p -12011.0936  3s  -3271.2153  3p  -2734.1393
       3d  -2153.5080  4s   -712.7755  4p   -535.6162  4d   -320.1505  4f    -80.3063

       N       E                     dE             d eps       ncg     rms          rms(c)
DAV:  30    -0.925810150989E+03    0.49408E-04   -0.57012E-05  1184   0.342E-02    0.171E-01
DAV:  31    -0.925810138357E+03    0.12632E-04   -0.54376E-05  1168   0.239E-02
   1 F= -.92581014E+03 E0= -.92581014E+03  d E =-.315850E-26
```

VASP's list of core levels for the supercell without the hole has it at -80.3063 eV. So the hole adds (-925.810) − (-592.775) + (-80.306) + 0.457 = -412.885 eV to the level's depth.

A hole in Pb1's 4f shell, on a 2×2×2 mesh. The settings with the hole are below, and then the last cycles without it and with it.

```
ENCUT = 450
LREAL = Auto
NBANDS = 106
ISMEAR = 0
SIGMA = 0.03
NELECT = 196.0
METAGGA = R2SCAN
ICORELEVEL = 2
CLNT = 3
CLN = 4
CLL = 3
CLZ = 1

       N       E                     dE             d eps       ncg     rms          rms(c)
DAV:   7    -0.592494055129E+03   -0.62221E-04   -0.69244E-04  2488   0.987E-02    0.535E-02
DAV:   8    -0.592494041729E+03    0.13400E-04   -0.25313E-05  1076   0.295E-02
   1 F= -.59249404E+03 E0= -.59249404E+03  d E =-.565668-108
the core state eigenenergies are
  23-  1s -88309.0878  2s -15834.3425  2p -13589.1172  3s  -3817.2800  3p  -3171.8402
       3d  -2515.6916  4s   -871.9998  4p   -659.4022  4d   -413.1748  4f   -141.3037
       5p    -85.8895  5p    -85.8895

       N       E                     dE             d eps       ncg     rms          rms(c)
DAV:  10    -0.862953986652E+03    0.37790E-04   -0.74037E-04  2456   0.860E-02    0.998E-02
DAV:  11    -0.862953997668E+03   -0.11017E-04   -0.12470E-04  1732   0.501E-02
   1 F= -.86295400E+03 E0= -.86295400E+03  d E =-.427234E-43
```

VASP's list of core levels for the supercell without the hole has it at -141.3037 eV. So the hole adds (-862.954) − (-592.494) + (-141.304) + 0.457 = -411.307 eV to the level's depth.

A hole in Pb2's 4f shell, on a 2×2×2 mesh. The settings with the hole are below, and then the last cycles without it and with it.

```
ENCUT = 450
LREAL = Auto
NBANDS = 106
ISMEAR = 0
SIGMA = 0.03
NELECT = 196.0
METAGGA = R2SCAN
ICORELEVEL = 2
CLNT = 3
CLN = 4
CLL = 3
CLZ = 1

       N       E                     dE             d eps       ncg     rms          rms(c)
DAV:   7    -0.592504916259E+03   -0.44167E-04   -0.84298E-04  2524   0.105E-01    0.450E-02
DAV:   8    -0.592504910601E+03    0.56581E-05   -0.30813E-05  1078   0.292E-02
   1 F= -.59250491E+03 E0= -.59250491E+03  d E =-.286752E-11
the core state eigenenergies are
  23-  1s -88309.2977  2s -15834.5512  2p -13589.3259  3s  -3817.4875  3p  -3172.0476
       3d  -2515.8992  4s   -872.2052  4p   -659.6074  4d   -413.3797  4f   -141.5084
       5p    -86.0894  5p    -86.0894

       N       E                     dE             d eps       ncg     rms          rms(c)
DAV:  10    -0.862760596574E+03   -0.33944E-04   -0.70485E-04  2438   0.110E-01    0.923E-02
DAV:  11    -0.862760616696E+03   -0.20123E-04   -0.13709E-04  1544   0.477E-02
   1 F= -.86276062E+03 E0= -.86276062E+03  d E =-.234812-135
```

VASP's list of core levels for the supercell without the hole has it at -141.5084 eV. So the hole adds (-862.761) − (-592.505) + (-141.508) + 0.457 = -411.308 eV to the level's depth.

A hole in Pb3's 4f shell, on a 2×2×2 mesh. The settings with the hole are below, and then the last cycles without it and with it.

```
ENCUT = 450
LREAL = Auto
NBANDS = 106
ISMEAR = 0
SIGMA = 0.03
NELECT = 196.0
METAGGA = R2SCAN
ICORELEVEL = 2
CLNT = 3
CLN = 4
CLL = 3
CLZ = 1

       N       E                     dE             d eps       ncg     rms          rms(c)
DAV:   7    -0.592497079726E+03   -0.21762E-04   -0.83814E-04  2588   0.104E-01    0.395E-02
DAV:   8    -0.592497078735E+03    0.99049E-06   -0.34375E-05  1096   0.282E-02
   1 F= -.59249708E+03 E0= -.59249708E+03  d E =-.734846-106
the core state eigenenergies are
  23-  1s -88309.0121  2s -15834.2689  2p -13589.0433  3s  -3817.2083  3p  -3171.7685
       3d  -2515.6198  4s   -871.9302  4p   -659.3328  4d   -413.1056  4f   -141.2348
       5p    -85.8228  5p    -85.8228

       N       E                     dE             d eps       ncg     rms          rms(c)
DAV:  12    -0.863005219416E+03   -0.49225E-04   -0.97936E-05  1384   0.418E-02    0.278E-02
DAV:  13    -0.863005212017E+03    0.73994E-05   -0.34655E-05   968   0.346E-02
   1 F= -.86300521E+03 E0= -.86300521E+03  d E =-.485902E-97
```

VASP's list of core levels for the supercell without the hole has it at -141.2348 eV. So the hole adds (-863.005) − (-592.497) + (-141.235) + 0.457 = -411.286 eV to the level's depth.

| Site | Depth (eV) | Hole taken from | What it adds (eV) | Sum (eV) |
| --- | --- | --- | --- | --- |
| Cl1 | 194.138 | Cl1 | -280.704 | -86.566 |
| Cl2 | 193.990 | Cl2 | -280.701 | -86.711 |
| Cl3 | 193.176 | Cl3 | -280.653 | -87.477 |
| Cl4 | 193.819 | Cl5 | -280.676 | -86.857 |
| Cl5 | 193.795 | Cl5 | -280.676 | -86.880 |
| Cl6 | 194.125 | Cl1 | -280.704 | -86.579 |
| Cl7 | 193.926 | Cl2 | -280.701 | -86.775 |
| Cl8 | 193.259 | Cl3 | -280.653 | -87.394 |
| Cl9 | 193.183 | Cl3 | -280.653 | -87.470 |
| Cl10 | 193.253 | Cl3 | -280.653 | -87.400 |
| Pt1 | 81.130 | Pt1 | -412.885 | -331.755 |
| Pb1 | 142.105 | Pb1 | -411.307 | -269.202 |
| Pb2 | 142.311 | Pb2 | -411.308 | -268.997 |
| Pb3 | 142.038 | Pb3 | -411.286 | -269.248 |

### PtPbCl6, a competing phase

Within 0.02 Å its space group is P-1, and its cell of 16 atoms has these vectors in Å, which fix x, y and z: a₁ = (6.3639, 0.0052, 0.0005); a₂ = (0.2741, 6.5665, -0.0016); a₃ = (0.0485, 0.0358, 9.7647). Each atom's number in VASP's tables for this cell (a supercell has its own), its site and its fractional coordinates are:

(This output is printed above, under “NMR shieldings of PtPb3Cl10, polymorph S6”.)

(This table is printed above, under “NMR shieldings of PtPb3Cl10, polymorph S6”.)

The ground state in r²SCAN, on a 4×4×3 mesh, where the highest filled level is at 0.5318 and the lowest empty one at 2.4915 eV. Its core levels, by atom, are:

```
       N       E                     dE             d eps       ncg     rms          rms(c)
DAV:   9    -0.302302045124E+03   -0.18199E-05   -0.23554E-06  3112   0.166E-02
   1 F= -.30230205E+03 E0= -.30230205E+03  d E =-.522405E-22

the core state eigenenergies are
   1-  1s  -2776.4312  2s   -254.4174  2p   -193.3113
   2-  1s  -2776.4312  2s   -254.4174  2p   -193.3113
   3-  1s  -2776.4677  2s   -254.4554  2p   -193.3491
   4-  1s  -2776.4677  2s   -254.4554  2p   -193.3491
   5-  1s  -2776.5968  2s   -254.5797  2p   -193.4738
   6-  1s  -2776.5968  2s   -254.5797  2p   -193.4738
   7-  1s  -2776.4392  2s   -254.4287  2p   -193.3222
   8-  1s  -2776.4392  2s   -254.4287  2p   -193.3222
   9-  1s  -2776.7749  2s   -254.7697  2p   -193.6628
  10-  1s  -2776.7749  2s   -254.7697  2p   -193.6628
  11-  1s  -2776.6381  2s   -254.6351  2p   -193.5280
  12-  1s  -2776.6381  2s   -254.6351  2p   -193.5280
  13-  1s -78608.6370  2s -13850.2717  2p -12011.3104  3s  -3271.4442  3p  -2734.3683
       3d  -2153.7355  4s   -713.0220  4p   -535.8646  4d   -320.4008  4f    -80.5606
  14-  1s -78608.6462  2s -13850.2809  2p -12011.3196  3s  -3271.4534  3p  -2734.3775
       3d  -2153.7447  4s   -713.0309  4p   -535.8736  4d   -320.4098  4f    -80.5695
  15-  1s -88309.5797  2s -15834.8310  2p -13589.6059  3s  -3817.7640  3p  -3172.3241
       3d  -2516.1761  4s   -872.4769  4p   -659.8786  4d   -413.6505  4f   -141.7788
       5p    -86.3536  5p    -86.3536
  16-  1s -88309.5797  2s -15834.8310  2p -13589.6059  3s  -3817.7640  3p  -3172.3241
       3d  -2516.1761  4s   -872.4769  4p   -659.8786  4d   -413.6505  4f   -141.7788
       5p    -86.3536  5p    -86.3536
```

The ground state in LAK, on a 4×4×3 mesh, where the highest filled level is at 0.4984 and the lowest empty one at 2.6150 eV. Its core levels, by atom, are:

```
       N       E                     dE             d eps       ncg     rms          rms(c)
DAV:   9     0.207679972533E+03   -0.30422E-05   -0.37140E-06  3200   0.118E-02
   1 F= 0.20767997E+03 E0= 0.20767997E+03  d E =-.610330E-27

the core state eigenenergies are
   1-  1s  -2781.2108  2s   -257.0528  2p   -195.7947
   2-  1s  -2781.2108  2s   -257.0528  2p   -195.7947
   3-  1s  -2781.2408  2s   -257.0847  2p   -195.8265
   4-  1s  -2781.2408  2s   -257.0847  2p   -195.8265
   5-  1s  -2781.3845  2s   -257.2231  2p   -195.9653
   6-  1s  -2781.3845  2s   -257.2231  2p   -195.9653
   7-  1s  -2781.2242  2s   -257.0692  2p   -195.8109
   8-  1s  -2781.2242  2s   -257.0692  2p   -195.8109
   9-  1s  -2781.5373  2s   -257.3918  2p   -196.1328
  10-  1s  -2781.5373  2s   -257.3918  2p   -196.1328
  11-  1s  -2781.4044  2s   -257.2601  2p   -196.0010
  12-  1s  -2781.4044  2s   -257.2601  2p   -196.0010
  13-  1s -78642.9342  2s -13871.6852  2p -12034.8646  3s  -3281.0235  3p  -2744.5045
       3d  -2165.1857  4s   -717.6275  4p   -540.4279  4d   -324.9908  4f    -84.4643
  14-  1s -78642.9426  2s -13871.6938  2p -12034.8732  3s  -3281.0319  3p  -2744.5128
       3d  -2165.1940  4s   -717.6355  4p   -540.4359  4d   -324.9988  4f    -84.4722
  15-  1s -88344.3021  2s -15857.3119  2p -13614.3257  3s  -3828.0583  3p  -3183.2154
       3d  -2528.4037  4s   -877.4042  4p   -664.7397  4d   -418.6241  4f   -146.2719
       5p    -87.9669  5p    -87.9669
  16-  1s -88344.3021  2s -15857.3119  2p -13614.3257  3s  -3828.0583  3p  -3183.2154
       3d  -2528.4037  4s   -877.4042  4p   -664.7397  4d   -418.6241  4f   -146.2719
       5p    -87.9669  5p    -87.9669
```

A level's depth is the highest filled level less its own energy:

| Site | Shell | Depth in r²SCAN (eV) | Depth in LAK (eV) |
| --- | --- | --- | --- |
| Cl1 | 2p | 193.843 | 196.293 |
| Cl2 | 2p | 193.881 | 196.325 |
| Cl3 | 2p | 194.006 | 196.464 |
| Cl4 | 2p | 193.854 | 196.309 |
| Cl5 | 2p | 194.195 | 196.631 |
| Cl6 | 2p | 194.060 | 196.499 |
| Pt1 | 4f | 81.092 | 84.963 |
| Pt2 | 4f | 81.101 | 84.971 |
| Pb1 | 4f | 142.311 | 146.770 |

Its holes are made in a supercell of 48 atoms, in which a hole's images lie at least 9.3 Å away. The electron leaves the cell, whose charge a uniform background cancels.

The charge's images are screened by the electrons' permittivity, which r²SCAN gives, for independent particles and at zero frequency, as:

```
  frequency dependent      REAL DIELECTRIC FUNCTION (independent particle, no local field effects) density-density
     E(ev)        X           Y           Z          XY          YZ          ZX
  --------------------------------------------------------------------------------------------------------------
    0.000000    5.233276    5.230627    5.226813   -0.002714    0.128951    0.025220
```

With it, Ewald's sum for a point charge in this supercell gives 0.361 eV, which the images have taken off the hole's energy and is added back.

A hole in Cl1's 2p shell, on a 3×2×2 mesh. The settings with the hole are below, and then the last cycles without it and with it.

```
ENCUT = 450
LREAL = Auto
NBANDS = 176
ISMEAR = 0
SIGMA = 0.03
METAGGA = R2SCAN
ICORELEVEL = 2
CLNT = 1
CLN = 2
CLL = 1
CLZ = 1
NELECT = 336.0

       N       E                     dE             d eps       ncg     rms          rms(c)
DAV:   5    -0.909440312997E+03   -0.27087E-03   -0.53616E-03  3550   0.161E-01    0.329E-01
DAV:   6    -0.909440329336E+03   -0.16339E-04   -0.20553E-04  2430   0.391E-02
   1 F= -.90944033E+03 E0= -.90944033E+03  d E =-.750407E-18
the core state eigenenergies are
   1-  1s  -2776.0005  2s   -253.9891  2p   -192.8828

       N       E                     dE             d eps       ncg     rms          rms(c)
DAV:  15    -0.997630214284E+03   -0.83809E-04   -0.20202E-04  2720   0.436E-02    0.417E-02
DAV:  16    -0.997630246524E+03   -0.32241E-04   -0.80521E-05  1740   0.239E-02
   1 F= -.99763025E+03 E0= -.99763025E+03  d E =-.207335E-12
```

VASP's list of core levels for the supercell without the hole has it at -192.8828 eV. So the hole adds (-997.630) − (-909.440) + (-192.883) + 0.361 = -280.712 eV to the level's depth.

A hole in Cl3's 2p shell, on a 3×2×2 mesh. The settings with the hole are below, and then the last cycles without it and with it.

```
ENCUT = 450
LREAL = Auto
NBANDS = 176
ISMEAR = 0
SIGMA = 0.03
METAGGA = R2SCAN
ICORELEVEL = 2
CLNT = 1
CLN = 2
CLL = 1
CLZ = 1
NELECT = 336.0

       N       E                     dE             d eps       ncg     rms          rms(c)
DAV:   5    -0.909440639902E+03   -0.27158E-03   -0.53622E-03  3540   0.161E-01    0.329E-01
DAV:   6    -0.909440656135E+03   -0.16233E-04   -0.20615E-04  2440   0.391E-02
   1 F= -.90944066E+03 E0= -.90944066E+03  d E =-.732027E-18
the core state eigenenergies are
   1-  1s  -2776.1727  2s   -254.1564  2p   -193.0505

       N       E                     dE             d eps       ncg     rms          rms(c)
DAV:  15    -0.997456377693E+03   -0.49857E-04   -0.15079E-04  2100   0.354E-02    0.389E-02
DAV:  16    -0.997456401494E+03   -0.23801E-04   -0.36902E-05  1520   0.171E-02
   1 F= -.99745640E+03 E0= -.99745640E+03  d E =-.777465E-20
```

VASP's list of core levels for the supercell without the hole has it at -193.0505 eV. So the hole adds (-997.456) − (-909.441) + (-193.050) + 0.361 = -280.706 eV to the level's depth.

A hole in Cl5's 2p shell, on a 3×2×2 mesh. The settings with the hole are below, and then the last cycles without it and with it.

```
ENCUT = 450
LREAL = Auto
NBANDS = 176
ISMEAR = 0
SIGMA = 0.03
METAGGA = R2SCAN
ICORELEVEL = 2
CLNT = 1
CLN = 2
CLL = 1
CLZ = 1
NELECT = 336.0

       N       E                     dE             d eps       ncg     rms          rms(c)
DAV:   5    -0.909440696788E+03   -0.27413E-03   -0.53976E-03  3530   0.161E-01    0.329E-01
DAV:   6    -0.909440712814E+03   -0.16026E-04   -0.20835E-04  2460   0.394E-02
   1 F= -.90944071E+03 E0= -.90944071E+03  d E =-.670390E-18
the core state eigenenergies are
   1-  1s  -2776.3597  2s   -254.3528  2p   -193.2460

       N       E                     dE             d eps       ncg     rms          rms(c)
DAV:  15    -0.997308177517E+03   -0.10949E-03   -0.34289E-04  3150   0.564E-02    0.649E-02
DAV:  16    -0.997308198166E+03   -0.20649E-04   -0.96062E-05  1600   0.263E-02
   1 F= -.99730820E+03 E0= -.99730820E+03  d E =-.162763E-11
```

VASP's list of core levels for the supercell without the hole has it at -193.2460 eV. So the hole adds (-997.308) − (-909.441) + (-193.246) + 0.361 = -280.753 eV to the level's depth.

A hole in Pt1's 4f shell, on a 3×2×2 mesh. The settings with the hole are below, and then the last cycles without it and with it.

```
ENCUT = 450
LREAL = Auto
NBANDS = 180
ISMEAR = 0
SIGMA = 0.03
NELECT = 344.0
METAGGA = R2SCAN
ICORELEVEL = 2
CLNT = 2
CLN = 4
CLL = 3
CLZ = 1

       N       E                     dE             d eps       ncg     rms          rms(c)
DAV:   5    -0.909403474588E+03   -0.42130E-03   -0.62356E-03  3260   0.191E-01    0.347E-01
DAV:   6    -0.909403493874E+03   -0.19286E-04   -0.43885E-04  3480   0.458E-02
   1 F= -.90940349E+03 E0= -.90940349E+03  d E =-.781441E-15
the core state eigenenergies are
  37-  1s -78608.2675  2s -13849.8997  2p -12010.9389  3s  -3271.0621  3p  -2733.9861
       3d  -2153.3547  4s   -712.6243  4p   -535.4653  4d   -319.9999  4f    -80.1561

       N       E                     dE             d eps       ncg     rms          rms(c)
DAV:   4    -0.124248769058E+04    0.11669E-05   -0.71062E-06  1680   0.775E-03    0.123E-02
DAV:   5    -0.124248769051E+04    0.69758E-07   -0.33835E-06  1670   0.452E-03
   1 F= -.12424877E+04 E0= -.12424877E+04  d E =-.544756E-19
```

VASP's list of core levels for the supercell without the hole has it at -80.1561 eV. So the hole adds (-1242.488) − (-909.403) + (-80.156) + 0.361 = -412.880 eV to the level's depth.

A hole in Pt2's 4f shell, on a 3×2×2 mesh. The settings with the hole are below, and then the last cycles without it and with it.

```
ENCUT = 450
LREAL = Auto
NBANDS = 180
ISMEAR = 0
SIGMA = 0.03
NELECT = 344.0
METAGGA = R2SCAN
ICORELEVEL = 2
CLNT = 2
CLN = 4
CLL = 3
CLZ = 1

       N       E                     dE             d eps       ncg     rms          rms(c)
DAV:   6    -0.909403630921E+03   -0.18345E-04   -0.53320E-04  3690   0.487E-02    0.310E-01
DAV:   7    -0.909403622955E+03    0.79653E-05   -0.10273E-04  2000   0.311E-02
   1 F= -.90940362E+03 E0= -.90940362E+03  d E =-.105918E-15
the core state eigenenergies are
  37-  1s -78608.2907  2s -13849.9224  2p -12010.9618  3s  -3271.0839  3p  -2734.0079
       3d  -2153.3766  4s   -712.6446  4p   -535.4854  4d   -320.0198  4f    -80.1758

       N       E                     dE             d eps       ncg     rms          rms(c)
DAV:  34    -0.124248603137E+04    0.24571E-03   -0.80332E-04  3160   0.755E-02    0.181E-01
DAV:  35    -0.124248603317E+04   -0.18026E-05   -0.73666E-05  1840   0.222E-02
   1 F= -.12424860E+04 E0= -.12424860E+04  d E =-.297257E-11
```

VASP's list of core levels for the supercell without the hole has it at -80.1758 eV. So the hole adds (-1242.486) − (-909.404) + (-80.176) + 0.361 = -412.898 eV to the level's depth.

A hole in Pb1's 4f shell, on a 3×2×2 mesh. The settings with the hole are below, and then the last cycles without it and with it.

```
ENCUT = 450
LREAL = Auto
NBANDS = 182
ISMEAR = 0
SIGMA = 0.03
NELECT = 348.0
METAGGA = R2SCAN
ICORELEVEL = 2
CLNT = 3
CLN = 4
CLL = 3
CLZ = 1

       N       E                     dE             d eps       ncg     rms          rms(c)
DAV:   5    -0.909119608811E+03   -0.90027E-04   -0.32672E-03  3280   0.140E-01    0.303E-01
DAV:   6    -0.909119636909E+03   -0.28098E-04   -0.32663E-04  3290   0.663E-02
   1 F= -.90911964E+03 E0= -.90911964E+03  d E =-.613654E-92
the core state eigenenergies are
  43-  1s -88309.1676  2s -15834.4208  2p -13589.1956  3s  -3817.3572  3p  -3171.9173
       3d  -2515.7689  4s   -872.0751  4p   -659.4772  4d   -413.2496  4f   -141.3783
       5p    -85.9589  5p    -85.9589

       N       E                     dE             d eps       ncg     rms          rms(c)
DAV:  11    -0.117943681533E+04   -0.63527E-04   -0.86841E-04  3800   0.836E-02    0.110E-01
DAV:  12    -0.117943682847E+04   -0.13139E-04   -0.57284E-05  1840   0.299E-02
   1 F= -.11794368E+04 E0= -.11794368E+04  d E =-.558731E-65
```

VASP's list of core levels for the supercell without the hole has it at -141.3783 eV. So the hole adds (-1179.437) − (-909.120) + (-141.378) + 0.361 = -411.335 eV to the level's depth.

| Site | Depth (eV) | Hole taken from | What it adds (eV) | Sum (eV) |
| --- | --- | --- | --- | --- |
| Cl1 | 193.843 | Cl1 | -280.712 | -86.869 |
| Cl2 | 193.881 | Cl1 | -280.712 | -86.831 |
| Cl3 | 194.006 | Cl3 | -280.706 | -86.700 |
| Cl4 | 193.854 | Cl1 | -280.712 | -86.858 |
| Cl5 | 194.195 | Cl5 | -280.753 | -86.558 |
| Cl6 | 194.060 | Cl5 | -280.753 | -86.693 |
| Pt1 | 81.092 | Pt1 | -412.880 | -331.787 |
| Pt2 | 81.101 | Pt2 | -412.898 | -331.796 |
| Pb1 | 142.311 | Pb1 | -411.335 | -269.024 |

### PbCl2, a competing phase

Within 0.02 Å its space group is Pnma, and its cell of 12 atoms has these vectors in Å, which fix x, y and z: a₁ = (0.0000, -4.5232, 0.0000); a₂ = (-7.5663, 0.0000, 0.0000); a₃ = (0.0000, 0.0000, -9.0502). Each atom's number in VASP's tables for this cell (a supercell has its own), its site and its fractional coordinates are:

(This output is printed above, under “NMR shieldings of PtPb3Cl10, polymorph S6”.)

(This table is printed above, under “NMR shieldings of PtPb3Cl10, polymorph S6”.)

The ground state in r²SCAN, on a 5×3×3 mesh, where the highest filled level is at 0.6246 and the lowest empty one at 4.9749 eV. Its core levels, by atom, are:

```
       N       E                     dE             d eps       ncg     rms          rms(c)
DAV:   8    -0.289099291232E+03   -0.10598E-05   -0.11236E-06   888   0.166E-02
   1 F= -.28909929E+03 E0= -.28909929E+03  d E =-.665633-122

the core state eigenenergies are
   1-  1s  -2775.5113  2s   -253.5366  2p   -192.4270
   2-  1s  -2775.5113  2s   -253.5366  2p   -192.4270
   3-  1s  -2775.5113  2s   -253.5366  2p   -192.4270
   4-  1s  -2775.5113  2s   -253.5366  2p   -192.4270
   5-  1s  -2775.5427  2s   -253.5986  2p   -192.4863
   6-  1s  -2775.5427  2s   -253.5986  2p   -192.4863
   7-  1s  -2775.5427  2s   -253.5986  2p   -192.4863
   8-  1s  -2775.5427  2s   -253.5986  2p   -192.4863
   9-  1s -88309.0895  2s -15834.3410  2p -13589.1159  3s  -3817.2741  3p  -3171.8342
       3d  -2515.6861  4s   -871.9871  4p   -659.3888  4d   -413.1608  4f   -141.2891
       5p    -85.8643  5p    -85.8643
  10-  1s -88309.0895  2s -15834.3410  2p -13589.1159  3s  -3817.2741  3p  -3171.8342
       3d  -2515.6861  4s   -871.9871  4p   -659.3888  4d   -413.1608  4f   -141.2891
       5p    -85.8643  5p    -85.8643
  11-  1s -88309.0895  2s -15834.3410  2p -13589.1159  3s  -3817.2741  3p  -3171.8342
       3d  -2515.6861  4s   -871.9871  4p   -659.3888  4d   -413.1608  4f   -141.2891
       5p    -85.8643  5p    -85.8643
  12-  1s -88309.0895  2s -15834.3410  2p -13589.1159  3s  -3817.2741  3p  -3171.8342
       3d  -2515.6861  4s   -871.9871  4p   -659.3888  4d   -413.1608  4f   -141.2891
       5p    -85.8643  5p    -85.8643
```

The ground state in LAK, on a 5×3×3 mesh, where the highest filled level is at 0.6614 and the lowest empty one at 5.2622 eV. Its core levels, by atom, are:

```
       N       E                     dE             d eps       ncg     rms          rms(c)
DAV:  11     0.204198852107E+03    0.38266E-06   -0.40092E-07   864   0.687E-03
   1 F= 0.20419885E+03 E0= 0.20419885E+03  d E =-.639195E-40

the core state eigenenergies are
   1-  1s  -2780.2042  2s   -256.0847  2p   -194.8240
   2-  1s  -2780.2042  2s   -256.0847  2p   -194.8240
   3-  1s  -2780.2042  2s   -256.0847  2p   -194.8240
   4-  1s  -2780.2042  2s   -256.0847  2p   -194.8240
   5-  1s  -2780.2021  2s   -256.1160  2p   -194.8527
   6-  1s  -2780.2021  2s   -256.1160  2p   -194.8527
   7-  1s  -2780.2021  2s   -256.1160  2p   -194.8527
   8-  1s  -2780.2021  2s   -256.1160  2p   -194.8527
   9-  1s -88343.7318  2s -15856.7416  2p -13613.7555  3s  -3827.4880  3p  -3182.6451
       3d  -2527.8334  4s   -876.8338  4p   -664.1693  4d   -418.0538  4f   -145.7016
       5p    -87.3962  5p    -87.3962
  10-  1s -88343.7318  2s -15856.7416  2p -13613.7555  3s  -3827.4880  3p  -3182.6451
       3d  -2527.8334  4s   -876.8338  4p   -664.1693  4d   -418.0538  4f   -145.7016
       5p    -87.3962  5p    -87.3962
  11-  1s -88343.7318  2s -15856.7416  2p -13613.7555  3s  -3827.4880  3p  -3182.6451
       3d  -2527.8334  4s   -876.8338  4p   -664.1693  4d   -418.0538  4f   -145.7016
       5p    -87.3962  5p    -87.3962
  12-  1s -88343.7318  2s -15856.7416  2p -13613.7555  3s  -3827.4880  3p  -3182.6451
       3d  -2527.8334  4s   -876.8338  4p   -664.1693  4d   -418.0538  4f   -145.7016
       5p    -87.3962  5p    -87.3962
```

A level's depth is the highest filled level less its own energy:

| Site | Shell | Depth in r²SCAN (eV) | Depth in LAK (eV) |
| --- | --- | --- | --- |
| Cl1 | 2p | 193.052 | 195.485 |
| Cl2 | 2p | 193.111 | 195.514 |
| Pb1 | 4f | 141.914 | 146.363 |

Its holes are made in a supercell of 48 atoms, in which a hole's images lie at least 11.8 Å away. The electron leaves the cell, whose charge a uniform background cancels.

The charge's images are screened by the electrons' permittivity, which r²SCAN gives, for independent particles and at zero frequency, as:

```
  frequency dependent      REAL DIELECTRIC FUNCTION (independent particle, no local field effects) density-density
     E(ev)        X           Y           Z          XY          YZ          ZX
  --------------------------------------------------------------------------------------------------------------
    0.000000    4.800899    4.925631    4.837317   -0.000000    0.000000    0.000000
```

With it, Ewald's sum for a point charge in this supercell gives 0.399 eV, which the images have taken off the hole's energy and is added back.

A hole in Cl1's 2p shell, on a 2×2×2 mesh. The settings with the hole are below, and then the last cycles without it and with it.

```
ENCUT = 450
LREAL = Auto
NBANDS = 152
ISMEAR = 0
SIGMA = 0.03
METAGGA = R2SCAN
ICORELEVEL = 2
CLNT = 1
CLN = 2
CLL = 1
CLZ = 1
NELECT = 288.0

       N       E                     dE             d eps       ncg     rms          rms(c)
DAV:   7    -0.116151632758E+04   -0.45192E-04   -0.48734E-04  2220   0.383E-02    0.138E-01
DAV:   8    -0.116151633758E+04   -0.10002E-04   -0.27223E-05  1320   0.155E-02
   1 F= -.11615163E+04 E0= -.11615163E+04  d E =-.957248E-11
the core state eigenenergies are
   1-  1s  -2774.8741  2s   -252.8964  2p   -191.7870

       N       E                     dE             d eps       ncg     rms          rms(c)
DAV:  19    -0.125071566900E+04   -0.12146E-03   -0.14079E-03  2190   0.682E-02    0.107E-01
DAV:  20    -0.125071565527E+04    0.13738E-04   -0.42019E-05  1695   0.146E-02
   1 F= -.12507157E+04 E0= -.12507157E+04  d E =-.601265E-14
```

VASP's list of core levels for the supercell without the hole has it at -191.7870 eV. So the hole adds (-1250.716) − (-1161.516) + (-191.787) + 0.399 = -280.588 eV to the level's depth.

A hole in Cl2's 2p shell, on a 2×2×2 mesh. The settings with the hole are below, and then the last cycles without it and with it.

```
ENCUT = 450
LREAL = Auto
NBANDS = 152
ISMEAR = 0
SIGMA = 0.03
METAGGA = R2SCAN
ICORELEVEL = 2
CLNT = 1
CLN = 2
CLL = 1
CLZ = 1
NELECT = 288.0

       N       E                     dE             d eps       ncg     rms          rms(c)
DAV:   7    -0.116151553002E+04   -0.44151E-04   -0.48681E-04  2160   0.381E-02    0.138E-01
DAV:   8    -0.116151553949E+04   -0.94705E-05   -0.24603E-05  1320   0.145E-02
   1 F= -.11615155E+04 E0= -.11615155E+04  d E =-.968534E-11
the core state eigenenergies are
   1-  1s  -2774.9029  2s   -252.9558  2p   -191.8437

       N       E                     dE             d eps       ncg     rms          rms(c)
DAV:  14    -0.125068792163E+04    0.35020E-04   -0.16560E-03  2160   0.916E-02    0.116E-01
DAV:  15    -0.125068793738E+04   -0.15747E-04   -0.13976E-04  1890   0.265E-02
   1 F= -.12506879E+04 E0= -.12506879E+04  d E =-.788389E-17
```

VASP's list of core levels for the supercell without the hole has it at -191.8437 eV. So the hole adds (-1250.688) − (-1161.516) + (-191.844) + 0.399 = -280.617 eV to the level's depth.

A hole in Pb1's 4f shell, on a 2×2×2 mesh. The settings with the hole are below, and then the last cycles without it and with it.

```
ENCUT = 450
LREAL = Auto
NBANDS = 158
ISMEAR = 0
SIGMA = 0.03
NELECT = 300.0
METAGGA = R2SCAN
ICORELEVEL = 2
CLNT = 2
CLN = 4
CLL = 3
CLZ = 1

       N       E                     dE             d eps       ncg     rms          rms(c)
DAV:   7    -0.116119075397E+04   -0.64237E-04   -0.63438E-04  2205   0.500E-02    0.968E-02
DAV:   8    -0.116119075837E+04   -0.44034E-05   -0.19940E-05  1275   0.211E-02
   1 F= -.11611908E+04 E0= -.11611908E+04  d E =-.111036E-85
the core state eigenenergies are
  33-  1s -88308.4483  2s -15833.7022  2p -13588.4769  3s  -3816.6386  3p  -3171.1987
       3d  -2515.0503  4s   -871.3566  4p   -658.7589  4d   -412.5313  4f   -140.6600
       5p    -85.2421  5p    -85.2421

       N       E                     dE             d eps       ncg     rms          rms(c)
DAV:  10    -0.143219227695E+04    0.96129E-05   -0.10745E-03  2745   0.994E-02    0.994E-02
DAV:  11    -0.143219227560E+04    0.13457E-05   -0.10787E-04  1605   0.391E-02
   1 F= -.14321923E+04 E0= -.14321923E+04  d E =-.106377-101
```

VASP's list of core levels for the supercell without the hole has it at -140.6600 eV. So the hole adds (-1432.192) − (-1161.191) + (-140.660) + 0.399 = -411.263 eV to the level's depth.

| Site | Depth (eV) | Hole taken from | What it adds (eV) | Sum (eV) |
| --- | --- | --- | --- | --- |
| Cl1 | 193.052 | Cl1 | -280.588 | -87.536 |
| Cl2 | 193.111 | Cl2 | -280.617 | -87.506 |
| Pb1 | 141.914 | Pb1 | -411.263 | -269.349 |

### Shifts

The mean of Cl's sums in PtPbCl6, weighted by atoms, is -86.752 eV. So Cl1's line lies at -86.566 − (-86.752) = +0.19 eV from it. The column without the hole is the same difference of the depths alone, and the error bar is how much that changes in LAK.

| Element | Reference | Mean of its sums (eV) |
| --- | --- | --- |
| Cl | PtPbCl6 | -86.752 |
| Pt | PtPbCl6 | -331.792 |
| Pb | PtPbCl6 | -269.024 |

| Line | Phase | Site | Atoms | Reference | Shift (eV) | That shell's level, without the hole (eV) | Own hole |
| --- | --- | --- | --- | --- | --- | --- | --- |
| Cl 2p | S6 | Cl1 | 2 | PtPbCl6 | +0.19 ± <0.01 | +0.17 | yes |
| Cl 2p | S6 | Cl2 | 2 | PtPbCl6 | +0.04 ± 0.01 | +0.02 | yes |
| Cl 2p | S6 | Cl3 | 2 | PtPbCl6 | -0.73 ± 0.04 | -0.80 | yes |
| Cl 2p | S6 | Cl4 | 2 | PtPbCl6 | -0.11 ± 0.03 | -0.15 | no |
| Cl 2p | S6 | Cl5 | 2 | PtPbCl6 | -0.13 ± 0.02 | -0.18 | yes |
| Cl 2p | S6 | Cl6 | 2 | PtPbCl6 | +0.17 ± 0.01 | +0.15 | no |
| Cl 2p | S6 | Cl7 | 2 | PtPbCl6 | -0.02 ± 0.02 | -0.05 | no |
| Cl 2p | S6 | Cl8 | 2 | PtPbCl6 | -0.64 ± 0.01 | -0.71 | no |
| Cl 2p | S6 | Cl9 | 2 | PtPbCl6 | -0.72 ± 0.04 | -0.79 | no |
| Cl 2p | S6 | Cl10 | 2 | PtPbCl6 | -0.65 ± 0.03 | -0.72 | no |
| Cl 2p | PtPbCl6 | Cl1 | 2 | PtPbCl6 | -0.12 ± <0.01 | -0.13 | yes |
| Cl 2p | PtPbCl6 | Cl2 | 2 | PtPbCl6 | -0.08 ± <0.01 | -0.09 | no |
| Cl 2p | PtPbCl6 | Cl3 | 2 | PtPbCl6 | +0.05 ± 0.01 | +0.03 | yes |
| Cl 2p | PtPbCl6 | Cl4 | 2 | PtPbCl6 | -0.11 ± 0.01 | -0.12 | no |
| Cl 2p | PtPbCl6 | Cl5 | 2 | PtPbCl6 | +0.19 ± 0.01 | +0.22 | yes |
| Cl 2p | PtPbCl6 | Cl6 | 2 | PtPbCl6 | +0.06 ± 0.01 | +0.09 | no |
| Cl 2p | PbCl2 | Cl1 | 4 | PtPbCl6 | -0.78 ± 0.01 | -0.92 | yes |
| Cl 2p | PbCl2 | Cl2 | 4 | PtPbCl6 | -0.75 ± 0.04 | -0.86 | yes |
| Pt 4f | S6 | Pt1 | 2 | PtPbCl6 | +0.04 ± 0.02 | +0.03 | yes |
| Pt 4f | PtPbCl6 | Pt1 | 1 | PtPbCl6 | +0.00 ± <0.01 | +0.00 | yes |
| Pt 4f | PtPbCl6 | Pt2 | 1 | PtPbCl6 | +0.00 ± <0.01 | +0.00 | yes |
| Pb 4f | S6 | Pb1 | 2 | PtPbCl6 | -0.18 ± 0.03 | -0.21 | yes |
| Pb 4f | S6 | Pb2 | 2 | PtPbCl6 | +0.03 ± 0.04 | +0.00 | yes |
| Pb 4f | S6 | Pb3 | 2 | PtPbCl6 | -0.22 ± 0.04 | -0.27 | yes |
| Pb 4f | PbCl2 | Pb1 | 4 | PtPbCl6 | -0.32 ± 0.01 | -0.40 | yes |

The spacing of two elements' lines needs no valence top, and no correction for images while both holes stay compact, so its change from a competing phase is the surer mark. Its error bar is how much the same change, taken from the depths alone, differs in LAK.

| Lines | Phase | Competing phase | Difference of the mean sums (eV) | The same in the competing phase (eV) | Change (eV) |
| --- | --- | --- | --- | --- | --- |
| Pt 4f − Cl 2p | S6 | PtPbCl6 | -244.744 | -245.040 | +0.30 ± 0.02 |
| Pb 4f − Cl 2p | S6 | PtPbCl6 | -182.138 | -182.273 | +0.13 ± 0.04 |
| Pb 4f − Cl 2p | S6 | PbCl2 | -182.138 | -181.828 | -0.31 ± 0.05 |
| Pb 4f − Pt 4f | S6 | PtPbCl6 | 62.606 | 62.768 | -0.16 ± 0.06 |

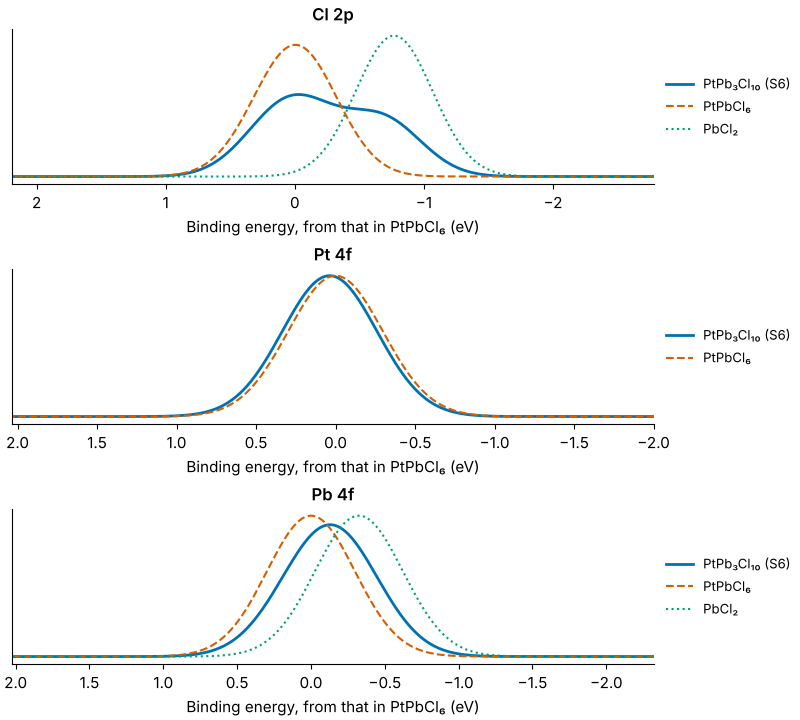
The core-level photoemission lines of PtPb3Cl10 (S6) and of its competing phases, with a core hole, in r²SCAN. Each crystal's energies are counted from its own valence top, or Fermi level if it has no gap, so unless both are metals, an offset between two crystals' lines includes the difference between those zeros. Each panel's zero is the mean line of the phase that its axis names. Lines are drawn 0.7 eV wide, without spin–orbit partners or satellites.


Each is the whole time from the start to the converged result. Like runs can differ several times over from one machine to another.

```
```

## Valence photoemission of PtPb3Cl10, polymorph S6

An X-ray ejects a valence electron from close to a nucleus, where its orbital is much as in the free atom. So the spectrum is the density of filled states, with each element's s, p, d and f parts weighted by that atomic shell's cross-section: I(E) = Σ (σ/s) × D(E), with s the share that is explained below. The weights fall at different rates as the photons harden, so two photon energies tell the orbitals apart.

The states are from r²SCAN, at a cutoff of 500 eV, on the structure that r²SCAN+rVV10 relaxed, and are repeated in LAK, a meta-GGA of another design, for an error bar. Their energies are Kohn–Sham levels, which put localised bands at too small a binding energy. Spin–orbit splitting, satellites, lifetimes and the angle of emission are left out. Spectra are broadened to 0.6 eV at half height.

A cross-section is for a whole electron, while D(E) counts only the part of each state that lies inside the atoms' spheres. So each cross-section is divided by the share of the free atom's orbital that lies inside the same sphere. That is rough where the share is small, as for a cation's empty outer shells.

Nothing bound by more than 34 eV is shown.

Polymorph S6 has the space group Cc and 28 atoms in its cell.

For reference, PtPbCl6 and PbCl2 are relaxed in the same way and put through the same calculation. They made up the lowest mixture of competing phases at 0 K in the learned potential of the structure search. DFT may favour another mixture, so a sample that split could hold other phases, with other spectra.

The cross-sections are calculated for free atoms in their ground configurations, in the Hartree–Fock–Slater model, without relativity. For each electron of a shell l they are σ = (4π²αω/3)[l R(l − 1)² + (l + 1) R(l + 1)²]/(2l + 1), with R the radial dipole integral to the continuum. Each orbital is given the cross-section of the element's outermost shell of that kind. Where the filled s or p shell beneath is in the valence too, states within 6 eV of that deep band's peak are given the deep shell's cross-section instead. A d or f part with no such shell in the valence is mostly the neighbours' tails, and gets no weight.

| Shell | Level in the free atom (eV) | Barns per electron at 1.5 keV | Barns per electron at 6 keV | Radius set for the sphere (Å) | Share inside it |
| --- | --- | --- | --- | --- | --- |
| Cl 3s | -24.7 | 1230 | 44.4 | 1.1 | 0.851 |
| Cl 3p | -12.3 | 378 | 3.89 | 1.1 | 0.719 |
| Pt 6s | -6.4 | 265 | 20.5 | 1.36 | 0.286 |
| Pt 6p | -3.3 | 84.2 | 5.91 | 1.36 | 0.0683 |
| Pt 5d | -11.4 | 2360 | 83.9 | 1.36 | 0.923 |
| Pb 6s | -12.1 | 567 | 44.1 | 1.45 | 0.658 |
| Pb 6p | -5.8 | 339 | 24.6 | 1.45 | 0.385 |
| Pb 5d | -30.8 | 3830 | 153 | 1.45 | 0.992 |

### PtPb3Cl10, polymorph S6

In r²SCAN, on a 4×4×3 mesh, the highest filled level is at 0.8887 eV. The settings and the last cycles are below, and then, as a sample of VASP's projections, those of the highest filled band at the first k-point. The atoms are 20 Cl, 2 Pt, 6 Pb, in that order.

```
ENCUT = 500
ISMEAR = 0
SIGMA = 0.03
METAGGA = R2SCAN
LORBIT = 1
RWIGS = 1.1 1.36 1.45

       N       E                     dE             d eps       ncg     rms          rms(c)
DAV:   6    -0.590863853051E+03    0.57661E-04   -0.70783E-04 12222   0.172E-01    0.169E-01
DAV:   7    -0.590863878128E+03   -0.25077E-04   -0.11448E-04  7173   0.411E-02
   1 F= -.59086388E+03 E0= -.59086388E+03  d E =-.419318E-30

band   136 # energy    0.86650071 # occ.  2.00000000
ion      s     py     pz     px    dxy    dyz    dz2    dxz  x2-y2  fy3x2   fxyz   fyz2    fz3   fxz2   fzx2    fx3    tot
    1  0.000  0.001  0.001  0.003  0.000  0.000  0.000  0.000  0.000  0.000  0.000  0.000  0.000  0.000  0.000  0.000  0.005
    2  0.000  0.000  0.024  0.003  0.000  0.000  0.000  0.000  0.000  0.000  0.000  0.000  0.000  0.000  0.000  0.000  0.026
    3  0.000  0.001  0.018  0.004  0.000  0.000  0.000  0.000  0.000  0.000  0.000  0.000  0.000  0.000  0.000  0.000  0.024
    4  0.000  0.001  0.018  0.004  0.000  0.000  0.000  0.000  0.000  0.000  0.000  0.000  0.000  0.000  0.000  0.000  0.024
    5  0.000  0.000  0.000  0.057  0.000  0.000  0.000  0.000  0.000  0.000  0.000  0.000  0.000  0.000  0.000  0.000  0.057
    6  0.000  0.001  0.002  0.000  0.000  0.000  0.000  0.000  0.000  0.000  0.000  0.000  0.000  0.000  0.000  0.000  0.003
    7  0.000  0.000  0.024  0.003  0.000  0.000  0.000  0.000  0.000  0.000  0.000  0.000  0.000  0.000  0.000  0.000  0.026
    8  0.000  0.000  0.000  0.057  0.000  0.000  0.000  0.000  0.000  0.000  0.000  0.000  0.000  0.000  0.000  0.000  0.057
    9  0.000  0.001  0.005  0.010  0.000  0.000  0.000  0.000  0.000  0.000  0.000  0.000  0.000  0.000  0.000  0.000  0.016
   10  0.000  0.001  0.005  0.010  0.000  0.000  0.000  0.000  0.000  0.000  0.000  0.000  0.000  0.000  0.000  0.000  0.016
   11  0.000  0.000  0.000  0.002  0.000  0.000  0.000  0.000  0.000  0.000  0.000  0.000  0.000  0.000  0.000  0.000  0.003
   12  0.000  0.000  0.000  0.002  0.000  0.000  0.000  0.000  0.000  0.000  0.000  0.000  0.000  0.000  0.000  0.000  0.003
   13  0.000  0.014  0.001  0.000  0.000  0.000  0.000  0.000  0.000  0.000  0.000  0.000  0.000  0.000  0.000  0.000  0.016
   14  0.000  0.014  0.001  0.000  0.000  0.000  0.000  0.000  0.000  0.000  0.000  0.000  0.000  0.000  0.000  0.000  0.016
   15  0.000  0.001  0.001  0.003  0.000  0.000  0.000  0.000  0.000  0.000  0.000  0.000  0.000  0.000  0.000  0.000  0.005
   16  0.000  0.001  0.002  0.000  0.000  0.000  0.000  0.000  0.000  0.000  0.000  0.000  0.000  0.000  0.000  0.000  0.003
   17  0.000  0.006  0.052  0.024  0.000  0.000  0.000  0.000  0.000  0.000  0.000  0.000  0.000  0.000  0.000  0.000  0.082
   18  0.000  0.006  0.052  0.024  0.000  0.000  0.000  0.000  0.000  0.000  0.000  0.000  0.000  0.000  0.000  0.000  0.082
   19  0.000  0.007  0.006  0.000  0.000  0.000  0.000  0.000  0.000  0.000  0.000  0.000  0.000  0.000  0.000  0.000  0.013
   20  0.000  0.007  0.006  0.000  0.000  0.000  0.000  0.000  0.000  0.000  0.000  0.000  0.000  0.000  0.000  0.000  0.013
   21  0.000  0.000  0.000  0.000  0.003  0.000  0.002  0.048  0.005  0.000  0.000  0.000  0.000  0.000  0.000  0.000  0.058
   22  0.000  0.000  0.000  0.000  0.003  0.000  0.002  0.048  0.005  0.000  0.000  0.000  0.000  0.000  0.000  0.000  0.058
   23  0.061  0.001  0.000  0.000  0.000  0.000  0.000  0.000  0.000  0.000  0.000  0.000  0.000  0.000  0.000  0.000  0.063
   24  0.061  0.001  0.000  0.000  0.000  0.000  0.000  0.000  0.000  0.000  0.000  0.000  0.000  0.000  0.000  0.000  0.063
   25  0.001  0.000  0.000  0.000  0.000  0.000  0.000  0.000  0.000  0.000  0.000  0.000  0.000  0.000  0.000  0.000  0.002
   26  0.001  0.000  0.000  0.000  0.000  0.000  0.000  0.000  0.000  0.000  0.000  0.000  0.000  0.000  0.000  0.000  0.002
   27  0.004  0.000  0.000  0.000  0.000  0.000  0.000  0.000  0.000  0.000  0.000  0.000  0.000  0.000  0.000  0.000  0.004
   28  0.004  0.000  0.000  0.000  0.000  0.000  0.000  0.000  0.000  0.000  0.000  0.000  0.000  0.000  0.000  0.000  0.004
tot    0.133  0.066  0.218  0.207  0.006  0.001  0.004  0.098  0.011  0.000  0.000  0.000  0.001  0.000  0.000  0.000  0.746
```

In LAK, on a 4×4×3 mesh, the highest filled level is at 0.8801 eV. The settings and the last cycles are below, and then, as a sample of VASP's projections, those of the highest filled band at the first k-point. The atoms are 20 Cl, 2 Pt, 6 Pb, in that order.

```
ENCUT = 500
ISMEAR = 0
SIGMA = 0.03
METAGGA = LAK
LORBIT = 1
RWIGS = 1.1 1.36 1.45

       N       E                     dE             d eps       ncg     rms          rms(c)
DAV:   7     0.412550856921E+03    0.14399E-04   -0.30697E-04 10071   0.819E-02    0.176E-01
DAV:   8     0.412550847761E+03   -0.91610E-05   -0.10225E-04  7200   0.401E-02
   1 F= 0.41255085E+03 E0= 0.41255085E+03  d E =-.469913E-23

band   136 # energy    0.86039588 # occ.  2.00000000
ion      s     py     pz     px    dxy    dyz    dz2    dxz  x2-y2  fy3x2   fxyz   fyz2    fz3   fxz2   fzx2    fx3    tot
    1  0.000  0.002  0.001  0.003  0.000  0.000  0.000  0.000  0.000  0.000  0.000  0.000  0.000  0.000  0.000  0.000  0.005
    2  0.000  0.000  0.024  0.002  0.000  0.000  0.000  0.000  0.000  0.000  0.000  0.000  0.000  0.000  0.000  0.000  0.026
    3  0.000  0.001  0.019  0.005  0.000  0.000  0.000  0.000  0.000  0.000  0.000  0.000  0.000  0.000  0.000  0.000  0.025
    4  0.000  0.001  0.019  0.005  0.000  0.000  0.000  0.000  0.000  0.000  0.000  0.000  0.000  0.000  0.000  0.000  0.025
    5  0.000  0.000  0.000  0.055  0.000  0.000  0.000  0.000  0.000  0.000  0.000  0.000  0.000  0.000  0.000  0.000  0.055
    6  0.000  0.001  0.002  0.000  0.000  0.000  0.000  0.000  0.000  0.000  0.000  0.000  0.000  0.000  0.000  0.000  0.003
    7  0.000  0.000  0.023  0.002  0.000  0.000  0.000  0.000  0.000  0.000  0.000  0.000  0.000  0.000  0.000  0.000  0.026
    8  0.000  0.000  0.000  0.055  0.000  0.000  0.000  0.000  0.000  0.000  0.000  0.000  0.000  0.000  0.000  0.000  0.055
    9  0.000  0.001  0.005  0.009  0.000  0.000  0.000  0.000  0.000  0.000  0.000  0.000  0.000  0.000  0.000  0.000  0.015
   10  0.000  0.001  0.005  0.009  0.000  0.000  0.000  0.000  0.000  0.000  0.000  0.000  0.000  0.000  0.000  0.000  0.015
   11  0.000  0.000  0.000  0.002  0.000  0.000  0.000  0.000  0.000  0.000  0.000  0.000  0.000  0.000  0.000  0.000  0.003
   12  0.000  0.000  0.000  0.002  0.000  0.000  0.000  0.000  0.000  0.000  0.000  0.000  0.000  0.000  0.000  0.000  0.003
   13  0.000  0.015  0.001  0.000  0.000  0.000  0.000  0.000  0.000  0.000  0.000  0.000  0.000  0.000  0.000  0.000  0.016
   14  0.000  0.015  0.001  0.000  0.000  0.000  0.000  0.000  0.000  0.000  0.000  0.000  0.000  0.000  0.000  0.000  0.016
   15  0.000  0.002  0.001  0.003  0.000  0.000  0.000  0.000  0.000  0.000  0.000  0.000  0.000  0.000  0.000  0.000  0.005
   16  0.000  0.001  0.002  0.000  0.000  0.000  0.000  0.000  0.000  0.000  0.000  0.000  0.000  0.000  0.000  0.000  0.003
   17  0.000  0.007  0.052  0.025  0.000  0.000  0.000  0.000  0.000  0.000  0.000  0.000  0.000  0.000  0.000  0.000  0.084
   18  0.000  0.007  0.052  0.025  0.000  0.000  0.000  0.000  0.000  0.000  0.000  0.000  0.000  0.000  0.000  0.000  0.084
   19  0.000  0.007  0.006  0.000  0.000  0.000  0.000  0.000  0.000  0.000  0.000  0.000  0.000  0.000  0.000  0.000  0.014
   20  0.000  0.007  0.006  0.000  0.000  0.000  0.000  0.000  0.000  0.000  0.000  0.000  0.000  0.000  0.000  0.000  0.014
   21  0.000  0.000  0.000  0.000  0.003  0.000  0.002  0.046  0.004  0.000  0.000  0.000  0.000  0.000  0.000  0.000  0.055
   22  0.000  0.000  0.000  0.000  0.003  0.000  0.002  0.046  0.004  0.000  0.000  0.000  0.000  0.000  0.000  0.000  0.055
   23  0.062  0.001  0.000  0.000  0.000  0.000  0.000  0.000  0.000  0.000  0.000  0.000  0.000  0.000  0.000  0.000  0.065
   24  0.062  0.001  0.000  0.000  0.000  0.000  0.000  0.000  0.000  0.000  0.000  0.000  0.000  0.000  0.000  0.000  0.065
   25  0.001  0.000  0.000  0.000  0.000  0.000  0.000  0.000  0.000  0.000  0.000  0.000  0.000  0.000  0.000  0.000  0.002
   26  0.001  0.000  0.000  0.000  0.000  0.000  0.000  0.000  0.000  0.000  0.000  0.000  0.000  0.000  0.000  0.000  0.002
   27  0.004  0.000  0.000  0.000  0.000  0.000  0.000  0.000  0.000  0.000  0.000  0.000  0.000  0.000  0.000  0.000  0.005
   28  0.004  0.000  0.000  0.000  0.000  0.000  0.000  0.000  0.000  0.000  0.000  0.000  0.000  0.000  0.000  0.000  0.005
tot    0.137  0.070  0.219  0.203  0.006  0.001  0.004  0.093  0.009  0.000  0.000  0.000  0.001  0.000  0.000  0.000  0.745
```

The filled states of r²SCAN, per eV and atom, summed from VASP's projections with a Gaussian of standard deviation 0.15 eV, and the two spectra in barns per eV and atom, are below. Rows with next to no filled states are left out.

| Binding energy (eV) | Cl s | Cl p | Cl d | Pt s | Pt p | Pt d | Pb s | Pb p | Pb d | At 1.5 keV | At 6 keV |
| --- | --- | --- | --- | --- | --- | --- | --- | --- | --- | --- | --- |
| -0.4 | 0.000 | 0.001 | 0.000 | 0.000 | 0.000 | 0.000 | 0.000 | 0.000 | 0.000 | 32.6 | 1.04 |
| -0.2 | 0.000 | 0.029 | 0.000 | 0.000 | 0.000 | 0.008 | 0.007 | 0.000 | 0.000 | 133 | 4.15 |
| 0.0 | 0.000 | 0.203 | 0.000 | 0.000 | 0.000 | 0.060 | 0.040 | 0.002 | 0.001 | 336 | 10.2 |
| 0.2 | 0.001 | 0.487 | 0.001 | 0.000 | 0.000 | 0.129 | 0.074 | 0.006 | 0.001 | 567 | 16.3 |
| 0.4 | 0.001 | 0.697 | 0.001 | 0.000 | 0.001 | 0.132 | 0.062 | 0.007 | 0.002 | 710 | 18.8 |
| 0.6 | 0.002 | 0.828 | 0.001 | 0.000 | 0.001 | 0.107 | 0.039 | 0.007 | 0.003 | 753 | 18 |
| 0.8 | 0.002 | 0.894 | 0.001 | 0.000 | 0.001 | 0.087 | 0.024 | 0.008 | 0.004 | 756 | 16.5 |
| 1.0 | 0.002 | 0.985 | 0.001 | 0.000 | 0.002 | 0.082 | 0.017 | 0.011 | 0.006 | 747 | 15.4 |
| 1.2 | 0.002 | 0.951 | 0.001 | 0.000 | 0.002 | 0.067 | 0.015 | 0.013 | 0.007 | 703 | 14.1 |
| 1.4 | 0.003 | 0.823 | 0.001 | 0.000 | 0.003 | 0.051 | 0.012 | 0.015 | 0.007 | 625 | 12.5 |
| 1.6 | 0.003 | 0.700 | 0.001 | 0.000 | 0.003 | 0.041 | 0.008 | 0.019 | 0.006 | 544 | 11.1 |
| 1.8 | 0.004 | 0.613 | 0.001 | 0.000 | 0.003 | 0.037 | 0.007 | 0.025 | 0.005 | 486 | 10.3 |
| 2.0 | 0.005 | 0.547 | 0.001 | 0.000 | 0.003 | 0.036 | 0.007 | 0.031 | 0.004 | 447 | 9.98 |
| 2.2 | 0.005 | 0.518 | 0.001 | 0.000 | 0.004 | 0.036 | 0.008 | 0.037 | 0.004 | 408 | 9.56 |
| 2.4 | 0.004 | 0.428 | 0.001 | 0.000 | 0.004 | 0.029 | 0.007 | 0.036 | 0.003 | 348 | 8.48 |
| 2.6 | 0.003 | 0.300 | 0.000 | 0.000 | 0.004 | 0.018 | 0.007 | 0.030 | 0.003 | 278 | 7.03 |
| 2.8 | 0.003 | 0.236 | 0.000 | 0.000 | 0.005 | 0.015 | 0.007 | 0.025 | 0.002 | 233 | 6.05 |
| 3.0 | 0.003 | 0.224 | 0.001 | 0.000 | 0.012 | 0.013 | 0.004 | 0.015 | 0.001 | 236 | 6.09 |
| 3.2 | 0.006 | 0.386 | 0.001 | 0.000 | 0.029 | 0.016 | 0.004 | 0.014 | 0.001 | 264 | 6.67 |
| 3.4 | 0.005 | 0.407 | 0.001 | 0.000 | 0.032 | 0.014 | 0.003 | 0.013 | 0.001 | 242 | 6.03 |
| 3.6 | 0.002 | 0.156 | 0.000 | 0.000 | 0.013 | 0.005 | 0.001 | 0.005 | 0.000 | 159 | 4.07 |
| 3.8 | 0.000 | 0.017 | 0.000 | 0.000 | 0.001 | 0.002 | 0.000 | 0.001 | 0.000 | 138 | 4.2 |
| 4.0 | 0.000 | 0.023 | 0.001 | 0.000 | 0.000 | 0.045 | 0.002 | 0.001 | 0.000 | 315 | 10.6 |
| 4.2 | 0.002 | 0.139 | 0.004 | 0.001 | 0.000 | 0.257 | 0.013 | 0.004 | 0.000 | 634 | 21.4 |
| 4.4 | 0.003 | 0.227 | 0.006 | 0.001 | 0.001 | 0.391 | 0.016 | 0.008 | 0.001 | 778 | 26.3 |
| 4.6 | 0.002 | 0.113 | 0.003 | 0.002 | 0.000 | 0.179 | 0.006 | 0.004 | 0.000 | 620 | 21 |
| 4.8 | 0.008 | 0.079 | 0.001 | 0.016 | 0.000 | 0.053 | 0.005 | 0.001 | 0.000 | 492 | 16.7 |
| 5.0 | 0.025 | 0.234 | 0.004 | 0.045 | 0.000 | 0.162 | 0.014 | 0.002 | 0.000 | 590 | 20 |
| 5.2 | 0.026 | 0.292 | 0.006 | 0.033 | 0.000 | 0.284 | 0.012 | 0.002 | 0.000 | 647 | 21.8 |
| 5.4 | 0.010 | 0.120 | 0.003 | 0.009 | 0.000 | 0.134 | 0.004 | 0.001 | 0.000 | 449 | 15 |
| 5.6 | 0.001 | 0.011 | 0.000 | 0.001 | 0.000 | 0.013 | 0.000 | 0.000 | 0.000 | 186 | 6.32 |
| 5.8 | 0.001 | 0.001 | 0.000 | 0.000 | 0.000 | 0.000 | 0.005 | 0.000 | 0.000 | 61.5 | 2.67 |
| 6.0 | 0.004 | 0.008 | 0.000 | 0.001 | 0.000 | 0.001 | 0.037 | 0.000 | 0.000 | 58.6 | 3.63 |
| 6.2 | 0.009 | 0.017 | 0.000 | 0.002 | 0.000 | 0.002 | 0.087 | 0.000 | 0.000 | 98.8 | 6.43 |
| 6.4 | 0.010 | 0.022 | 0.000 | 0.001 | 0.000 | 0.003 | 0.119 | 0.000 | 0.000 | 149 | 9.82 |
| 6.6 | 0.012 | 0.035 | 0.001 | 0.001 | 0.000 | 0.004 | 0.183 | 0.000 | 0.000 | 206 | 13.7 |
| 6.8 | 0.011 | 0.052 | 0.001 | 0.001 | 0.000 | 0.005 | 0.266 | 0.000 | 0.000 | 244 | 16.4 |
| 7.0 | 0.008 | 0.052 | 0.001 | 0.001 | 0.000 | 0.005 | 0.256 | 0.000 | 0.000 | 223 | 15 |
| 7.2 | 0.004 | 0.027 | 0.000 | 0.000 | 0.000 | 0.002 | 0.126 | 0.000 | 0.000 | 143 | 9.64 |
| 7.4 | 0.001 | 0.006 | 0.000 | 0.000 | 0.000 | 0.000 | 0.026 | 0.000 | 0.000 | 61.2 | 4.12 |
| 7.6 | 0.000 | 0.000 | 0.000 | 0.000 | 0.000 | 0.000 | 0.002 | 0.000 | 0.000 | 16.7 | 1.13 |
| 13.2 | 0.020 | 0.000 | 0.000 | 0.000 | 0.000 | 0.000 | 0.000 | 0.000 | 0.002 | 169 | 6.25 |
| 13.4 | 0.210 | 0.000 | 0.000 | 0.000 | 0.000 | 0.000 | 0.000 | 0.001 | 0.020 | 452 | 16.7 |
| 13.6 | 0.541 | 0.000 | 0.000 | 0.000 | 0.000 | 0.000 | 0.001 | 0.002 | 0.050 | 744 | 27.5 |
| 13.8 | 0.519 | 0.000 | 0.000 | 0.000 | 0.000 | 0.000 | 0.003 | 0.003 | 0.043 | 855 | 31.6 |
| 14.0 | 0.417 | 0.001 | 0.000 | 0.000 | 0.001 | 0.002 | 0.005 | 0.002 | 0.022 | 895 | 33 |
| 14.2 | 0.637 | 0.002 | 0.000 | 0.000 | 0.005 | 0.008 | 0.007 | 0.002 | 0.017 | 1060 | 39 |
| 14.4 | 0.899 | 0.002 | 0.000 | 0.001 | 0.009 | 0.017 | 0.004 | 0.001 | 0.020 | 1240 | 45.5 |
| 14.6 | 0.903 | 0.002 | 0.000 | 0.001 | 0.008 | 0.021 | 0.003 | 0.001 | 0.021 | 1140 | 41.8 |
| 14.8 | 0.401 | 0.001 | 0.000 | 0.000 | 0.003 | 0.010 | 0.002 | 0.000 | 0.010 | 752 | 27.6 |
| 15.0 | 0.081 | 0.001 | 0.000 | 0.002 | 0.000 | 0.001 | 0.000 | 0.000 | 0.004 | 439 | 16.3 |
| 15.2 | 0.189 | 0.002 | 0.000 | 0.010 | 0.000 | 0.000 | 0.001 | 0.000 | 0.016 | 601 | 23.2 |
| 15.4 | 0.194 | 0.002 | 0.000 | 0.010 | 0.000 | 0.000 | 0.001 | 0.000 | 0.056 | 1920 | 75.9 |
| 15.6 | 0.047 | 0.001 | 0.000 | 0.002 | 0.000 | 0.000 | 0.000 | 0.000 | 0.811 | 5470 | 217 |
| 15.8 | 0.044 | 0.001 | 0.000 | 0.000 | 0.000 | 0.000 | 0.000 | 0.000 | 3.359 | 9950 | 395 |
| 16.0 | 0.068 | 0.001 | 0.000 | 0.001 | 0.000 | 0.000 | 0.000 | 0.000 | 3.907 | 11000 | 436 |
| 16.2 | 0.036 | 0.001 | 0.000 | 0.000 | 0.000 | 0.000 | 0.000 | 0.000 | 1.779 | 7380 | 293 |
| 16.4 | 0.005 | 0.000 | 0.000 | 0.000 | 0.000 | 0.000 | 0.000 | 0.000 | 0.246 | 3020 | 120 |
| 16.6 | 0.000 | 0.000 | 0.000 | 0.000 | 0.000 | 0.000 | 0.000 | 0.000 | 0.007 | 738 | 29.3 |

The peaks at 1.5 keV are below. A peak's place in LAK is the energy that has the same share of the electrons above it.

| Phase | Binding energy (eV) | In LAK (eV) | Height (b/eV per atom) | Made of |
| --- | --- | --- | --- | --- |
| S6 | 0.8 ± <0.1 | 0.8 | 756 | Cl p 62%, Pt d 31% |
| S6 | 4.4 ± 0.1 | 4.3 | 778 | Pt d 87%, Cl p 11% |
| S6 | 5.2 ± 0.1 | 5.1 | 647 | Pt d 74%, Cl p 17% |
| S6 | 6.8 ± 0.1 | 6.7 | 244 | Pb s 79% |
| S6 | 14.4 ± 0.2 | 14.6 | 1240 | Cl s 90% |
| S6 | 15.9 ± 0.1 | 16.0 | 11100 | Pb d 99% |

### PtPbCl6, a competing phase

In r²SCAN, on a 4×4×3 mesh, the highest filled level is at 1.1420 eV. The settings and the last cycles are below, and then, as a sample of VASP's projections, those of the highest filled band at the first k-point. The atoms are 12 Cl, 2 Pt, 2 Pb, in that order.

```
ENCUT = 500
ISMEAR = 0
SIGMA = 0.03
METAGGA = R2SCAN
LORBIT = 1
RWIGS = 1.1 1.36 1.45

       N       E                     dE             d eps       ncg     rms          rms(c)
DAV:   6    -0.302409635272E+03    0.78419E-05   -0.30465E-04  6448   0.112E-01    0.798E-02
DAV:   7    -0.302409647439E+03   -0.12166E-04   -0.33972E-05  3592   0.269E-02
   1 F= -.30240965E+03 E0= -.30240965E+03  d E =-.644477E-33

band    76 # energy    0.88215661 # occ.  2.00000000
ion      s     py     pz     px    dxy    dyz    dz2    dxz  x2-y2  fy3x2   fxyz   fyz2    fz3   fxz2   fzx2    fx3    tot
    1  0.000  0.003  0.046  0.001  0.000  0.000  0.000  0.000  0.000  0.000  0.000  0.000  0.000  0.000  0.000  0.000  0.051
    2  0.000  0.003  0.046  0.001  0.000  0.000  0.000  0.000  0.000  0.000  0.000  0.000  0.000  0.000  0.000  0.000  0.051
    3  0.000  0.000  0.040  0.009  0.000  0.000  0.000  0.000  0.000  0.000  0.000  0.000  0.000  0.000  0.000  0.000  0.049
    4  0.000  0.000  0.040  0.009  0.000  0.000  0.000  0.000  0.000  0.000  0.000  0.000  0.000  0.000  0.000  0.000  0.049
    5  0.000  0.021  0.000  0.000  0.000  0.000  0.000  0.000  0.000  0.000  0.000  0.000  0.000  0.000  0.000  0.000  0.021
    6  0.000  0.021  0.000  0.000  0.000  0.000  0.000  0.000  0.000  0.000  0.000  0.000  0.000  0.000  0.000  0.000  0.021
    7  0.000  0.062  0.003  0.002  0.000  0.000  0.000  0.000  0.000  0.000  0.000  0.000  0.000  0.000  0.000  0.000  0.068
    8  0.000  0.062  0.003  0.002  0.000  0.000  0.000  0.000  0.000  0.000  0.000  0.000  0.000  0.000  0.000  0.000  0.068
    9  0.000  0.001  0.012  0.000  0.000  0.000  0.000  0.000  0.000  0.000  0.000  0.000  0.000  0.000  0.000  0.000  0.013
   10  0.000  0.001  0.012  0.000  0.000  0.000  0.000  0.000  0.000  0.000  0.000  0.000  0.000  0.000  0.000  0.000  0.013
   11  0.000  0.000  0.004  0.000  0.000  0.000  0.000  0.000  0.000  0.000  0.000  0.000  0.000  0.000  0.000  0.000  0.005
   12  0.000  0.000  0.004  0.000  0.000  0.000  0.000  0.000  0.000  0.000  0.000  0.000  0.000  0.000  0.000  0.000  0.005
   13  0.000  0.000  0.000  0.000  0.014  0.074  0.001  0.029  0.000  0.000  0.000  0.000  0.000  0.000  0.000  0.000  0.118
   14  0.000  0.000  0.000  0.000  0.025  0.191  0.006  0.002  0.002  0.000  0.000  0.000  0.000  0.000  0.000  0.000  0.226
   15  0.000  0.001  0.000  0.000  0.000  0.000  0.000  0.000  0.000  0.000  0.000  0.000  0.000  0.000  0.000  0.000  0.003
   16  0.000  0.001  0.000  0.000  0.000  0.000  0.000  0.000  0.000  0.000  0.000  0.000  0.000  0.000  0.000  0.000  0.003
tot    0.003  0.179  0.209  0.026  0.040  0.266  0.008  0.031  0.003  0.000  0.000  0.000  0.000  0.000  0.000  0.000  0.765
```

In LAK, on a 4×4×3 mesh, the highest filled level is at 1.1127 eV. The settings and the last cycles are below, and then, as a sample of VASP's projections, those of the highest filled band at the first k-point. The atoms are 12 Cl, 2 Pt, 2 Pb, in that order.

```
ENCUT = 500
ISMEAR = 0
SIGMA = 0.03
METAGGA = LAK
LORBIT = 1
RWIGS = 1.1 1.36 1.45

       N       E                     dE             d eps       ncg     rms          rms(c)
DAV:   7     0.207675518067E+03   -0.78308E-05   -0.25481E-04  5802   0.915E-02    0.547E-02
DAV:   8     0.207675509949E+03   -0.81181E-05   -0.42939E-05  4112   0.322E-02
   1 F= 0.20767551E+03 E0= 0.20767551E+03  d E =-.828375E-29

band    76 # energy    0.86274937 # occ.  2.00000000
ion      s     py     pz     px    dxy    dyz    dz2    dxz  x2-y2  fy3x2   fxyz   fyz2    fz3   fxz2   fzx2    fx3    tot
    1  0.000  0.004  0.048  0.001  0.000  0.000  0.000  0.000  0.000  0.000  0.000  0.000  0.000  0.000  0.000  0.000  0.053
    2  0.000  0.004  0.048  0.001  0.000  0.000  0.000  0.000  0.000  0.000  0.000  0.000  0.000  0.000  0.000  0.000  0.053
    3  0.000  0.000  0.040  0.009  0.000  0.000  0.000  0.000  0.000  0.000  0.000  0.000  0.000  0.000  0.000  0.000  0.050
    4  0.000  0.000  0.040  0.009  0.000  0.000  0.000  0.000  0.000  0.000  0.000  0.000  0.000  0.000  0.000  0.000  0.050
    5  0.000  0.020  0.000  0.000  0.000  0.000  0.000  0.000  0.000  0.000  0.000  0.000  0.000  0.000  0.000  0.000  0.020
    6  0.000  0.020  0.000  0.000  0.000  0.000  0.000  0.000  0.000  0.000  0.000  0.000  0.000  0.000  0.000  0.000  0.020
    7  0.000  0.061  0.002  0.002  0.000  0.000  0.000  0.000  0.000  0.000  0.000  0.000  0.000  0.000  0.000  0.000  0.066
    8  0.000  0.061  0.002  0.002  0.000  0.000  0.000  0.000  0.000  0.000  0.000  0.000  0.000  0.000  0.000  0.000  0.066
    9  0.000  0.001  0.011  0.000  0.000  0.000  0.000  0.000  0.000  0.000  0.000  0.000  0.000  0.000  0.000  0.000  0.012
   10  0.000  0.001  0.011  0.000  0.000  0.000  0.000  0.000  0.000  0.000  0.000  0.000  0.000  0.000  0.000  0.000  0.012
   11  0.000  0.000  0.004  0.001  0.000  0.000  0.000  0.000  0.000  0.000  0.000  0.000  0.000  0.000  0.000  0.000  0.005
   12  0.000  0.000  0.004  0.001  0.000  0.000  0.000  0.000  0.000  0.000  0.000  0.000  0.000  0.000  0.000  0.000  0.005
   13  0.000  0.000  0.000  0.000  0.015  0.072  0.001  0.031  0.000  0.000  0.000  0.000  0.000  0.000  0.000  0.000  0.120
   14  0.000  0.000  0.000  0.000  0.025  0.189  0.006  0.003  0.002  0.000  0.000  0.000  0.000  0.000  0.000  0.000  0.225
   15  0.000  0.001  0.000  0.000  0.000  0.000  0.000  0.000  0.000  0.000  0.000  0.000  0.000  0.000  0.000  0.000  0.003
   16  0.000  0.001  0.000  0.000  0.000  0.000  0.000  0.000  0.000  0.000  0.000  0.000  0.000  0.000  0.000  0.000  0.003
tot    0.003  0.175  0.211  0.026  0.040  0.263  0.008  0.034  0.003  0.000  0.000  0.000  0.000  0.000  0.000  0.000  0.764
```

The filled states of r²SCAN, per eV and atom, summed from VASP's projections with a Gaussian of standard deviation 0.15 eV, and the two spectra in barns per eV and atom, are below. Rows with next to no filled states are left out.

| Binding energy (eV) | Cl s | Cl p | Cl d | Pt s | Pt p | Pt d | Pt f | Pb s | Pb p | Pb d | At 1.5 keV | At 6 keV |
| --- | --- | --- | --- | --- | --- | --- | --- | --- | --- | --- | --- | --- |
| -0.4 | 0.000 | 0.001 | 0.000 | 0.000 | 0.000 | 0.000 | 0.000 | 0.000 | 0.000 | 0.000 | 29.5 | 0.944 |
| -0.2 | 0.000 | 0.018 | 0.000 | 0.000 | 0.000 | 0.010 | 0.000 | 0.003 | 0.000 | 0.000 | 130 | 4.11 |
| 0.0 | 0.000 | 0.127 | 0.000 | 0.000 | 0.000 | 0.069 | 0.000 | 0.019 | 0.002 | 0.000 | 371 | 11.5 |
| 0.2 | 0.001 | 0.385 | 0.001 | 0.000 | 0.001 | 0.212 | 0.001 | 0.035 | 0.003 | 0.001 | 706 | 21.2 |
| 0.4 | 0.001 | 0.615 | 0.002 | 0.000 | 0.001 | 0.300 | 0.001 | 0.030 | 0.004 | 0.001 | 945 | 27.2 |
| 0.6 | 0.001 | 0.733 | 0.002 | 0.000 | 0.001 | 0.235 | 0.002 | 0.021 | 0.004 | 0.001 | 986 | 26.3 |
| 0.8 | 0.002 | 0.903 | 0.001 | 0.000 | 0.003 | 0.151 | 0.004 | 0.012 | 0.006 | 0.003 | 927 | 22.1 |
| 1.0 | 0.002 | 1.079 | 0.001 | 0.000 | 0.004 | 0.108 | 0.007 | 0.009 | 0.007 | 0.004 | 864 | 18.6 |
| 1.2 | 0.003 | 0.996 | 0.001 | 0.000 | 0.004 | 0.094 | 0.007 | 0.008 | 0.009 | 0.004 | 799 | 16.7 |
| 1.4 | 0.003 | 0.824 | 0.002 | 0.001 | 0.004 | 0.096 | 0.006 | 0.007 | 0.012 | 0.004 | 721 | 15.4 |
| 1.6 | 0.004 | 0.708 | 0.002 | 0.001 | 0.005 | 0.091 | 0.006 | 0.006 | 0.015 | 0.003 | 637 | 14.1 |
| 1.8 | 0.004 | 0.601 | 0.002 | 0.000 | 0.006 | 0.073 | 0.006 | 0.004 | 0.017 | 0.002 | 546 | 12.3 |
| 2.0 | 0.004 | 0.523 | 0.002 | 0.000 | 0.006 | 0.056 | 0.005 | 0.003 | 0.019 | 0.002 | 446 | 10.1 |
| 2.2 | 0.004 | 0.411 | 0.001 | 0.000 | 0.005 | 0.038 | 0.004 | 0.003 | 0.019 | 0.001 | 329 | 7.49 |
| 2.4 | 0.002 | 0.211 | 0.001 | 0.000 | 0.003 | 0.016 | 0.002 | 0.001 | 0.012 | 0.001 | 215 | 4.92 |
| 2.6 | 0.001 | 0.099 | 0.000 | 0.000 | 0.005 | 0.004 | 0.001 | 0.001 | 0.003 | 0.000 | 171 | 4.07 |
| 2.8 | 0.004 | 0.258 | 0.001 | 0.000 | 0.024 | 0.011 | 0.001 | 0.003 | 0.002 | 0.001 | 235 | 5.89 |
| 3.0 | 0.008 | 0.469 | 0.003 | 0.000 | 0.043 | 0.026 | 0.002 | 0.006 | 0.005 | 0.001 | 342 | 8.82 |
| 3.2 | 0.009 | 0.501 | 0.003 | 0.000 | 0.045 | 0.041 | 0.002 | 0.009 | 0.007 | 0.002 | 391 | 10.4 |
| 3.4 | 0.007 | 0.384 | 0.002 | 0.000 | 0.034 | 0.042 | 0.001 | 0.010 | 0.007 | 0.001 | 355 | 9.88 |
| 3.6 | 0.003 | 0.191 | 0.001 | 0.000 | 0.016 | 0.036 | 0.001 | 0.009 | 0.005 | 0.001 | 311 | 9.45 |
| 3.8 | 0.002 | 0.082 | 0.001 | 0.000 | 0.005 | 0.068 | 0.000 | 0.014 | 0.003 | 0.000 | 402 | 13.4 |
| 4.0 | 0.002 | 0.108 | 0.003 | 0.001 | 0.002 | 0.201 | 0.000 | 0.021 | 0.003 | 0.001 | 699 | 23.8 |
| 4.2 | 0.004 | 0.230 | 0.007 | 0.003 | 0.001 | 0.438 | 0.000 | 0.015 | 0.005 | 0.001 | 1040 | 35.1 |
| 4.4 | 0.005 | 0.276 | 0.008 | 0.005 | 0.001 | 0.466 | 0.000 | 0.009 | 0.007 | 0.001 | 1120 | 37.8 |
| 4.6 | 0.006 | 0.199 | 0.005 | 0.009 | 0.001 | 0.278 | 0.000 | 0.005 | 0.007 | 0.001 | 978 | 32.8 |
| 4.8 | 0.019 | 0.216 | 0.004 | 0.035 | 0.000 | 0.187 | 0.000 | 0.003 | 0.004 | 0.000 | 938 | 31.4 |
| 5.0 | 0.044 | 0.419 | 0.009 | 0.066 | 0.000 | 0.363 | 0.000 | 0.005 | 0.003 | 0.001 | 1070 | 35.8 |
| 5.2 | 0.036 | 0.393 | 0.009 | 0.046 | 0.000 | 0.385 | 0.000 | 0.005 | 0.002 | 0.001 | 1050 | 34.9 |
| 5.4 | 0.018 | 0.235 | 0.005 | 0.026 | 0.000 | 0.225 | 0.000 | 0.003 | 0.002 | 0.000 | 736 | 24.4 |
| 5.6 | 0.005 | 0.068 | 0.001 | 0.007 | 0.000 | 0.064 | 0.000 | 0.001 | 0.001 | 0.000 | 353 | 11.6 |
| 5.8 | 0.000 | 0.005 | 0.000 | 0.001 | 0.000 | 0.005 | 0.000 | 0.000 | 0.000 | 0.000 | 110 | 3.63 |
| 6.4 | 0.000 | 0.000 | 0.000 | 0.000 | 0.000 | 0.000 | 0.000 | 0.002 | 0.000 | 0.000 | 24.4 | 1.61 |
| 6.6 | 0.002 | 0.007 | 0.000 | 0.000 | 0.000 | 0.001 | 0.000 | 0.039 | 0.000 | 0.000 | 80.7 | 5.31 |
| 6.8 | 0.009 | 0.033 | 0.001 | 0.002 | 0.000 | 0.005 | 0.000 | 0.171 | 0.000 | 0.000 | 160 | 10.5 |
| 7.0 | 0.010 | 0.048 | 0.001 | 0.003 | 0.000 | 0.010 | 0.000 | 0.228 | 0.000 | 0.000 | 197 | 12.8 |
| 7.2 | 0.005 | 0.032 | 0.001 | 0.001 | 0.000 | 0.009 | 0.000 | 0.142 | 0.000 | 0.000 | 154 | 9.89 |
| 7.4 | 0.001 | 0.009 | 0.000 | 0.000 | 0.000 | 0.003 | 0.000 | 0.038 | 0.000 | 0.000 | 77.1 | 4.92 |
| 7.6 | 0.000 | 0.001 | 0.000 | 0.000 | 0.000 | 0.000 | 0.000 | 0.003 | 0.000 | 0.000 | 24.4 | 1.55 |
| 13.8 | 0.004 | 0.000 | 0.000 | 0.000 | 0.000 | 0.000 | 0.000 | 0.000 | 0.000 | 0.000 | 145 | 5.32 |
| 14.0 | 0.122 | 0.000 | 0.000 | 0.000 | 0.002 | 0.001 | 0.000 | 0.000 | 0.000 | 0.004 | 570 | 20.9 |
| 14.2 | 0.827 | 0.003 | 0.000 | 0.000 | 0.010 | 0.015 | 0.002 | 0.001 | 0.001 | 0.028 | 1320 | 48.4 |
| 14.4 | 1.556 | 0.006 | 0.000 | 0.001 | 0.015 | 0.039 | 0.003 | 0.002 | 0.001 | 0.051 | 1890 | 69.3 |
| 14.6 | 1.245 | 0.005 | 0.000 | 0.002 | 0.011 | 0.034 | 0.002 | 0.002 | 0.001 | 0.038 | 1760 | 64.4 |
| 14.8 | 0.613 | 0.002 | 0.000 | 0.001 | 0.007 | 0.012 | 0.001 | 0.002 | 0.001 | 0.016 | 1150 | 42.3 |
| 15.0 | 0.203 | 0.001 | 0.000 | 0.003 | 0.002 | 0.002 | 0.000 | 0.001 | 0.000 | 0.007 | 660 | 24.4 |
| 15.2 | 0.285 | 0.003 | 0.000 | 0.015 | 0.000 | 0.001 | 0.000 | 0.001 | 0.001 | 0.017 | 511 | 19.2 |
| 15.4 | 0.338 | 0.004 | 0.000 | 0.018 | 0.000 | 0.001 | 0.000 | 0.002 | 0.001 | 0.018 | 585 | 22.4 |
| 15.6 | 0.127 | 0.001 | 0.000 | 0.007 | 0.000 | 0.000 | 0.000 | 0.001 | 0.000 | 0.018 | 1270 | 50 |
| 15.8 | 0.021 | 0.000 | 0.000 | 0.001 | 0.000 | 0.000 | 0.000 | 0.000 | 0.000 | 0.410 | 3580 | 142 |
| 16.0 | 0.046 | 0.001 | 0.000 | 0.001 | 0.000 | 0.000 | 0.000 | 0.000 | 0.000 | 2.402 | 6550 | 260 |
| 16.2 | 0.058 | 0.001 | 0.000 | 0.001 | 0.000 | 0.001 | 0.000 | 0.000 | 0.000 | 2.544 | 6670 | 265 |
| 16.4 | 0.013 | 0.000 | 0.000 | 0.000 | 0.000 | 0.000 | 0.000 | 0.000 | 0.000 | 0.489 | 3710 | 147 |
| 16.6 | 0.001 | 0.000 | 0.000 | 0.000 | 0.000 | 0.000 | 0.000 | 0.000 | 0.000 | 0.017 | 1120 | 44.7 |

The peaks at 1.5 keV are below. A peak's place in LAK is the energy that has the same share of the electrons above it.

| Phase | Binding energy (eV) | In LAK (eV) | Height (b/eV per atom) | Made of |
| --- | --- | --- | --- | --- |
| PtPbCl6 | 0.5 ± <0.1 | 0.5 | 987 | Pt d 61%, Cl p 35% |
| PtPbCl6 | 3.2 ± 0.1 | 3.1 | 391 | Cl p 57%, Pt d 23%, Pt p 12% |
| PtPbCl6 | 4.4 ± 0.1 | 4.3 | 1120 | Pt d 86%, Cl p 11% |
| PtPbCl6 | 5.1 ± 0.1 | 5.0 | 1100 | Pt d 74%, Cl p 17% |
| PtPbCl6 | 7.0 ± 0.1 | 6.9 | 197 | Pb s 74%, Pt d 10% |
| PtPbCl6 | 14.5 ± 0.2 | 14.7 | 1920 | Cl s 88% |
| PtPbCl6 | 16.1 ± 0.1 | 16.2 | 7130 | Pb d 99% |

### PbCl2, a competing phase

In r²SCAN, on a 6×4×3 mesh, the highest filled level is at 1.1739 eV. The settings and the last cycles are below, and then, as a sample of VASP's projections, those of the highest filled band at the first k-point. The atoms are 8 Cl, 4 Pb, in that order.

```
ENCUT = 500
ISMEAR = 0
SIGMA = 0.03
METAGGA = R2SCAN
LORBIT = 1
RWIGS = 1.1 1.45

       N       E                     dE             d eps       ncg     rms          rms(c)
DAV:   5    -0.289138943198E+03   -0.95549E-04   -0.44595E-04  4384   0.104E-01    0.331E-02
DAV:   6    -0.289138950796E+03   -0.75983E-05   -0.28955E-05  3144   0.757E-02
   1 F= -.28913895E+03 E0= -.28913895E+03  d E =-.213382E-86

band    60 # energy    1.03530661 # occ.  2.00000000
ion      s     py     pz     px    dxy    dyz    dz2    dxz  x2-y2  fy3x2   fxyz   fyz2    fz3   fxz2   fzx2    fx3    tot
    1  0.000  0.000  0.043  0.000  0.000  0.000  0.000  0.000  0.000  0.000  0.000  0.000  0.000  0.000  0.000  0.000  0.044
    2  0.000  0.000  0.043  0.000  0.000  0.000  0.000  0.000  0.000  0.000  0.000  0.000  0.000  0.000  0.000  0.000  0.044
    3  0.000  0.000  0.043  0.000  0.000  0.000  0.000  0.000  0.000  0.000  0.000  0.000  0.000  0.000  0.000  0.000  0.044
    4  0.000  0.000  0.043  0.000  0.000  0.000  0.000  0.000  0.000  0.000  0.000  0.000  0.000  0.000  0.000  0.000  0.044
    5  0.000  0.000  0.091  0.002  0.000  0.000  0.000  0.000  0.000  0.000  0.000  0.000  0.000  0.000  0.000  0.000  0.093
    6  0.000  0.000  0.091  0.002  0.000  0.000  0.000  0.000  0.000  0.000  0.000  0.000  0.000  0.000  0.000  0.000  0.093
    7  0.000  0.000  0.091  0.002  0.000  0.000  0.000  0.000  0.000  0.000  0.000  0.000  0.000  0.000  0.000  0.000  0.093
    8  0.000  0.000  0.091  0.002  0.000  0.000  0.000  0.000  0.000  0.000  0.000  0.000  0.000  0.000  0.000  0.000  0.093
    9  0.040  0.000  0.000  0.000  0.000  0.000  0.000  0.000  0.000  0.000  0.000  0.000  0.000  0.000  0.000  0.000  0.042
   10  0.040  0.000  0.000  0.000  0.000  0.000  0.000  0.000  0.000  0.000  0.000  0.000  0.000  0.000  0.000  0.000  0.042
   11  0.040  0.000  0.000  0.000  0.000  0.000  0.000  0.000  0.000  0.000  0.000  0.000  0.000  0.000  0.000  0.000  0.042
   12  0.040  0.000  0.000  0.000  0.000  0.000  0.000  0.000  0.000  0.000  0.000  0.000  0.000  0.000  0.000  0.000  0.042
tot    0.162  0.000  0.537  0.009  0.000  0.000  0.000  0.000  0.000  0.000  0.000  0.000  0.002  0.001  0.000  0.001  0.712
```

In LAK, on a 6×4×3 mesh, the highest filled level is at 1.2148 eV. The settings and the last cycles are below, and then, as a sample of VASP's projections, those of the highest filled band at the first k-point. The atoms are 8 Cl, 4 Pb, in that order.

```
ENCUT = 500
ISMEAR = 0
SIGMA = 0.03
METAGGA = LAK
LORBIT = 1
RWIGS = 1.1 1.45

       N       E                     dE             d eps       ncg     rms          rms(c)
DAV:   8     0.204224066805E+03    0.17623E-04   -0.76918E-06  2432   0.309E-02    0.775E-03
DAV:   9     0.204224070416E+03    0.36112E-05   -0.40986E-06  2232   0.218E-02
   1 F= 0.20422407E+03 E0= 0.20422407E+03  d E =-.110179E-19

band    60 # energy    1.07751574 # occ.  2.00000000
ion      s     py     pz     px    dxy    dyz    dz2    dxz  x2-y2  fy3x2   fxyz   fyz2    fz3   fxz2   fzx2    fx3    tot
    1  0.000  0.000  0.043  0.000  0.000  0.000  0.000  0.000  0.000  0.000  0.000  0.000  0.000  0.000  0.000  0.000  0.043
    2  0.000  0.000  0.043  0.000  0.000  0.000  0.000  0.000  0.000  0.000  0.000  0.000  0.000  0.000  0.000  0.000  0.043
    3  0.000  0.000  0.043  0.000  0.000  0.000  0.000  0.000  0.000  0.000  0.000  0.000  0.000  0.000  0.000  0.000  0.043
    4  0.000  0.000  0.043  0.000  0.000  0.000  0.000  0.000  0.000  0.000  0.000  0.000  0.000  0.000  0.000  0.000  0.043
    5  0.000  0.000  0.091  0.002  0.000  0.000  0.000  0.000  0.000  0.000  0.000  0.000  0.000  0.000  0.000  0.000  0.093
    6  0.000  0.000  0.091  0.002  0.000  0.000  0.000  0.000  0.000  0.000  0.000  0.000  0.000  0.000  0.000  0.000  0.093
    7  0.000  0.000  0.091  0.002  0.000  0.000  0.000  0.000  0.000  0.000  0.000  0.000  0.000  0.000  0.000  0.000  0.093
    8  0.000  0.000  0.091  0.002  0.000  0.000  0.000  0.000  0.000  0.000  0.000  0.000  0.000  0.000  0.000  0.000  0.093
    9  0.041  0.000  0.000  0.000  0.000  0.000  0.000  0.000  0.000  0.000  0.000  0.000  0.000  0.000  0.000  0.000  0.042
   10  0.041  0.000  0.000  0.000  0.000  0.000  0.000  0.000  0.000  0.000  0.000  0.000  0.000  0.000  0.000  0.000  0.042
   11  0.041  0.000  0.000  0.000  0.000  0.000  0.000  0.000  0.000  0.000  0.000  0.000  0.000  0.000  0.000  0.000  0.042
   12  0.041  0.000  0.000  0.000  0.000  0.000  0.000  0.000  0.000  0.000  0.000  0.000  0.000  0.000  0.000  0.000  0.042
tot    0.163  0.000  0.536  0.009  0.000  0.000  0.000  0.000  0.000  0.000  0.000  0.000  0.002  0.001  0.000  0.001  0.712
```

The filled states of r²SCAN, per eV and atom, summed from VASP's projections with a Gaussian of standard deviation 0.15 eV, and the two spectra in barns per eV and atom, are below. Rows with next to no filled states are left out.

| Binding energy (eV) | Cl s | Cl p | Pb s | Pb p | Pb d | Pb f | At 1.5 keV | At 6 keV |
| --- | --- | --- | --- | --- | --- | --- | --- | --- |
| -0.4 | 0.000 | 0.001 | 0.000 | 0.000 | 0.000 | 0.000 | 26.9 | 0.775 |
| -0.2 | 0.000 | 0.045 | 0.010 | 0.000 | 0.000 | 0.000 | 111 | 3.18 |
| 0.0 | 0.000 | 0.352 | 0.076 | 0.003 | 0.001 | 0.001 | 277 | 7.78 |
| 0.2 | 0.001 | 0.766 | 0.159 | 0.008 | 0.003 | 0.002 | 447 | 11.9 |
| 0.4 | 0.001 | 0.749 | 0.116 | 0.010 | 0.004 | 0.002 | 550 | 12.8 |
| 0.6 | 0.001 | 0.987 | 0.049 | 0.013 | 0.009 | 0.003 | 630 | 12.2 |
| 0.8 | 0.002 | 1.303 | 0.034 | 0.020 | 0.013 | 0.004 | 683 | 11.8 |
| 1.0 | 0.002 | 1.130 | 0.029 | 0.021 | 0.013 | 0.003 | 638 | 10.8 |
| 1.2 | 0.002 | 0.789 | 0.021 | 0.021 | 0.009 | 0.002 | 516 | 8.97 |
| 1.4 | 0.003 | 0.570 | 0.014 | 0.025 | 0.007 | 0.001 | 409 | 7.52 |
| 1.6 | 0.004 | 0.524 | 0.012 | 0.031 | 0.006 | 0.001 | 356 | 6.94 |
| 1.8 | 0.004 | 0.517 | 0.011 | 0.036 | 0.006 | 0.001 | 336 | 6.81 |
| 2.0 | 0.005 | 0.467 | 0.008 | 0.037 | 0.006 | 0.001 | 321 | 6.67 |
| 2.2 | 0.005 | 0.466 | 0.006 | 0.041 | 0.005 | 0.001 | 311 | 6.56 |
| 2.4 | 0.005 | 0.437 | 0.004 | 0.042 | 0.004 | 0.001 | 310 | 6.62 |
| 2.6 | 0.005 | 0.473 | 0.004 | 0.049 | 0.005 | 0.001 | 321 | 6.95 |
| 2.8 | 0.005 | 0.525 | 0.004 | 0.056 | 0.005 | 0.001 | 322 | 7.06 |
| 3.0 | 0.004 | 0.462 | 0.003 | 0.054 | 0.004 | 0.000 | 277 | 6.14 |
| 3.2 | 0.002 | 0.269 | 0.002 | 0.034 | 0.002 | 0.000 | 183 | 4.11 |
| 3.4 | 0.001 | 0.073 | 0.000 | 0.010 | 0.000 | 0.000 | 85.7 | 1.95 |
| 3.6 | 0.000 | 0.008 | 0.000 | 0.001 | 0.000 | 0.000 | 26.8 | 0.614 |
| 5.0 | 0.000 | 0.000 | 0.002 | 0.000 | 0.000 | 0.000 | 6.33 | 0.43 |
| 5.2 | 0.002 | 0.001 | 0.011 | 0.000 | 0.000 | 0.000 | 18.9 | 1.28 |
| 5.4 | 0.005 | 0.003 | 0.034 | 0.000 | 0.000 | 0.000 | 40.6 | 2.76 |
| 5.6 | 0.008 | 0.006 | 0.065 | 0.000 | 0.000 | 0.000 | 67.7 | 4.61 |
| 5.8 | 0.009 | 0.009 | 0.080 | 0.000 | 0.000 | 0.000 | 102 | 7 |
| 6.0 | 0.012 | 0.017 | 0.131 | 0.000 | 0.000 | 0.000 | 161 | 11 |
| 6.2 | 0.017 | 0.032 | 0.226 | 0.001 | 0.000 | 0.000 | 250 | 17.2 |
| 6.4 | 0.018 | 0.056 | 0.356 | 0.001 | 0.000 | 0.000 | 347 | 24.1 |
| 6.6 | 0.017 | 0.083 | 0.494 | 0.001 | 0.000 | 0.000 | 380 | 26.5 |
| 6.8 | 0.008 | 0.058 | 0.335 | 0.000 | 0.000 | 0.000 | 293 | 20.5 |
| 7.0 | 0.002 | 0.016 | 0.092 | 0.000 | 0.000 | 0.000 | 148 | 10.4 |
| 7.2 | 0.000 | 0.001 | 0.008 | 0.000 | 0.000 | 0.000 | 47.1 | 3.31 |
| 13.0 | 0.010 | 0.000 | 0.000 | 0.000 | 0.001 | 0.000 | 204 | 7.5 |
| 13.2 | 0.209 | 0.000 | 0.000 | 0.000 | 0.014 | 0.000 | 681 | 25 |
| 13.4 | 0.973 | 0.000 | 0.002 | 0.002 | 0.069 | 0.000 | 1340 | 49.2 |
| 13.6 | 1.220 | 0.000 | 0.003 | 0.004 | 0.086 | 0.000 | 1670 | 61.3 |
| 13.8 | 0.879 | 0.001 | 0.005 | 0.005 | 0.053 | 0.000 | 1490 | 54.9 |
| 14.0 | 0.674 | 0.001 | 0.008 | 0.004 | 0.032 | 0.000 | 1110 | 40.9 |
| 14.2 | 0.424 | 0.000 | 0.010 | 0.002 | 0.016 | 0.000 | 728 | 26.9 |
| 14.4 | 0.228 | 0.000 | 0.008 | 0.001 | 0.006 | 0.000 | 410 | 15.2 |
| 14.6 | 0.078 | 0.000 | 0.003 | 0.000 | 0.001 | 0.000 | 186 | 6.92 |
| 14.8 | 0.010 | 0.000 | 0.000 | 0.000 | 0.000 | 0.000 | 95.4 | 3.64 |
| 15.0 | 0.000 | 0.000 | 0.000 | 0.000 | 0.000 | 0.000 | 424 | 16.8 |
| 15.2 | 0.000 | 0.000 | 0.000 | 0.000 | 0.032 | 0.000 | 2610 | 104 |
| 15.4 | 0.004 | 0.000 | 0.000 | 0.000 | 1.055 | 0.000 | 9080 | 361 |
| 15.6 | 0.047 | 0.002 | 0.000 | 0.000 | 6.243 | 0.000 | 17300 | 686 |
| 15.8 | 0.092 | 0.002 | 0.000 | 0.000 | 6.945 | 0.000 | 18000 | 716 |
| 16.0 | 0.033 | 0.000 | 0.000 | 0.000 | 1.540 | 0.000 | 10400 | 412 |
| 16.2 | 0.002 | 0.000 | 0.000 | 0.000 | 0.071 | 0.000 | 3280 | 130 |
| 16.4 | 0.000 | 0.000 | 0.000 | 0.000 | 0.001 | 0.000 | 575 | 22.9 |

The peaks at 1.5 keV are below. A peak's place in LAK is the energy that has the same share of the electrons above it.

| Phase | Binding energy (eV) | In LAK (eV) | Height (b/eV per atom) | Made of |
| --- | --- | --- | --- | --- |
| PbCl2 | 0.8 ± <0.1 | 0.8 | 683 | Cl p 86% |
| PbCl2 | 6.6 ± 0.1 | 6.5 | 380 | Pb s 86% |
| PbCl2 | 13.6 ± 0.2 | 13.8 | 1670 | Cl s 84%, Pb d 15% |
| PbCl2 | 15.7 ± 0.1 | 15.8 | 19000 | Pb d 100% |

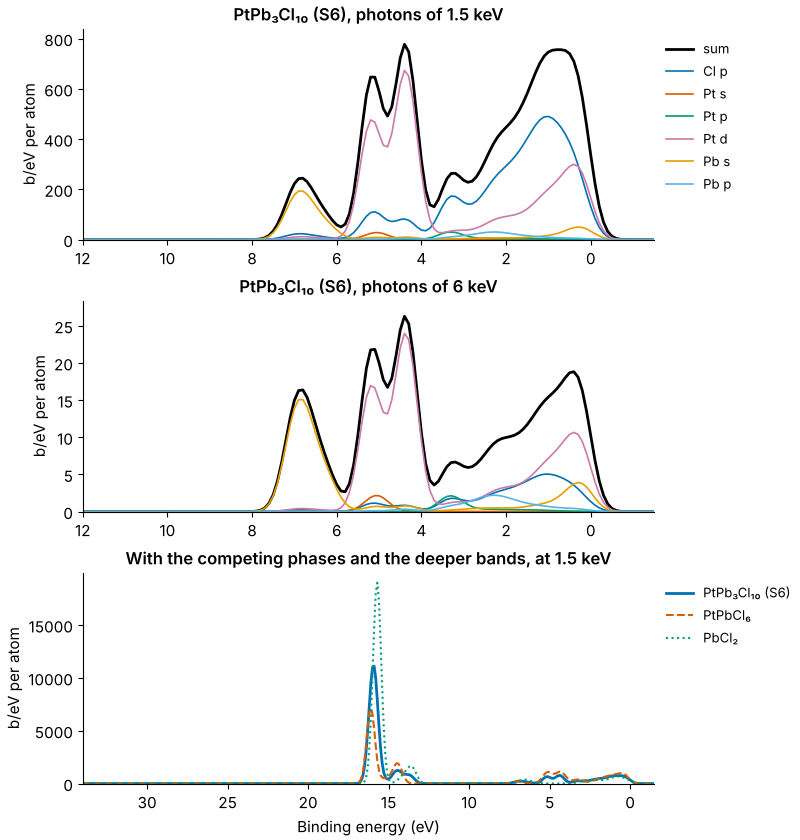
The valence photoemission of PtPb3Cl10 (S6) in r²SCAN without spin–orbit coupling, by orbital at two photon energies, and beside its competing phases. Each crystal's energies are counted from its own valence top, or Fermi level if it has no gap, and lines are drawn 0.6 eV wide. The first two panels are scaled to the upper band, so a deeper peak may run off them.


Each is the whole time from the start to the converged result. Like runs can differ several times over from one machine to another.

```
```

## X-ray absorption at the K edges of PtPb3Cl10, polymorph S6

At a K edge an X-ray lifts a 1s electron into the empty states that have p character at the same atom. The edge's place follows the atom's charge, and its shape the neighbours' arrangement, so it is a fingerprint of the site that needs no long-range order. An electron-loss spectrum at small angles has the same shape.

The hole pulls those states down, so it is put in. For each absorbing site a supercell is converged in r²SCAN at a cutoff of 450 eV, with the atoms held and one electron taken from that atom's 1s shell. With that density held, many more bands are found on a mesh at least as fine, and VASP sums the dipole transitions into the imaginary permittivity ε₂. It prints that multiplied by the factor CH_AMPLIFICATION, and the cross-section is σ = ωε₂V/c, with V the supercell's volume.

A transition's energy is the cost of making the hole, plus the empty level's own energy, which in a metal is counted from the Fermi level. That holds a constant of the absorber's PAW file, so only differences between crystals have meaning. The absorbing atom can have a fuller PAW file than the others, with its hole or without, so one supercell's energy and count of electrons can differ from one absorbing element to the next. The holes are made on sites that are picked to differ in the ground state's core levels and in neighbours, and each stands for the sites that are most like it in both. Quadrupole transitions, spin–orbit coupling, vibrations, multiplets and the hole's lifetime are left out.

Polymorph S6 has the space group Cc and 28 atoms in its cell.

For reference, PtPbCl6 and PbCl2 are relaxed in the same way and put through the same calculation. They made up the lowest mixture of competing phases at 0 K in the learned potential of the structure search. DFT may favour another mixture, so a sample that split could hold other phases, with other spectra.

### PtPb3Cl10, polymorph S6

Within 0.02 Å its space group is Cc, and its cell of 28 atoms has these vectors in Å, which fix x, y and z: a₁ = (7.6949, -5.6396, 0.0100); a₂ = (7.6949, 5.6396, 0.0100); a₃ = (1.3153, -5.6396, 8.5833). Each atom's number in VASP's tables for this cell (a supercell has its own), its site and its fractional coordinates are:

(This output is printed above, under “Core-level photoemission of PtPb3Cl10, polymorph S6”.)

(This table is printed above, under “NMR shieldings of PtPb3Cl10, polymorph S6”.)

Its holes are made in a supercell of 28 atoms, in which a hole's images lie at least 9.5 Å away. The electron leaves the cell, whose charge a uniform background cancels.

With this electronic permittivity, from r²SCAN for independent particles, the images' energy is 0.457 eV.

```
  frequency dependent      REAL DIELECTRIC FUNCTION (independent particle, no local field effects) density-density
     E(ev)        X           Y           Z
  ------------------------------------------------
    0.000000    5.069545    5.113718    4.860327
```

Only the diagonal is shown and used.

A hole in Cl1's 1s shell, on a 2×2×2 mesh. The settings with the hole are below, and then the last cycles without it and with it.

```
ENCUT = 450
LREAL = Auto
NBANDS = 100
ISMEAR = 0
SIGMA = 0.03
METAGGA = R2SCAN
ICORELEVEL = 2
CLNT = 1
CLN = 1
CLL = 0
CLZ = 1
NELECT = 184.0

       N       E                     dE             d eps       ncg     rms          rms(c)
DAV:   6    -0.592815222304E+03    0.11090E-03   -0.96338E-04  2130   0.104E-01    0.510E-02
DAV:   7    -0.592815240496E+03   -0.18192E-04   -0.11884E-04  1845   0.342E-02
   1 F= -.59281524E+03 E0= -.59281524E+03  d E =-.122696E-12
the core state eigenenergies are
   1-  1s  -2776.4154  2s   -254.4096  2p   -193.3027

       N       E                     dE             d eps       ncg     rms          rms(c)
DAV:  13    -0.567768623133E+03   -0.11600E-03   -0.14858E-04  1920   0.390E-02    0.408E-02
DAV:  14    -0.567768618271E+03    0.48615E-05   -0.98342E-06  1200   0.118E-02
   1 F= -.56776862E+03 E0= -.56776862E+03  d E =-.393674E-22
```

The transitions use 540 bands on a 4×3×3 mesh, and are amplified 300000 times. These are VASP's rows round the strongest, with the energy in eV on its own scale and ε₂ along xx, yy and zz, cut of the off-diagonal columns, which aren't used:

```
   2752.988186142965      0.000554496076      0.000277032985      0.018646310091
   2753.011153354306      0.004544804372      0.002252706470      0.152946021513
   2753.034120565646      0.024869113487      0.012235510663      0.837405224726
   2753.057087776987      0.090867290056      0.044407724421      3.060840730951
   2753.080054988327      0.221703579666      0.107723198244      7.468832696468
   2753.103022199668      0.361189633595      0.174665614040     12.165726179590
   2753.125989411009      0.392876531919      0.189295240283     13.226606262381
   2753.148956622349      0.285289495971      0.137105883906      9.596894598960
   2753.171923833690      0.138281201832      0.066354676705      4.646500473477
   2753.194891045030      0.044730528700      0.021451578876      1.500924901606
   2753.217858256370      0.009653487770      0.004630616682      0.323385851758
   2753.240825467711      0.001389380563      0.000667057375      0.046456984142
   2753.263792679051      0.000133278285      0.000064078074      0.004447533674
```

In the strongest row the mean of xx, yy and zz is 4.6, so before any further broadening σ = 2753.1 eV × (4.6/300000) × 745 Å³/(ħc = 1973.3 eV Å) = 1.59 Mb, as 1 Å² is 100 Mb. The table's scale differs from the bands' by a constant, and on theirs that row is at 1.91 eV.

With the PAW file's arbitrary constant, the hole changes the energy by (-567.769) − (-592.815) = 25.047 eV, and the lowest empty level is at 1.887 eV. So on the scale with that constant, which isn't the photon's energy, the transitions begin at 26.934 eV. This site stands for Cl1, Cl6.

A hole in Cl2's 1s shell, on a 2×2×2 mesh. The settings with the hole are below, and then the last cycles without it and with it.

```
ENCUT = 450
LREAL = Auto
NBANDS = 100
ISMEAR = 0
SIGMA = 0.03
METAGGA = R2SCAN
ICORELEVEL = 2
CLNT = 1
CLN = 1
CLL = 0
CLZ = 1
NELECT = 184.0

       N       E                     dE             d eps       ncg     rms          rms(c)
DAV:   6    -0.592813367977E+03    0.11516E-03   -0.98029E-04  2130   0.104E-01    0.514E-02
DAV:   7    -0.592813385956E+03   -0.17979E-04   -0.12269E-04  1830   0.347E-02
   1 F= -.59281339E+03 E0= -.59281339E+03  d E =-.507571E-13
the core state eigenenergies are
   1-  1s  -2776.2661  2s   -254.2615  2p   -193.1546

       N       E                     dE             d eps       ncg     rms          rms(c)
DAV:  13    -0.567904395489E+03   -0.98243E-04   -0.10497E-04  1680   0.323E-02    0.388E-02
DAV:  14    -0.567904397724E+03   -0.22348E-05   -0.11312E-05  1200   0.148E-02
   1 F= -.56790440E+03 E0= -.56790440E+03  d E =-.165832E-11
```

The transitions use 540 bands on a 4×3×3 mesh, and are amplified 300000 times. These are VASP's rows round the strongest, with the energy in eV on its own scale and ε₂ along xx, yy and zz, cut of the off-diagonal columns, which aren't used:

```
   2752.904151435091      0.048529307271      0.004532096603      0.001119885504
   2752.927109771760      0.304854405098      0.028487015832      0.007079687156
   2752.950068108428      1.328705663994      0.124220532237      0.031055072323
   2752.973026445097      4.039257135665      0.377750363612      0.094986700303
   2752.995984781765      8.597239709347      0.804114525204      0.203302729811
   2753.018943118434     12.840319852773      1.200918719164      0.305152607360
   2753.041901455103     13.462474307684      1.258906292579      0.321369430783
   2753.064859791771      9.889115741671      0.924596231258      0.237054259370
   2753.087818128440      5.065982184715      0.473613555830      0.121933471477
   2753.110776465108      1.797230934534      0.168035241669      0.043434737510
   2753.133734801777      0.437847427061      0.040948303878      0.010625172672
   2753.156693138445      0.072621923510      0.006794715623      0.001769444974
   2753.179651475114      0.008135934913      0.000761656160      0.000199007833
```

In the strongest row the mean of xx, yy and zz is 5.01, so before any further broadening σ = 2753.0 eV × (5.01/300000) × 745 Å³/(ħc = 1973.3 eV Å) = 1.74 Mb, as 1 Å² is 100 Mb. The table's scale differs from the bands' by a constant, and on theirs that row is at 1.82 eV.

With the PAW file's arbitrary constant, the hole changes the energy by (-567.904) − (-592.813) = 24.909 eV, and the lowest empty level is at 1.785 eV. So on the scale with that constant, which isn't the photon's energy, the transitions begin at 26.694 eV. This site stands for Cl2, Cl7.

A hole in Cl3's 1s shell, on a 2×2×2 mesh. The settings with the hole are below, and then the last cycles without it and with it.

```
ENCUT = 450
LREAL = Auto
NBANDS = 100
ISMEAR = 0
SIGMA = 0.03
METAGGA = R2SCAN
ICORELEVEL = 2
CLNT = 1
CLN = 1
CLL = 0
CLZ = 1
NELECT = 184.0

       N       E                     dE             d eps       ncg     rms          rms(c)
DAV:   6    -0.592821236241E+03    0.12021E-03   -0.10529E-03  2160   0.107E-01    0.500E-02
DAV:   7    -0.592821255030E+03   -0.18789E-04   -0.12147E-04  1815   0.352E-02
   1 F= -.59282126E+03 E0= -.59282126E+03  d E =-.148438E-12
the core state eigenenergies are
   1-  1s  -2775.4306  2s   -253.4545  2p   -192.3451

       N       E                     dE             d eps       ncg     rms          rms(c)
DAV:  12    -0.568725709333E+03   -0.14371E-03   -0.16613E-04  1935   0.365E-02    0.123E-01
DAV:  13    -0.568725729717E+03   -0.20384E-04   -0.51249E-05  1335   0.349E-02
   1 F= -.56872573E+03 E0= -.56872573E+03  d E =-.432405E-19
```

The transitions use 540 bands on a 4×3×3 mesh, and are amplified 300000 times. These are VASP's rows round the strongest, with the energy in eV on its own scale and ε₂ along xx, yy and zz, cut of the off-diagonal columns, which aren't used:

```
   2756.344450869516      1.138644692115      0.413687865526      0.469921325522
   2756.367369496000      0.908554319466      0.316932855812      0.349570069445
   2756.390288122484      0.830340970812      0.323261863115      0.312366395086
   2756.413206748969      1.018948677242      0.402267833174      0.342952453592
   2756.436125375453      1.439636728593      0.495987728681      0.398887069744
   2756.459044001937      1.832117389707      0.545799476849      0.449918549592
   2756.481962628421      1.901991032867      0.529839234886      0.488110191413
   2756.504881254905      1.627326991450      0.478798863432      0.525481611642
   2756.527799881389      1.244788467880      0.434297493038      0.564138956528
   2756.550718507873      0.935229079864      0.403652895701      0.566453612380
   2756.573637134357      0.711577217641      0.374571972360      0.505623926115
   2756.596555760842      0.567533186387      0.344444330198      0.417995339153
   2756.619474387326      0.560907457950      0.324277776357      0.368733188515
```

In the strongest row the mean of xx, yy and zz is 0.973, so before any further broadening σ = 2756.5 eV × (0.973/300000) × 745 Å³/(ħc = 1973.3 eV Å) = 0.338 Mb, as 1 Å² is 100 Mb. The table's scale differs from the bands' by a constant, and on theirs that row is at 5.26 eV.

With the PAW file's arbitrary constant, the hole changes the energy by (-568.726) − (-592.821) = 24.096 eV, and the lowest empty level is at 2.894 eV. So on the scale with that constant, which isn't the photon's energy, the transitions begin at 26.989 eV. This site stands for Cl3, Cl8, Cl9, Cl10.

A hole in Cl5's 1s shell, on a 2×2×2 mesh. The settings with the hole are below, and then the last cycles without it and with it.

```
ENCUT = 450
LREAL = Auto
NBANDS = 100
ISMEAR = 0
SIGMA = 0.03
METAGGA = R2SCAN
ICORELEVEL = 2
CLNT = 1
CLN = 1
CLL = 0
CLZ = 1
NELECT = 184.0

       N       E                     dE             d eps       ncg     rms          rms(c)
DAV:   6    -0.592814545675E+03    0.11587E-03   -0.98575E-04  2115   0.104E-01    0.514E-02
DAV:   7    -0.592814563809E+03   -0.18135E-04   -0.12356E-04  1830   0.349E-02
   1 F= -.59281456E+03 E0= -.59281456E+03  d E =-.962930E-13
the core state eigenenergies are
   1-  1s  -2776.0722  2s   -254.0638  2p   -192.9571

       N       E                     dE             d eps       ncg     rms          rms(c)
DAV:  13    -0.568078463482E+03   -0.86476E-04   -0.11644E-04  1785   0.353E-02    0.408E-02
DAV:  14    -0.568078460620E+03    0.28621E-05   -0.10735E-05  1200   0.146E-02
   1 F= -.56807846E+03 E0= -.56807846E+03  d E =-.171370E-13
```

The transitions use 540 bands on a 4×3×3 mesh, and are amplified 300000 times. These are VASP's rows round the strongest, with the energy in eV on its own scale and ε₂ along xx, yy and zz, cut of the off-diagonal columns, which aren't used:

```
   2752.982455755716      0.003747096882      0.000600570763      0.000119102315
   2753.005403457484      0.038369900192      0.006154842006      0.001213052114
   2753.028351159252      0.263030647228      0.042214443480      0.008271977714
   2753.051298861020      1.210685542224      0.194342057455      0.037878586444
   2753.074246562788      3.754536825648      0.602572389540      0.116871410674
   2753.097194264556      7.874751116811      1.263092237767      0.243886234091
   2753.120141966324     11.214781887812      1.797067236705      0.345564494817
   2753.143089668093     10.884721873990      1.741855793767      0.333675658004
   2753.166037369861      7.220226338698      1.153572514535      0.220201729423
   2753.188985071629      3.278015852186      0.522789162458      0.099466042039
   2753.211932773397      1.018208819670      0.162085995858      0.030745510193
   2753.234880475165      0.215911556106      0.034307919485      0.006490076226
   2753.257828176933      0.031141465944      0.004939890030      0.000932266528
```

In the strongest row the mean of xx, yy and zz is 4.45, so before any further broadening σ = 2753.1 eV × (4.45/300000) × 745 Å³/(ħc = 1973.3 eV Å) = 1.54 Mb, as 1 Å² is 100 Mb. The table's scale differs from the bands' by a constant, and on theirs that row is at 1.90 eV.

With the PAW file's arbitrary constant, the hole changes the energy by (-568.078) − (-592.815) = 24.736 eV, and the lowest empty level is at 1.895 eV. So on the scale with that constant, which isn't the photon's energy, the transitions begin at 26.631 eV. This site stands for Cl4, Cl5.

### PtPbCl6, a competing phase

Within 0.02 Å its space group is P-1, and its cell of 16 atoms has these vectors in Å, which fix x, y and z: a₁ = (6.3639, 0.0052, 0.0005); a₂ = (0.2741, 6.5665, -0.0016); a₃ = (0.0485, 0.0358, 9.7647). Each atom's number in VASP's tables for this cell (a supercell has its own), its site and its fractional coordinates are:

(This output is printed above, under “NMR shieldings of PtPb3Cl10, polymorph S6”.)

(This table is printed above, under “NMR shieldings of PtPb3Cl10, polymorph S6”.)

Its holes are made in a supercell of 48 atoms, in which a hole's images lie at least 9.3 Å away. The electron leaves the cell, whose charge a uniform background cancels.

With this electronic permittivity, from r²SCAN for independent particles, the images' energy is 0.361 eV.

(This output is printed above, under “Core-level photoemission of PtPb3Cl10, polymorph S6”.)

A hole in Cl1's 1s shell, on a 3×2×2 mesh. The settings with the hole are below, and then the last cycles without it and with it.

```
ENCUT = 450
LREAL = Auto
NBANDS = 176
ISMEAR = 0
SIGMA = 0.03
METAGGA = R2SCAN
ICORELEVEL = 2
CLNT = 1
CLN = 1
CLL = 0
CLZ = 1
NELECT = 336.0

       N       E                     dE             d eps       ncg     rms          rms(c)
DAV:   5    -0.909440312996E+03   -0.27087E-03   -0.53616E-03  3550   0.161E-01    0.329E-01
DAV:   6    -0.909440329335E+03   -0.16339E-04   -0.20553E-04  2430   0.391E-02
   1 F= -.90944033E+03 E0= -.90944033E+03  d E =-.750407E-18
the core state eigenenergies are
   1-  1s  -2776.0005  2s   -253.9891  2p   -192.8828

       N       E                     dE             d eps       ncg     rms          rms(c)
DAV:  15    -0.884720624667E+03   -0.10235E-03   -0.16837E-04  2450   0.422E-02    0.308E-02
DAV:  16    -0.884720635650E+03   -0.10983E-04   -0.77922E-05  1450   0.221E-02
   1 F= -.88472064E+03 E0= -.88472064E+03  d E =-.991576E-22
```

The transitions use 900 bands on a 3×3×2 mesh, and are amplified 300000 times. These are VASP's rows round the strongest, with the energy in eV on its own scale and ε₂ along xx, yy and zz, cut of the off-diagonal columns, which aren't used:

```
   2752.936025462296      0.003742389078      0.001350035829      0.000401197364
   2752.958978827625      0.036092983578      0.013007344518      0.003876515737
   2752.981932192955      0.230403588732      0.082924236260      0.024807000420
   2753.004885558285      0.976200945354      0.350735455862      0.105440234761
   2753.027838923614      2.754360776504      0.987411686521      0.298702213816
   2753.050792288944      5.195105339137      1.857269812508      0.566187913442
   2753.073745654273      6.576778054849      2.343485876513      0.720964152577
   2753.096699019603      5.609465739079      1.991295967272      0.618971422840
   2753.119652384933      3.232926006161      1.142982462581      0.359232041422
   2753.142605750262      1.260957021206      0.443950140419      0.141096357349
   2753.165559115592      0.332772733870      0.116691121916      0.037482122878
   2753.188512480921      0.059309557860      0.020721818711      0.006719545558
   2753.211465846251      0.007116567926      0.002478579365      0.000810243513
```

In the strongest row the mean of xx, yy and zz is 3.21, so before any further broadening σ = 2753.1 eV × (3.21/300000) × 1224 Å³/(ħc = 1973.3 eV Å) = 1.83 Mb, as 1 Å² is 100 Mb. The table's scale differs from the bands' by a constant, and on theirs that row is at 1.86 eV.

With the PAW file's arbitrary constant, the hole changes the energy by (-884.721) − (-909.440) = 24.720 eV, and the lowest empty level is at 1.851 eV. So on the scale with that constant, which isn't the photon's energy, the transitions begin at 26.571 eV. This site stands for Cl1, Cl2, Cl4.

A hole in Cl3's 1s shell, on a 3×2×2 mesh. The settings with the hole are below, and then the last cycles without it and with it.

```
ENCUT = 450
LREAL = Auto
NBANDS = 176
ISMEAR = 0
SIGMA = 0.03
METAGGA = R2SCAN
ICORELEVEL = 2
CLNT = 1
CLN = 1
CLL = 0
CLZ = 1
NELECT = 336.0

       N       E                     dE             d eps       ncg     rms          rms(c)
DAV:   5    -0.909440639902E+03   -0.27158E-03   -0.53622E-03  3540   0.161E-01    0.329E-01
DAV:   6    -0.909440656135E+03   -0.16233E-04   -0.20615E-04  2440   0.391E-02
   1 F= -.90944066E+03 E0= -.90944066E+03  d E =-.732027E-18
the core state eigenenergies are
   1-  1s  -2776.1727  2s   -254.1564  2p   -193.0505

       N       E                     dE             d eps       ncg     rms          rms(c)
DAV:  15    -0.884544967633E+03   -0.77505E-04   -0.19333E-04  2390   0.444E-02    0.318E-02
DAV:  16    -0.884544972576E+03   -0.49427E-05   -0.59460E-05  1440   0.213E-02
   1 F= -.88454497E+03 E0= -.88454497E+03  d E =-.128732E-14
```

The transitions use 900 bands on a 3×3×2 mesh, and are amplified 300000 times. These are VASP's rows round the strongest, with the energy in eV on its own scale and ε₂ along xx, yy and zz, cut of the off-diagonal columns, which aren't used:

```
   2752.896691271749      0.000287202336      0.000000197137      0.003233809753
   2752.919660419957      0.003088146063      0.000002176049      0.034743418791
   2752.942629568165      0.021801030322      0.000015775187      0.245066286775
   2752.965598716372      0.101052745252      0.000075107965      1.134932418215
   2752.988567864580      0.307562651777      0.000234856227      3.451074220654
   2753.011537012787      0.614689308252      0.000482303410      6.890627232790
   2753.034506160995      0.806744601318      0.000650484393      9.034525426093
   2753.057475309203      0.695338026329      0.000576164463      7.778852841806
   2753.080444457410      0.393600617611      0.000335152534      4.398557033099
   2753.103413605618      0.146330497049      0.000128031594      1.633463242888
   2753.126382753826      0.035731518188      0.000032118952      0.398411591538
   2753.149351902033      0.005730896496      0.000005291332      0.063825735166
   2753.172321050241      0.000603758919      0.000000572423      0.006716103442
```

In the strongest row the mean of xx, yy and zz is 3.28, so before any further broadening σ = 2753.0 eV × (3.28/300000) × 1224 Å³/(ħc = 1973.3 eV Å) = 1.87 Mb, as 1 Å² is 100 Mb. The table's scale differs from the bands' by a constant, and on theirs that row is at 1.82 eV.

With the PAW file's arbitrary constant, the hole changes the energy by (-884.545) − (-909.441) = 24.896 eV, and the lowest empty level is at 1.818 eV. So on the scale with that constant, which isn't the photon's energy, the transitions begin at 26.714 eV. This site stands for Cl3.

A hole in Cl5's 1s shell, on a 3×2×2 mesh. The settings with the hole are below, and then the last cycles without it and with it.

```
ENCUT = 450
LREAL = Auto
NBANDS = 176
ISMEAR = 0
SIGMA = 0.03
METAGGA = R2SCAN
ICORELEVEL = 2
CLNT = 1
CLN = 1
CLL = 0
CLZ = 1
NELECT = 336.0

       N       E                     dE             d eps       ncg     rms          rms(c)
DAV:   5    -0.909440696788E+03   -0.27413E-03   -0.53976E-03  3530   0.161E-01    0.329E-01
DAV:   6    -0.909440712814E+03   -0.16026E-04   -0.20835E-04  2460   0.394E-02
   1 F= -.90944071E+03 E0= -.90944071E+03  d E =-.670390E-18
the core state eigenenergies are
   1-  1s  -2776.3597  2s   -254.3528  2p   -193.2460

       N       E                     dE             d eps       ncg     rms          rms(c)
DAV:  15    -0.884404612323E+03   -0.84982E-04   -0.17178E-04  2340   0.413E-02    0.508E-02
DAV:  16    -0.884404614052E+03   -0.17289E-05   -0.94878E-05  1870   0.255E-02
   1 F= -.88440461E+03 E0= -.88440461E+03  d E =-.138644E-20
```

The transitions use 900 bands on a 3×3×2 mesh, and are amplified 300000 times. These are VASP's rows round the strongest, with the energy in eV on its own scale and ε₂ along xx, yy and zz, cut of the off-diagonal columns, which aren't used:

```
   2752.943143610767      0.005312999505      0.002363644700      0.000080126695
   2752.966124241413      0.049769529339      0.022162027074      0.000751325504
   2752.989104872059      0.306427645648      0.136576343039      0.004630426304
   2753.012085502704      1.239991630139      0.553177661446      0.018755977140
   2753.035066133350      3.297748250959      1.472506467597      0.049930282513
   2753.058046763996      5.763705762116      2.575903681817      0.087351393323
   2753.081027394642      6.619813014847      2.961111641221      0.100422152671
   2753.104008025287      4.995973777565      2.236673237085      0.075859927659
   2753.126988655933      2.477383453534      1.110043776940      0.037651756909
   2753.149969286579      0.807106450470      0.361936600135      0.012277573896
   2753.172949917225      0.172741587804      0.077525223689      0.002630008969
   2753.195930547870      0.024285894016      0.010907712989      0.000370067459
   2753.218911178516      0.002242662922      0.001008011976      0.000034201440
```

In the strongest row the mean of xx, yy and zz is 3.23, so before any further broadening σ = 2753.1 eV × (3.23/300000) × 1224 Å³/(ħc = 1973.3 eV Å) = 1.84 Mb, as 1 Å² is 100 Mb. The table's scale differs from the bands' by a constant, and on theirs that row is at 1.86 eV.

With the PAW file's arbitrary constant, the hole changes the energy by (-884.405) − (-909.441) = 25.036 eV, and the lowest empty level is at 1.854 eV. So on the scale with that constant, which isn't the photon's energy, the transitions begin at 26.890 eV. This site stands for Cl5, Cl6.

### PbCl2, a competing phase

Within 0.02 Å its space group is Pnma, and its cell of 12 atoms has these vectors in Å, which fix x, y and z: a₁ = (0.0000, -4.5232, 0.0000); a₂ = (-7.5663, 0.0000, 0.0000); a₃ = (0.0000, 0.0000, -9.0502). Each atom's number in VASP's tables for this cell (a supercell has its own), its site and its fractional coordinates are:

(This output is printed above, under “NMR shieldings of PtPb3Cl10, polymorph S6”.)

(This table is printed above, under “NMR shieldings of PtPb3Cl10, polymorph S6”.)

Its holes are made in a supercell of 48 atoms, in which a hole's images lie at least 11.8 Å away. The electron leaves the cell, whose charge a uniform background cancels.

With this electronic permittivity, from r²SCAN for independent particles, the images' energy is 0.399 eV.

(This output is printed above, under “Core-level photoemission of PtPb3Cl10, polymorph S6”.)

A hole in Cl1's 1s shell, on a 2×2×2 mesh. The settings with the hole are below, and then the last cycles without it and with it.

```
ENCUT = 450
LREAL = Auto
NBANDS = 152
ISMEAR = 0
SIGMA = 0.03
METAGGA = R2SCAN
ICORELEVEL = 2
CLNT = 1
CLN = 1
CLL = 0
CLZ = 1
NELECT = 288.0

       N       E                     dE             d eps       ncg     rms          rms(c)
DAV:   7    -0.116151632758E+04   -0.45192E-04   -0.48734E-04  2220   0.383E-02    0.138E-01
DAV:   8    -0.116151633758E+04   -0.10001E-04   -0.27223E-05  1320   0.155E-02
   1 F= -.11615163E+04 E0= -.11615163E+04  d E =-.957248E-11
the core state eigenenergies are
   1-  1s  -2774.8741  2s   -252.8964  2p   -191.7870

       N       E                     dE             d eps       ncg     rms          rms(c)
DAV:  21    -0.113785942292E+04    0.97228E-04   -0.17730E-04  1815   0.341E-02    0.166E-01
DAV:  22    -0.113785941583E+04    0.70895E-05   -0.78813E-05  1530   0.160E-02
   1 F= -.11378594E+04 E0= -.11378594E+04  d E =-.138823E-17
```

The transitions use 840 bands on a 3×3×3 mesh, and are amplified 300000 times. These are VASP's rows round the strongest, with the energy in eV on its own scale and ε₂ along xx, yy and zz, cut of the off-diagonal columns, which aren't used:

```
   2756.981212996081      0.231852787506      0.825659190031      0.234746825964
   2757.003960463426      0.185438118121      0.674794247530      0.216244467353
   2757.026707930771      0.177649912093      0.538868733818      0.215240073464
   2757.049455398116      0.202739665902      0.529762938582      0.242875339831
   2757.072202865461      0.286646689984      0.704048407178      0.291602843746
   2757.094950332806      0.455167427299      0.967563833644      0.348797886065
   2757.117697800150      0.643822845923      1.101616959596      0.387841610533
   2757.140445267495      0.719132730331      0.996184446798      0.387364231567
   2757.163192734840      0.638844590297      0.757154824682      0.348183784540
   2757.185940202185      0.515937284683      0.542174158290      0.287660702659
   2757.208687669530      0.467433060247      0.421533303947      0.226356067313
   2757.231435136875      0.501460139301      0.390035809175      0.177049328830
   2757.254182604220      0.566347925483      0.402519223683      0.145365203201
```

In the strongest row the mean of xx, yy and zz is 0.711, so before any further broadening σ = 2757.1 eV × (0.711/300000) × 1239 Å³/(ħc = 1973.3 eV Å) = 0.41 Mb, as 1 Å² is 100 Mb. The table's scale differs from the bands' by a constant, and on theirs that row is at 5.90 eV.

With the PAW file's arbitrary constant, the hole changes the energy by (-1137.859) − (-1161.516) = 23.657 eV, and the lowest empty level is at 5.256 eV. So on the scale with that constant, which isn't the photon's energy, the transitions begin at 28.913 eV. This site stands for Cl1.

A hole in Cl2's 1s shell, on a 2×2×2 mesh. The settings with the hole are below, and then the last cycles without it and with it.

```
ENCUT = 450
LREAL = Auto
NBANDS = 152
ISMEAR = 0
SIGMA = 0.03
METAGGA = R2SCAN
ICORELEVEL = 2
CLNT = 1
CLN = 1
CLL = 0
CLZ = 1
NELECT = 288.0

       N       E                     dE             d eps       ncg     rms          rms(c)
DAV:   7    -0.116151553002E+04   -0.44151E-04   -0.48681E-04  2160   0.381E-02    0.138E-01
DAV:   8    -0.116151553949E+04   -0.94705E-05   -0.24603E-05  1320   0.145E-02
   1 F= -.11615155E+04 E0= -.11615155E+04  d E =-.968534E-11
the core state eigenenergies are
   1-  1s  -2774.9029  2s   -252.9558  2p   -191.8437

       N       E                     dE             d eps       ncg     rms          rms(c)
DAV:  16    -0.113785328998E+04    0.16680E-03   -0.10196E-03  2160   0.710E-02    0.115E-01
DAV:  17    -0.113785330069E+04   -0.10710E-04   -0.23243E-04  1785   0.288E-02
   1 F= -.11378533E+04 E0= -.11378533E+04  d E =-.260642E-24
```

The transitions use 840 bands on a 3×3×3 mesh, and are amplified 300000 times. These are VASP's rows round the strongest, with the energy in eV on its own scale and ε₂ along xx, yy and zz, cut of the off-diagonal columns, which aren't used:

```
   2756.838863770793      0.427609640058      0.570108352171      0.582563513011
   2756.861618137590      0.505063648618      0.668664305644      0.494080109769
   2756.884372504388      0.557554912481      0.684473736576      0.404222596157
   2756.907126871185      0.552114272926      0.639142009481      0.340558688394
   2756.929881237983      0.527697354110      0.640968213733      0.324698684662
   2756.952635604780      0.524408218455      0.753554616152      0.359548718509
   2756.975389971578      0.525157925400      0.862081328035      0.416109612249
   2756.998144338376      0.519268377262      0.804662044150      0.447768899094
   2757.020898705173      0.531694844351      0.626812394551      0.435930571237
   2757.043653071971      0.557616033691      0.498618335829      0.409597589254
   2757.066407438769      0.546833972493      0.452103841272      0.401228904767
   2757.089161805566      0.479125139555      0.395223158221      0.417009159261
   2757.111916172364      0.394539017053      0.300163161379      0.454892670903
```

In the strongest row the mean of xx, yy and zz is 0.601, so before any further broadening σ = 2757.0 eV × (0.601/300000) × 1239 Å³/(ħc = 1973.3 eV Å) = 0.347 Mb, as 1 Å² is 100 Mb. The table's scale differs from the bands' by a constant, and on theirs that row is at 5.76 eV.

With the PAW file's arbitrary constant, the hole changes the energy by (-1137.853) − (-1161.516) = 23.662 eV, and the lowest empty level is at 5.397 eV. So on the scale with that constant, which isn't the photon's energy, the transitions begin at 29.059 eV. This site stands for Cl2.

### The spectra

Each is the mean over directions and sites, broadened by a Gaussian of 0.7 eV and a Lorentzian of 0.4 eV. Energies are counted from where the reference's curve first reaches half its greatest height. Two crystals' maxima need not be the same features. So the reference's whole curve is moved, in steps of 0.01 eV up to 4 either way, and scaled, until it fits the other best by least squares, leaving out the last 4 eV. The misfit is the root mean square of what is left, as a share of the curve's own, and the shift is given only where that is under 15%. Transitions are kept up to 20 eV above the lowest empty level, or until bands run out, so an edge with weak low states ends soon after its main peak. A charged cell's images would raise a tightly bound final state by their energy and lower a free one by as much, so they aren't corrected for. The error bar is the largest of the difference between two crystals' image energies, the fit's own uncertainty, taken as half the range of shifts whose misfit is within a tenth of the best, and the spectra's step of 0.05 eV. Pt's edge in PtPb3Cl10 wasn't calculated. Pb's edge in PtPb3Cl10 wasn't calculated. In S6 these sites' edges stand in for their element's other sites: Cl1, Cl2, Cl3 and Cl5 (of 10 sites).

#### Cl

The curves' zero, the half height of PtPbCl6's, lies at 26.24 eV on the scale with the file's constant. The cross-sections are in Mb per atom.

| Energy (eV) | PtPb3Cl10 (S6) | PtPbCl6 | PbCl2 |
| --- | --- | --- | --- |
| -2.65 | 0.00079 | 0.00118 | 0.000212 |
| -2.40 | 0.000969 | 0.00142 | 0.000342 |
| -2.15 | 0.00118 | 0.00176 | 0.000467 |
| -1.90 | 0.00145 | 0.0022 | 0.000581 |
| -1.65 | 0.0018 | 0.0028 | 0.000698 |
| -1.40 | 0.0023 | 0.00369 | 0.000817 |
| -1.15 | 0.00306 | 0.00508 | 0.000945 |
| -0.90 | 0.00432 | 0.00753 | 0.00108 |
| -0.65 | 0.00669 | 0.0126 | 0.00124 |
| -0.40 | 0.012 | 0.0246 | 0.00142 |
| -0.15 | 0.0245 | 0.0515 | 0.00163 |
| +0.10 | 0.0477 | 0.0947 | 0.00189 |
| +0.35 | 0.0726 | 0.131 | 0.00222 |
| +0.60 | 0.079 | 0.128 | 0.00265 |
| +0.85 | 0.0617 | 0.09 | 0.00323 |
| +1.10 | 0.0373 | 0.05 | 0.00404 |
| +1.35 | 0.0211 | 0.0269 | 0.00523 |
| +1.60 | 0.0149 | 0.018 | 0.00714 |
| +1.85 | 0.0151 | 0.0147 | 0.0106 |
| +2.10 | 0.021 | 0.0123 | 0.018 |
| +2.35 | 0.0336 | 0.0103 | 0.0343 |
| +2.60 | 0.0507 | 0.00982 | 0.0654 |
| +2.85 | 0.0663 | 0.0127 | 0.109 |
| +3.10 | 0.0753 | 0.0215 | 0.15 |
| +3.35 | 0.0764 | 0.0372 | 0.168 |
| +3.60 | 0.0716 | 0.0537 | 0.16 |
| +3.85 | 0.0645 | 0.0622 | 0.138 |
| +4.10 | 0.0591 | 0.0624 | 0.113 |
| +4.35 | 0.0559 | 0.0582 | 0.0921 |
| +4.60 | 0.0527 | 0.0502 | 0.0734 |
| +4.85 | 0.048 | 0.0397 | 0.0569 |
| +5.10 | 0.0423 | 0.0306 | 0.0423 |
| +5.35 | 0.037 | 0.0269 | 0.0302 |
| +5.60 | 0.0343 | 0.0318 | 0.0208 |
| +5.85 | 0.0355 | 0.0434 | 0.0144 |
| +6.10 | 0.0388 | 0.0519 | 0.0109 |
| +6.35 | 0.0393 | 0.0501 | 0.00992 |
| +6.60 | 0.0355 | 0.0417 | 0.0109 |
| +6.85 | 0.0318 | 0.0337 | 0.0143 |
| +7.10 | 0.0331 | 0.0291 | 0.0215 |
| +7.35 | 0.0401 | 0.028 | 0.0347 |
| +7.60 | 0.0523 | 0.032 | 0.056 |
| +7.85 | 0.0702 | 0.0431 | 0.0838 |
| +8.10 | 0.0912 | 0.063 | 0.11 |
| +8.35 | 0.109 | 0.0891 | 0.127 |
| +8.60 | 0.12 | 0.114 | 0.129 |
| +8.85 | 0.125 | 0.13 | 0.121 |
| +9.10 | 0.124 | 0.136 | 0.108 |
| +9.35 | 0.118 | 0.136 | 0.0955 |
| +9.60 | 0.11 | 0.135 | 0.0857 |
| +9.85 | 0.101 | 0.135 | 0.0779 |
| +10.10 | 0.094 | 0.134 | 0.072 |
| +10.35 | 0.0891 | 0.132 | 0.0709 |
| +10.60 | 0.0868 | 0.126 | 0.0759 |
| +10.85 | 0.0867 | 0.119 | 0.0837 |
| +11.10 | 0.0878 | 0.112 | 0.0892 |
| +11.35 | 0.0888 | 0.105 | 0.0906 |
| +11.60 | 0.0887 | 0.0996 | 0.0887 |
| +11.85 | 0.088 | 0.096 | 0.0845 |
| +12.10 | 0.0877 | 0.0941 | 0.0787 |
| +12.35 | 0.0875 | 0.0933 | 0.073 |
| +12.60 | 0.0867 | 0.0928 | 0.0695 |
| +12.85 | 0.0852 | 0.0919 | 0.0695 |
| +13.10 | 0.0838 | 0.0898 | 0.0724 |
| +13.35 | 0.0823 | 0.0867 | 0.0765 |
| +13.60 | 0.0807 | 0.0833 | 0.0804 |
| +13.85 | 0.0797 | 0.0803 | 0.0834 |
| +14.10 | 0.0799 | 0.0777 | 0.0855 |
| +14.35 | 0.0808 | 0.0751 | 0.0871 |
| +14.60 | 0.0818 | 0.0723 | 0.0884 |
| +14.85 | 0.0823 | 0.0699 | 0.0892 |
| +15.10 | 0.0823 | 0.0687 | 0.0908 |
| +15.35 | 0.0819 | 0.069 | 0.0935 |
| +15.60 | 0.0815 | 0.0699 | 0.0956 |
| +15.85 | 0.0815 | 0.0706 | 0.096 |
| +16.10 | 0.0821 | 0.0702 | 0.0956 |
| +16.35 | 0.0834 | 0.0686 | 0.0956 |
| +16.60 | 0.0857 | 0.0667 | 0.0964 |
| +16.85 | 0.0887 | 0.0658 | 0.097 |
| +17.10 | 0.0919 | 0.0667 | 0.0962 |
| +17.35 | 0.0945 | 0.0692 | 0.0951 |
| +17.60 | 0.0962 | 0.0731 | 0.0946 |
| +17.85 | 0.097 | 0.0783 | 0.0941 |
| +18.10 | 0.0968 | 0.0842 | 0.0941 |
| +18.35 | 0.0958 | 0.09 | 0.0957 |
| +18.60 | 0.0944 | 0.0945 | 0.0985 |
| +18.85 | 0.0931 | 0.0971 | 0.102 |
| +19.10 | 0.0925 | 0.0976 | 0.106 |
| +19.35 |  |  | 0.11 |
| +19.60 |  |  | 0.113 |
| +19.85 |  |  | 0.113 |
| +20.10 |  |  | 0.114 |
| +20.35 |  |  | 0.114 |
| +20.60 |  |  | 0.114 |
| +20.85 |  |  | 0.113 |
| +21.10 |  |  | 0.112 |
| +21.35 |  |  | 0.111 |

| Element | Phase | Reference | Up to five most prominent maxima, in eV (height in Mb) | Misfit to the reference (%) | Shift that aligns them (eV) |
| --- | --- | --- | --- | --- | --- |
| Cl | PtPb3Cl10 (S6) | PtPbCl6 | +0.5 (0.0799), +3.2 (0.0769), +6.2 (0.0397), +8.9 (0.125), +17.9 (0.097) | 27.1 | shapes differ |
| Cl | PtPbCl6 | PtPbCl6 | +0.4 (0.135), +4.0 (0.063), +6.2 (0.0525), +9.2 (0.137) | the reference |  |
| Cl | PbCl2 | PtPbCl6 | +3.4 (0.168), +8.5 (0.129), +11.3 (0.0907), +20.4 (0.114) | 53.8 | shapes differ |

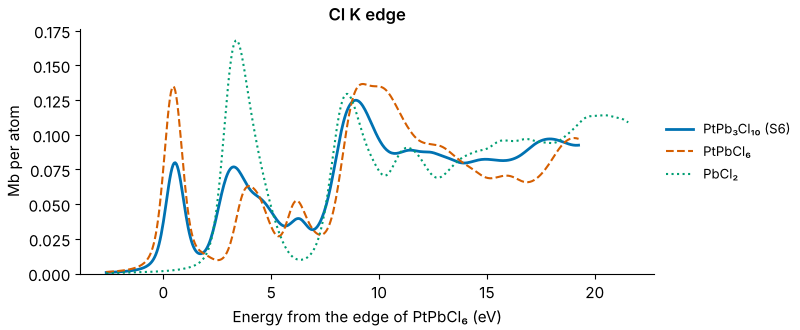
The K edges of a powder of PtPb3Cl10 (S6) and of its competing phases, with a whole core hole, in r²SCAN. Lines are broadened by a Gaussian of 0.7 eV and a Lorentzian of 0.4 eV. The hole's lifetime isn't included, and would blur a heavy element's edge much more.

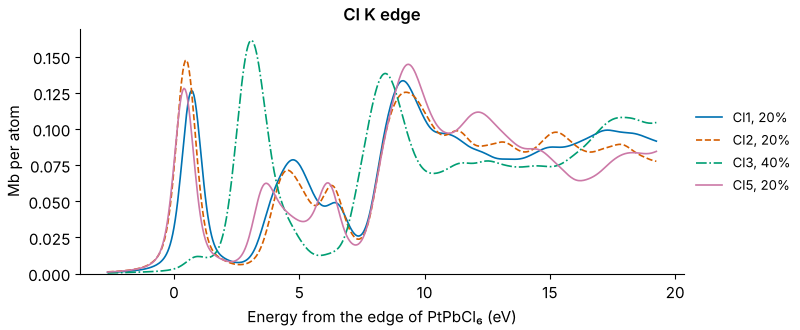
The K edges of single sites of PtPb3Cl10 (S6), each with the share of the element's atoms that it stands for.


Each is the whole time from the start to the converged result. Like runs can differ several times over from one machine to another.

```
```

## Adsorption of small molecules on PtPb₃Cl₁₀, polymorph S6

### Set-up

The slabs are cut from polymorph S6, as DFT relaxed it. Its indices are those of the surface energies.

The adsorption energy is E = E_both − E_slab − E_molecule, which is negative where the molecule binds. It bears on how the crystal takes to air, and on its use as a sensor or a catalyst.

The face is (1 0 −1), on its best cut. It is the upper side of the (1 0 −1) slab, whose other side differs and isn't searched. It is in a slab of 56 atoms whose surface cell is 11.28 by 12.45 Å at 90.0°, with one molecule in it. The sites are searched in PET-MAD, an open machine-learned potential trained on r²SCAN, with the D3 dispersion correction added. In each try the molecule is turned at random, lowered at a random place until it touches, and relaxed together with 28 of the slab's atoms. Those over 4 Å under the top are held. Water is also started split, as OH and H. A molecule counts as split if its own bonds have changed. After each try the molecule is taken away and the face relaxed again. If that lies over 0.05 eV under the clean face, the molecule has also set off a change of the face, and E_slab is the changed face's energy. A try doesn't count if it gains over 6 eV, if it only swaps an H with the slab, or if the molecule or a piece of it ends over 4.5 Å from the slab.

### The search

PET-MAD returned −213.9987 eV for the clean slab, and the following for the molecules alone.

| Molecule | Energy (eV) | Bonds (Å) |
| --- | --- | --- |
| H₂O | −15.3019 | O–H 0.96, O–H 0.96 |
| CO₂ | −24.7570 | C–O 1.16, C–O 1.16 |
| CO | −16.0395 | O–C 1.13 |
| NH₃ | −20.7768 | N–H 1.01, N–H 1.01, N–H 1.01 |

#### H₂O

The contacts are the shortest distance from each of the molecule's elements to the slab, and name the molecule's atom first. The height is its mean above the face's outermost atom.

| Started | Ended | Energy (eV) | E_slab (eV) | Adsorption energy (eV) | Its bonds (Å) | Closest contacts (Å) | Height (Å) | Face's largest move (Å) | Counts |
| --- | --- | --- | --- | --- | --- | --- | --- | --- | --- |
| whole | whole | −230.1147 | −213.9987 | −0.814 | O–H 0.97, O–H 0.97 | H–Cl 2.23, O–Pb 2.56 | 0.36 | 0.34 | yes |
| split | whole | −230.1145 | −213.9987 | −0.814 | O–H 0.97, O–H 0.97 | H–Cl 2.24, O–Pb 2.56 | 0.37 | 0.32 | yes |
| whole | whole | −229.8649 | −213.9987 | −0.564 | O–H 0.96, O–H 0.97 | H–Cl 2.67, O–Pb 2.70 | 0.83 | 0.33 | yes |
| whole | whole | −229.8558 | −213.9987 | −0.555 | O–H 0.96, O–H 0.97 | H–Cl 2.49, O–Pb 2.70 | 0.86 | 0.24 | yes |
| whole | whole | −229.8549 | −213.9987 | −0.554 | O–H 0.97, O–H 0.97 | H–Cl 2.62, O–Pb 2.70 | 0.92 | 0.18 | yes |
| whole | whole | −229.8202 | −213.9987 | −0.519 | O–H 0.96, O–H 0.97 | H–Cl 2.64, O–Pb 2.70 | 1.03 | 0.49 | yes |
| split | whole | −229.8175 | −213.9987 | −0.517 | O–H 0.97, O–H 0.97 | H–Cl 2.49, O–Pb 2.65 | 0.94 | 0.28 | yes |
| split | whole | −229.8141 | −213.9987 | −0.513 | O–H 0.96, O–H 0.97 | H–Cl 2.38, O–Pb 2.65 | 0.95 | 0.22 | yes |
| whole | whole | −229.8134 | −213.9987 | −0.513 | O–H 0.97, O–H 0.97 | H–Cl 2.56, O–Pb 2.65 | 0.97 | 0.17 | yes |
| split | whole | −229.8132 | −213.9987 | −0.513 | O–H 0.96, O–H 0.97 | H–Cl 2.47, O–Pb 2.74 | 1.19 | 0.27 | yes |
| split | whole | −229.8119 | −213.9987 | −0.511 | O–H 0.96, O–H 0.97 | H–Cl 2.41, O–Pb 2.65 | 0.95 | 0.25 | yes |
| whole | whole | −229.8087 | −213.9987 | −0.508 | O–H 0.96, O–H 0.97 | H–Cl 2.56, O–Pb 2.73 | 1.28 | 0.23 | yes |
| whole | whole | −229.8061 | −213.9987 | −0.505 | O–H 0.96, O–H 0.97 | H–Cl 2.40, O–Pb 2.73 | 1.09 | 0.49 | yes |
| whole | whole | −229.8040 | −213.9987 | −0.503 | O–H 0.96, O–H 0.97 | H–Cl 2.55, O–Pb 2.74 | 1.31 | 0.24 | yes |
| split | whole | −229.7621 | −213.9987 | −0.461 | O–H 0.97, O–H 0.99 | H–Cl 2.10, O–Pb 2.50 | 0.57 | 1.52 | yes |
| whole | whole | −229.4914 | −213.9987 | −0.191 | O–H 0.96, O–H 0.96 | H–Cl 2.31, O–Cl 3.26 | 1.91 | 0.10 | yes |
| whole | whole | −229.4634 | −213.9987 | −0.163 | O–H 0.96, O–H 0.96 | H–Cl 2.58, O–Cl 3.54 | 2.66 | 0.11 | yes |
| whole | whole | −229.4579 | −213.9987 | −0.157 | O–H 0.96, O–H 0.96 | H–Cl 2.52, O–Cl 3.44 | 2.56 | 0.23 | yes |
| whole | whole | −229.4568 | −213.9987 | −0.156 | O–H 0.96, O–H 0.96 | H–Cl 2.56, O–Cl 3.46 | 2.38 | 0.13 | yes |
| whole | whole | −229.4456 | −213.9987 | −0.145 | O–H 0.96, O–H 0.96 | H–Cl 2.61, O–Cl 3.51 | 3.07 | 0.11 | yes |
| split | whole | −229.4440 | −213.9987 | −0.143 | O–H 0.96, O–H 0.96 | H–Cl 2.69, O–Cl 3.56 | 2.52 | 0.11 | yes |
| split | split | −228.0148 | −213.9987 | 1.286 | O–H 0.96 | H–Cl 1.34, O–Pb 2.11 | −0.02 | 1.16 | yes |
| split | split | −227.9769 | −213.9987 | 1.324 | O–H 0.96 | H–Cl 1.35, O–Pb 2.10 | 0.21 | 1.27 | yes |
| split | split | −227.9016 | −213.9987 | 1.399 | O–H 0.96 | H–Cl 1.31, O–Pb 2.10 | 0.26 | 2.17 | yes, though still falling |
| split | split | −227.8601 | −213.9987 | 1.441 | O–H 0.96 | H–Cl 1.36, O–Pb 2.09 | 0.21 | 1.07 | yes |
| split | split | −227.6151 | −213.9987 | 1.686 | O–H 0.96 | H–Cl 1.32, O–Pb 2.09 | 0.37 | 1.48 | yes |
| split | split | −226.7518 | −213.9987 | 2.549 | O–H 0.99 | H–Cl 1.36, O–Cl 1.68 | −0.05 | 2.63 | yes |
| split | split | −225.0174 | −213.9987 | 4.283 | O–H 1.03 | O–Cl 1.68, H–Pb 1.96 | −0.11 | 0.81 | yes |

#### CO₂

| Started | Ended | Energy (eV) | E_slab (eV) | Adsorption energy (eV) | Its bonds (Å) | Closest contacts (Å) | Height (Å) | Face's largest move (Å) | Counts |
| --- | --- | --- | --- | --- | --- | --- | --- | --- | --- |
| whole | whole | −239.2646 | −213.9987 | −0.509 | C–O 1.16, C–O 1.16 | C–Cl 3.16, O–Pb 3.28 | 1.30 | 0.15 | yes |
| whole | whole | −239.1912 | −213.9987 | −0.435 | C–O 1.16, C–O 1.16 | C–Cl 3.15, O–Pb 3.16 | 1.61 | 0.13 | yes |
| whole | whole | −239.1897 | −213.9987 | −0.434 | C–O 1.16, C–O 1.16 | O–Pb 3.08, C–Cl 3.37 | 1.82 | 0.16 | yes |
| whole | whole | −239.1421 | −213.9987 | −0.386 | C–O 1.16, C–O 1.17 | O–Pb 3.10, C–Cl 3.35 | 2.37 | 0.19 | yes |
| whole | whole | −239.1358 | −213.9987 | −0.380 | C–O 1.16, C–O 1.17 | O–Pb 3.15, C–Cl 3.36 | 2.05 | 0.14 | yes |
| whole | whole | −239.1341 | −213.9987 | −0.378 | C–O 1.16, C–O 1.16 | O–Pb 3.03, C–Cl 3.54 | 2.04 | 0.09 | yes |
| whole | whole | −239.1307 | −213.9987 | −0.375 | C–O 1.16, C–O 1.16 | O–Pb 3.11, C–Cl 3.57 | 2.26 | 0.15 | yes |
| whole | whole | −239.1298 | −213.9987 | −0.374 | C–O 1.16, C–O 1.16 | O–Pb 2.94, C–Pb 3.87 | 2.00 | 0.15 | yes |
| whole | whole | −239.1181 | −213.9987 | −0.362 | C–O 1.16, C–O 1.16 | O–Pb 3.10, C–Cl 3.42 | 2.68 | 0.23 | yes |
| whole | whole | −239.0789 | −213.9987 | −0.323 | C–O 1.16, C–O 1.16 | C–Cl 3.36, O–Cl 3.46 | 2.68 | 0.11 | yes |
| whole | whole | −239.0700 | −213.9987 | −0.314 | C–O 1.16, C–O 1.16 | C–Cl 3.37, O–Cl 3.53 | 2.92 | 0.22 | yes |
| whole | whole | −239.0676 | −213.9987 | −0.312 | C–O 1.16, C–O 1.16 | O–Pb 3.00, C–Pb 4.08 | 2.77 | 0.19 | yes |
| whole | whole | −239.0623 | −213.9987 | −0.307 | C–O 1.16, C–O 1.16 | C–Cl 3.38, O–Cl 3.47 | 2.87 | 0.09 | yes |
| whole | whole | −239.0610 | −213.9987 | −0.305 | C–O 1.16, C–O 1.16 | O–Cl 3.43, C–Cl 3.53 | 3.28 | 0.15 | yes |

#### CO

| Started | Ended | Energy (eV) | E_slab (eV) | Adsorption energy (eV) | Its bonds (Å) | Closest contacts (Å) | Height (Å) | Face's largest move (Å) | Counts |
| --- | --- | --- | --- | --- | --- | --- | --- | --- | --- |
| whole | whole | −230.2762 | −213.9987 | −0.238 | O–C 1.12 | C–Pb 3.09, O–Cl 3.87 | 1.77 | 0.17 | yes |
| whole | whole | −230.2493 | −213.9987 | −0.211 | O–C 1.13 | C–Cl 3.36, O–Pb 3.46 | 1.69 | 0.08 | yes |
| whole | whole | −230.2403 | −213.9987 | −0.202 | O–C 1.12 | C–Pb 3.34, O–Cl 3.69 | 2.04 | 0.14 | yes |
| whole | whole | −230.2362 | −213.9987 | −0.198 | O–C 1.12 | C–Cl 3.30, O–Cl 3.65 | 1.94 | 0.22 | yes |
| whole | whole | −230.2242 | −213.9987 | −0.186 | O–C 1.13 | O–Pb 3.37, C–Cl 3.64 | 1.90 | 0.08 | yes |
| whole | whole | −230.2218 | −213.9987 | −0.184 | O–C 1.12 | C–Pb 3.35, O–Cl 3.86 | 2.50 | 0.10 | yes |
| whole | whole | −230.2145 | −213.9987 | −0.176 | O–C 1.13 | C–Cl 3.29, O–Cl 3.54 | 1.85 | 0.10 | yes |
| whole | whole | −230.2035 | −213.9987 | −0.165 | O–C 1.13 | O–Pb 3.39, C–Cl 3.83 | 2.26 | 0.12 | yes |
| whole | whole | −230.1985 | −213.9987 | −0.160 | O–C 1.13 | O–Cl 3.41, C–Cl 3.53 | 2.33 | 0.24 | yes |
| whole | whole | −230.1894 | −213.9987 | −0.151 | O–C 1.13 | O–Pb 3.37, C–Cl 3.65 | 1.91 | 0.10 | yes |
| whole | whole | −230.1474 | −213.9987 | −0.109 | O–C 1.13 | C–Cl 3.70, O–Cl 3.77 | 3.17 | 0.20 | yes |
| whole | whole | −230.1424 | −213.9987 | −0.104 | O–C 1.13 | C–Cl 3.64, O–Cl 3.73 | 3.05 | 0.14 | yes |
| whole | whole | −230.1368 | −213.9987 | −0.099 | O–C 1.13 | O–Cl 3.56, C–Cl 3.78 | 3.47 | 0.11 | yes |
| whole | whole | −230.1326 | −213.9987 | −0.094 | O–C 1.13 | O–Cl 3.55, C–Cl 3.78 | 3.05 | 0.09 | yes |

#### NH₃

| Started | Ended | Energy (eV) | E_slab (eV) | Adsorption energy (eV) | Its bonds (Å) | Closest contacts (Å) | Height (Å) | Face's largest move (Å) | Counts |
| --- | --- | --- | --- | --- | --- | --- | --- | --- | --- |
| whole | whole | −235.6675 | −213.9987 | −0.892 | N–H 1.01, N–H 1.02, N–H 1.02 | H–Cl 2.35, N–Pb 2.59 | 0.78 | 0.30 | yes |
| whole | whole | −235.6562 | −213.9987 | −0.881 | N–H 1.01, N–H 1.02, N–H 1.02 | H–Cl 2.39, N–Pb 2.61 | 0.84 | 0.31 | yes, though still falling |
| whole | whole | −235.5492 | −213.9987 | −0.774 | N–H 1.01, N–H 1.01, N–H 1.02 | N–Pb 2.65, H–Cl 2.91 | 0.95 | 0.50 | yes |
| whole | whole | −235.4971 | −213.9987 | −0.722 | N–H 1.01, N–H 1.01, N–H 1.01 | N–Pb 2.64, H–Cl 2.64 | 1.20 | 0.49 | yes |
| whole | whole | −235.4627 | −213.9987 | −0.687 | N–H 1.01, N–H 1.01, N–H 1.01 | N–Pb 2.62, H–Cl 2.83 | 1.26 | 0.27 | yes |
| whole | whole | −235.4595 | −213.9987 | −0.684 | N–H 1.01, N–H 1.01, N–H 1.01 | N–Pb 2.62, H–Cl 2.83 | 1.23 | 0.22 | yes |
| whole | whole | −235.4326 | −213.9987 | −0.657 | N–H 1.01, N–H 1.01, N–H 1.02 | N–Pb 2.68, H–Cl 2.74 | 1.32 | 0.61 | yes, though still falling |
| whole | whole | −235.4238 | −213.9987 | −0.648 | N–H 1.01, N–H 1.01, N–H 1.01 | N–Pb 2.69, H–Cl 2.72 | 1.51 | 0.33 | yes |
| whole | whole | −235.4214 | −213.9987 | −0.646 | N–H 1.01, N–H 1.01, N–H 1.01 | N–Pb 2.69, H–Cl 2.71 | 1.58 | 0.28 | yes |
| whole | whole | −235.4139 | −213.9987 | −0.638 | N–H 1.01, N–H 1.01, N–H 1.01 | N–Pb 2.69, H–Cl 2.73 | 1.63 | 0.27 | yes |
| whole | whole | −235.0180 | −213.9987 | −0.242 | N–H 1.00, N–H 1.00, N–H 1.01 | H–Cl 2.71, N–Pb 3.27 | 1.71 | 0.30 | yes |
| whole | whole | −234.9521 | −213.9987 | −0.177 | N–H 1.01, N–H 1.01, N–H 1.01 | H–Cl 3.03, N–Cl 3.78 | 3.13 | 0.16 | yes |
| whole | whole | −234.8768 | −213.9987 | −0.101 | N–H 1.01, N–H 1.01, N–H 1.01 | H–Cl 2.89, N–Cl 3.84 | 3.48 | 0.16 | yes |
| whole | whole | −234.8308 | −213.9987 | −0.055 | N–H 1.01, N–H 1.01, N–H 1.01 | H–Cl 2.95, N–Cl 3.37 | 3.20 | 0.13 | yes |

For the most strongly bound try, NH₃, E = −235.6675 − (−213.9987) − (−20.7768) = −0.892 eV.

### The check in DFT

These lowest tries are run as they are in r²SCAN+rVV10, with a dipole correction, a 600 eV cutoff and a 2×1×1 mesh. Forces remain, since DFT relaxes nothing here and the held atoms never moved. For the clean slab VASP printed:

```
       N       E                     dE             d eps       ncg     rms          rms(c)
DAV:   1    -0.116128972310E+04   -0.11613E+04   -0.97378E+00  1380   0.119E+01    0.101E+01
DAV:   2    -0.116128750740E+04    0.22157E-02   -0.82714E-01  2160   0.380E+00    0.323E+00
DAV:   3    -0.116129619383E+04   -0.86864E-02   -0.10993E-01  2100   0.119E+00    0.201E+00
DAV:   4    -0.116129929005E+04   -0.30962E-02   -0.24374E-02  1995   0.487E-01    0.903E-01
DAV:   5    -0.116130048043E+04   -0.11904E-02   -0.48271E-03  2205   0.260E-01    0.449E-01
DAV:   6    -0.116130049150E+04   -0.11068E-04   -0.11685E-03  1875   0.134E-01    0.269E-01
DAV:   7    -0.116130055925E+04   -0.67748E-04   -0.21047E-04  1350   0.362E-02    0.150E-01
DAV:   8    -0.116130057706E+04   -0.17818E-04   -0.40222E-05   930   0.355E-02
   1 F= -.11613006E+04 E0= -.11613006E+04  d E =-.260224E-21

  FREE ENERGIE OF THE ION-ELECTRON SYSTEM (eV)
  ---------------------------------------------------
  free  energy   TOTEN  =     -1161.30057706 eV

  energy  without entropy=    -1161.30057706  energy(sigma->0) =    -1161.30057706

 dipolmoment           0.000000      0.000000     -0.730069 electrons x Angstroem
```

With NH₃:

```
       N       E                     dE             d eps       ncg     rms          rms(c)
DAV:   1    -0.118237085321E+04   -0.11824E+04   -0.98290E+00  1470   0.120E+01    0.108E+01
DAV:   2    -0.118238646589E+04   -0.15613E-01   -0.80248E-01  2190   0.373E+00    0.327E+00
DAV:   3    -0.118239359045E+04   -0.71246E-02   -0.88249E-02  2175   0.961E-01    0.216E+00
DAV:   4    -0.118239688094E+04   -0.32905E-02   -0.20979E-02  1995   0.462E-01    0.897E-01
DAV:   5    -0.118239804904E+04   -0.11681E-02   -0.48558E-03  2205   0.254E-01    0.501E-01
DAV:   6    -0.118239812373E+04   -0.74693E-04   -0.10351E-03  1920   0.123E-01    0.286E-01
DAV:   7    -0.118239817050E+04   -0.46774E-04   -0.15594E-04  1065   0.377E-02
   1 F= -.11823982E+04 E0= -.11823982E+04  d E =-.276849E-45

  FREE ENERGIE OF THE ION-ELECTRON SYSTEM (eV)
  ---------------------------------------------------
  free  energy   TOTEN  =     -1182.39817050 eV

  energy  without entropy=    -1182.39817050  energy(sigma->0) =    -1182.39817050

 dipolmoment           0.000000      0.000000     -1.042703 electrons x Angstroem

 POSITION                                       TOTAL-FORCE (eV/Angst)
 -----------------------------------------------------------------------------------
      3.25219      2.53364     17.09055        -0.035211      0.045497     -0.034405
      3.71340      1.76174     18.45898        -0.018911     -0.022612      0.117697
      4.76668      2.75114     17.67591         0.046268      0.042564     -0.015106
      4.03121      2.06088     17.54629         0.025036     -0.063224     -0.042220
     10.76437      2.66739      7.32800         0.033711      0.036597      0.075611
      6.15441      8.89296      7.32801        -0.043502      0.015511      0.088055
      2.45903      8.85060      7.85459        -0.014360     -0.006542     -0.010729
      3.18058      2.62504      7.85459         0.023319      0.010263      0.006495
      6.04440      0.21337      8.09383        -0.040755      0.018806      0.134762
     10.87438      6.43894      8.09383         0.037620      0.015248      0.148514
      1.38220     11.96859      8.11006         0.031086      0.041725      0.021225
      4.25739      5.74303      8.11006        -0.033201      0.036768      0.012510
      6.19406      3.34968      9.28185         0.012520      0.073514     -0.073224
     10.72472      9.57524      9.28185        -0.073250      0.029783     -0.053635
      9.13973      0.69828      9.80219        -0.036658      0.027396      0.194862
      7.77904      6.92385      9.80219         0.124027      0.015141      0.214785
      1.75387      4.55307     10.06777         0.170946      0.075878      0.089059
      3.88573     10.77863     10.06777        -0.223996      0.003420      0.004781
      9.80156      4.18072     10.53147        -0.086784     -0.153610      0.116245
      7.11722     10.40628     10.53147         0.104589     -0.136332      0.086054
      1.92198      8.34292     10.96640         0.148137     -0.164543      0.378493
      3.71761      2.11736     10.96640        -0.157607     -0.124448      0.353962
      4.61963      5.34713     11.31506         0.101255      0.087204      0.419631
      1.01996     11.57270     11.31506        -0.070812      0.090209      0.351788
      5.20371      8.44387     12.79531         0.021603     -0.024092      0.042744
      0.49636      2.16167     12.80193        -0.049906     -0.050340      0.031037
      8.70801      8.41163     13.52569         0.043725      0.066900      0.066848
      8.30767      2.24858     13.56318        -0.027267      0.047327      0.074003
      0.24269      5.66249     13.34773         0.006695      0.020205      0.021164
      5.18764     12.00560     13.22857        -0.008986      0.019357      0.010271
      7.18660      5.32483     13.75593        -0.014951     -0.035071      0.044173
      9.78442     11.53050     13.67469         0.014912     -0.078751      0.033382
      5.17854      2.81016     14.52977         0.055084     -0.032264      0.035556
      0.49563      9.06293     14.72138        -0.075599      0.019552      0.013250
      3.30416      6.40321     14.93805        -0.025529      0.006933      0.001223
      2.24615      0.15970     15.10715        -0.012762     -0.006007     -0.005599
      7.41525     10.41079     15.73893         0.071053     -0.034346     -0.056718
      9.41409      4.16618     15.98411        -0.024758     -0.039416     -0.080170
      1.48984      3.57051     15.94023        -0.011539      0.010485      0.017104
      4.10935      9.72441     15.95014        -0.002131     -0.019632      0.009218
      7.49772      1.69723     16.69098        -0.052178      0.059995     -0.081950
      9.32627      7.99027     16.69613         0.063092      0.035071     -0.080042
     10.40587     11.17316     16.90229        -0.024916     -0.054640     -0.110193
      6.31114      4.83301     16.91280         0.025554     -0.009940     -0.074457
      3.96298      3.96577      9.55492         0.042058     -0.010981      0.007629
      1.67662     10.19133      9.55492         0.042970      0.024238      0.075795
      9.58642      9.78276     15.21354        -0.036508     -0.039043      0.055896
      7.30509      3.54355     15.24231         0.026273     -0.056203      0.060811
      7.90998     10.81793      7.98326         0.063477     -0.020688      0.104533
      9.00880      4.59237      7.98326        -0.057987     -0.029978      0.082207
      0.47806      1.81806      9.82156        -0.098039     -0.125786     -0.589386
      5.16153      8.04363      9.82156         0.054713      0.014796     -0.600057
      6.49858      0.72108     10.83710         0.290925      0.074411     -0.647419
     10.42020      6.94665     10.83710        -0.329625      0.165083     -0.738662
      2.59642      4.07448     13.20422         0.020362      0.016911     -0.068333
      3.04138     10.31052     13.30821         0.012670     -0.010937     -0.060508
      6.15533      7.72472     15.18755         0.019963      0.012525     -0.043643
     10.73962      1.32781     15.16441        -0.058115      0.108845     -0.028340
      0.71937      6.33039     15.85875        -0.007919     -0.035188     -0.063884
      4.89796      0.20732     15.96311         0.020119      0.016459     -0.042696
 -----------------------------------------------------------------------------------
    total drift:                                0.005704      0.003109      0.002557
```

For NH₃ alone:

```
  FREE ENERGIE OF THE ION-ELECTRON SYSTEM (eV)
  ---------------------------------------------------
  free  energy   TOTEN  =       -20.19720939 eV

  energy  without entropy=      -20.19720939  energy(sigma->0) =      -20.19720939
```

So E = −1182.3982 − (−1161.3006) − (−20.1972) = −0.900 eV, against PET-MAD's −0.892. The largest force on the molecule's atoms is 0.12 eV/Å.

With H₂O:

```
       N       E                     dE             d eps       ncg     rms          rms(c)
DAV:   1    -0.117714596047E+04   -0.11771E+04   -0.10290E+01  1440   0.121E+01    0.114E+01
DAV:   2    -0.117718664179E+04   -0.40681E-01   -0.78679E-01  2265   0.381E+00    0.331E+00
DAV:   3    -0.117719058634E+04   -0.39446E-02   -0.51486E-02  2340   0.846E-01    0.207E+00
DAV:   4    -0.117719506254E+04   -0.44762E-02   -0.19827E-02  2085   0.487E-01    0.644E-01
DAV:   5    -0.117719594826E+04   -0.88571E-03   -0.45570E-03  2160   0.217E-01    0.508E-01
DAV:   6    -0.117719600889E+04   -0.60634E-04   -0.59583E-04  1965   0.907E-02    0.315E-01
DAV:   7    -0.117719604020E+04   -0.31305E-04   -0.14503E-04  1110   0.447E-02
   1 F= -.11771960E+04 E0= -.11771960E+04  d E =-.489126E-68

  FREE ENERGIE OF THE ION-ELECTRON SYSTEM (eV)
  ---------------------------------------------------
  free  energy   TOTEN  =     -1177.19604020 eV

  energy  without entropy=    -1177.19604020  energy(sigma->0) =    -1177.19604020

 dipolmoment           0.000000      0.000000     -0.724038 electrons x Angstroem

 POSITION                                       TOTAL-FORCE (eV/Angst)
 -----------------------------------------------------------------------------------
      3.29337      2.63141     16.99802        -0.020337      0.037342     -0.012712
      4.75995      2.93266     17.36008         0.020163      0.035791     -0.033811
      4.10021      2.21962     17.35594        -0.006633     -0.074735      0.039167
     10.76437      2.66739      7.32800         0.028355      0.037988      0.070378
      6.15441      8.89296      7.32801        -0.040710      0.017292      0.088814
      2.45903      8.85060      7.85459        -0.008111     -0.015415     -0.018596
      3.18058      2.62504      7.85459         0.025377      0.008465      0.005433
      6.04440      0.21337      8.09383        -0.040055      0.025881      0.151257
     10.87438      6.43894      8.09383         0.035728      0.018208      0.150882
      1.38220     11.96859      8.11006         0.031532      0.041577      0.016677
      4.25739      5.74303      8.11006        -0.032817      0.037658      0.013156
      6.19406      3.34968      9.28185         0.034594      0.059285     -0.066781
     10.72472      9.57524      9.28185        -0.073850      0.029370     -0.054448
      9.13973      0.69828      9.80219        -0.069236      0.027417      0.203216
      7.77904      6.92385      9.80219         0.119815      0.018101      0.213968
      1.75387      4.55307     10.06777         0.181849      0.069389      0.074362
      3.88573     10.77863     10.06777        -0.203860      0.013359      0.015222
      9.80156      4.18072     10.53147        -0.079672     -0.146183      0.101984
      7.11722     10.40628     10.53147         0.100617     -0.130856      0.090560
      1.92198      8.34292     10.96640         0.151303     -0.173645      0.377256
      3.71761      2.11736     10.96640        -0.158907     -0.144074      0.339631
      4.61963      5.34713     11.31506         0.122515      0.106540      0.407830
      1.01996     11.57270     11.31506        -0.068945      0.086987      0.350463
      5.21302      8.43929     12.79264         0.022952     -0.022171      0.033116
      0.54298      2.17396     12.80016        -0.043467     -0.055004      0.023125
      8.69856      8.44495     13.49744         0.036136      0.085372      0.054147
      8.43327      2.34743     13.47415        -0.038772      0.048686      0.061643
      0.27714      5.66690     13.34037         0.001737      0.003833      0.032279
      5.21220     11.98242     13.26754         0.007792      0.025700      0.030694
      7.23242      5.38283     13.72030        -0.012953     -0.054622      0.049200
      9.77514     11.57063     13.66230         0.005850     -0.062950      0.030991
      5.28622      2.78243     14.32341         0.050048     -0.013680      0.033184
      0.48378      9.07867     14.68330        -0.048384      0.002252      0.018382
      3.32456      6.42232     14.92966        -0.036481      0.012242      0.007171
      2.23778      0.16769     15.08198         0.019667     -0.010467     -0.000389
      7.41503     10.43489     15.72981         0.066026     -0.035324     -0.053189
      9.41158      4.21489     15.99943        -0.011802     -0.035676     -0.073564
      1.55307      3.56612     15.96181        -0.021927      0.038284      0.008630
      4.11999      9.75055     15.92995         0.019860      0.000346      0.024961
      7.53997      1.67244     16.54550        -0.069961      0.036337     -0.067133
      9.32861      8.00998     16.65985         0.062179      0.024207     -0.067841
     10.41122     11.18943     16.87681        -0.018746     -0.037594     -0.104778
      6.24750      4.75673     16.83241         0.031487     -0.016792     -0.073823
      3.96298      3.96577      9.55492         0.018307     -0.008653      0.001074
      1.67662     10.19133      9.55492         0.031268      0.036997      0.090846
      9.58364      9.81167     15.18817        -0.024675     -0.058518      0.074211
      7.34589      3.55675     15.15666         0.022000     -0.053028      0.019796
      7.90998     10.81793      7.98326         0.069846     -0.026441      0.098869
      9.00880      4.59237      7.98326        -0.054793     -0.032474      0.081837
      0.47806      1.81806      9.82156        -0.078076     -0.108045     -0.565318
      5.16153      8.04363      9.82156         0.054841      0.010326     -0.610380
      6.49858      0.72108     10.83710         0.302176      0.083002     -0.653160
     10.42020      6.94665     10.83710        -0.321308      0.150570     -0.728290
      2.64534      4.07536     13.22179        -0.008753      0.019743     -0.079508
      3.04919     10.29049     13.30940        -0.014926     -0.000312     -0.066730
      6.20733      7.74193     15.17446         0.001224      0.026297     -0.032284
     10.73742      1.36295     15.15638        -0.043403      0.081436     -0.007390
      0.74640      6.33864     15.84764        -0.020739     -0.033045     -0.048724
      4.86480      0.22588     15.94603        -0.002942     -0.006575     -0.065564
 -----------------------------------------------------------------------------------
    total drift:                               -0.011616      0.013087     -0.014755
```

For H₂O alone:

```
  FREE ENERGIE OF THE ION-ELECTRON SYSTEM (eV)
  ---------------------------------------------------
  free  energy   TOTEN  =       -15.06444121 eV

  energy  without entropy=      -15.06444121  energy(sigma->0) =      -15.06444121
```

So E = −1177.1960 − (−1161.3006) − (−15.0644) = −0.831 eV, against PET-MAD's −0.814. The largest force on the molecule's atoms is 0.08 eV/Å.

With CO₂:

```
       N       E                     dE             d eps       ncg     rms          rms(c)
DAV:   1    -0.118695684858E+04   -0.11870E+04   -0.10115E+01  1440   0.124E+01    0.101E+01
DAV:   2    -0.118687831129E+04    0.78537E-01   -0.10393E+00  2265   0.457E+00    0.321E+00
DAV:   3    -0.118690048300E+04   -0.22172E-01   -0.19314E-01  2145   0.122E+00    0.219E+00
DAV:   4    -0.118690360968E+04   -0.31267E-02   -0.25972E-02  2055   0.539E-01    0.823E-01
DAV:   5    -0.118690402985E+04   -0.42017E-03   -0.79281E-03  1905   0.379E-01    0.490E-01
DAV:   6    -0.118690392860E+04    0.10125E-03   -0.19079E-03  1830   0.168E-01    0.295E-01
DAV:   7    -0.118690401176E+04   -0.83161E-04   -0.30092E-04  1560   0.485E-02    0.215E-01
DAV:   8    -0.118690403681E+04   -0.25048E-04   -0.55000E-05   945   0.413E-02
   1 F= -.11869040E+04 E0= -.11869040E+04  d E =-.116859-131

  FREE ENERGIE OF THE ION-ELECTRON SYSTEM (eV)
  ---------------------------------------------------
  free  energy   TOTEN  =     -1186.90403681 eV

  energy  without entropy=    -1186.90403681  energy(sigma->0) =    -1186.90403681

 dipolmoment           0.000000      0.000000     -0.748112 electrons x Angstroem

 POSITION                                       TOTAL-FORCE (eV/Angst)
 -----------------------------------------------------------------------------------
      3.64340      3.61556     18.14434        -0.057888      0.047222     -0.021140
      3.99856      2.52772     17.95304         0.101533     -0.248805     -0.056342
      3.27733      4.69154     18.36904        -0.005899      0.172317      0.014700
     10.76437      2.66739      7.32800         0.020615      0.041249      0.066307
      6.15441      8.89296      7.32801        -0.028166      0.030326      0.075088
      2.45903      8.85060      7.85459        -0.014691     -0.010092     -0.013035
      3.18058      2.62504      7.85459         0.015436     -0.008388     -0.014161
      6.04440      0.21337      8.09383        -0.033618      0.022457      0.136417
     10.87438      6.43894      8.09383         0.038060      0.017625      0.140492
      1.38220     11.96859      8.11006         0.035209      0.022545      0.017894
      4.25739      5.74303      8.11006        -0.036214      0.022697      0.014775
      6.19406      3.34968      9.28185         0.036467      0.044169     -0.056750
     10.72472      9.57524      9.28185        -0.068158      0.034026     -0.056826
      9.13973      0.69828      9.80219        -0.108853      0.023482      0.212941
      7.77904      6.92385      9.80219         0.119263      0.019038      0.213749
      1.75387      4.55307     10.06777         0.167253      0.062158      0.064165
      3.88573     10.77863     10.06777        -0.197041      0.029570      0.031282
      9.80156      4.18072     10.53147        -0.099099     -0.132564      0.100249
      7.11722     10.40628     10.53147         0.098425     -0.139047      0.112898
      1.92198      8.34292     10.96640         0.145272     -0.181328      0.367672
      3.71761      2.11736     10.96640        -0.161077     -0.173385      0.353267
      4.61963      5.34713     11.31506         0.060853      0.083500      0.374026
      1.01996     11.57270     11.31506        -0.065667      0.089995      0.364815
      5.19279      8.44418     12.78885         0.034811     -0.048045      0.056975
      0.39761      2.18245     12.77074        -0.037378     -0.045282      0.047658
      8.69956      8.33467     13.50436         0.050273      0.087855      0.057020
      8.14906      2.13966     13.47735        -0.003931      0.048623      0.056863
      0.32306      5.72114     13.33907        -0.008443      0.018349      0.037518
      5.20249     11.98220     13.31483        -0.001929      0.014746      0.042732
      7.11962      5.27005     13.65581        -0.006155     -0.012215      0.026038
      9.75520     11.46761     13.62062        -0.004425     -0.071555      0.040179
      5.07689      2.83691     14.64166         0.020648     -0.030296      0.020420
      0.49044      9.02874     14.69854        -0.071036     -0.000126      0.023732
      3.36255      6.36729     14.94357        -0.016802     -0.000121      0.019347
      2.18750      0.14249     14.99149        -0.008673     -0.006791      0.000283
      7.39814     10.34887     15.71192         0.065416     -0.020773     -0.056704
      9.43379      4.09912     15.75402         0.002025     -0.035201     -0.051120
      1.46494      3.50607     15.86464        -0.018205      0.031524      0.043383
      4.10385      9.77468     15.92738         0.012925     -0.000557      0.034224
      7.49349      1.68494     16.62672        -0.059254      0.028848     -0.053146
      9.32185      7.94318     16.66591         0.073557      0.037361     -0.074892
     10.38228     11.13569     16.85434        -0.018264     -0.029294     -0.092209
      6.44594      4.88307     16.85965        -0.006196     -0.001673     -0.050258
      3.96298      3.96577      9.55492         0.035607      0.040156      0.018897
      1.67662     10.19133      9.55492         0.026387      0.046199      0.044188
      9.57230      9.73419     15.18037        -0.032456     -0.071263      0.041011
      7.27028      3.50915     15.17341         0.022140     -0.065785      0.045843
      7.90998     10.81793      7.98326         0.057315     -0.028140      0.089435
      9.00880      4.59237      7.98326        -0.053434     -0.030080      0.086127
      0.47806      1.81806      9.82156        -0.083100     -0.090319     -0.584349
      5.16153      8.04363      9.82156         0.060093     -0.024160     -0.562785
      6.49858      0.72108     10.83710         0.312089      0.088008     -0.681534
     10.42020      6.94665     10.83710        -0.336428      0.124473     -0.713675
      2.56944      4.01644     13.19621         0.014435      0.018000     -0.076175
      2.98690     10.23762     13.28876         0.020208      0.021066     -0.095471
      6.23339      7.60104     15.14331         0.015933      0.032086     -0.044461
     10.60970      1.29316     15.12011        -0.023396      0.124054     -0.037813
      0.82272      6.25020     15.89906        -0.001512     -0.040427     -0.061149
      4.77155      0.09532     15.89212         0.005145      0.021985     -0.038612
 -----------------------------------------------------------------------------------
    total drift:                               -0.002123     -0.004552      0.006662
```

For CO₂ alone:

```
  FREE ENERGIE OF THE ION-ELECTRON SYSTEM (eV)
  ---------------------------------------------------
  free  energy   TOTEN  =       -25.19075556 eV

  energy  without entropy=      -25.19075556  energy(sigma->0) =      -25.19075556
```

So E = −1186.9040 − (−1161.3006) − (−25.1908) = −0.413 eV, against PET-MAD's −0.509. The largest force on the molecule's atoms is 0.27 eV/Å.

### Result

| Molecule | PET-MAD (eV) | DFT at that geometry, where checked (eV) | Closest contacts (Å) |
| --- | --- | --- | --- |
| NH₃ | −0.89 | −0.90 | H–Cl 2.35, N–Pb 2.59 |
| H₂O | −0.81 | −0.83 | H–Cl 2.23, O–Pb 2.56 |
| CO₂ | −0.51 | −0.41 | C–Cl 3.16, O–Pb 3.28 |
| CO | −0.24 |  | C–Pb 3.09, O–Cl 3.87 |
| H₂O, split | 1.29 |  | H–Cl 1.34, O–Pb 2.11 |

DFT differs from PET-MAD by −0.01, −0.02 and +0.10 eV. The largest in size, 0.10 eV, is taken as PET-MAD's error bar for the molecules that were checked.

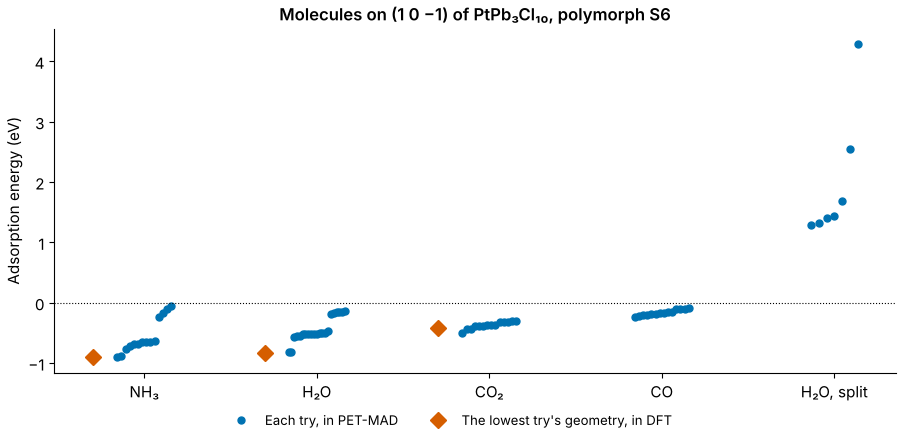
The adsorption energy at the end of each try that counts. Below zero the molecule is bound.

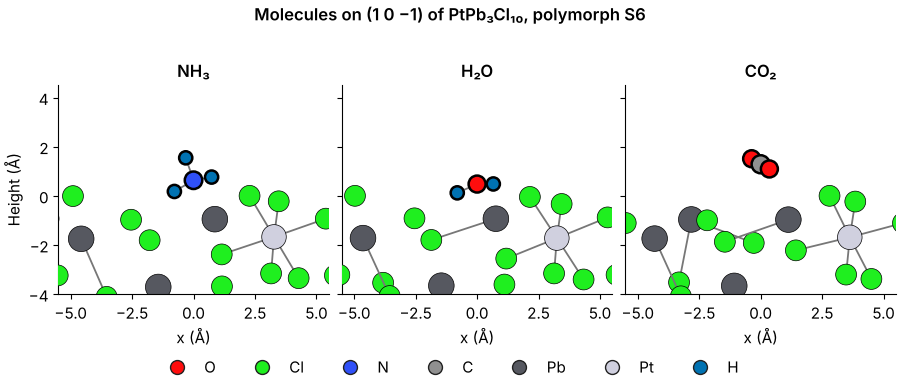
The geometries of the most strongly bound molecules in PET-MAD, seen along y, with a slice of the slab 7.2 Å deep. The molecule's atoms have heavy outlines and are drawn in front, and heights are from the face's outermost atom, which can lie outside the slice.

### Limits

These are static energies at 0 K for one molecule in each cell, with no zero-point energy or entropy. No barrier to splitting was calculated, and a search from random starts can miss the lowest site. Molecules with a spin, such as O₂, were left out, as PET-MAD has none. CO₂ was only started straight, and its lowest try stayed nearly so. Bent and bonded to the face, it might bind far more strongly. Under H₂O, split, an atom of the face moves 1.2 Å. Spin–orbit coupling is left out, though it is strong in Pt and Pb.
